# Simulated properties of SmMgScInF11, polymorph F2 (part 3 of 4)

The nominal charges in SmMgScInF11 are Sm +3, Mg +2, Sc +3, In +3 and F -1. A structure search gave the polymorphs and their orderings their names. “The learned potential” is the interatomic potential of that search. PET-MAD and PET-OMat are open learned potentials, and are named wherever they're used. Our DFT code, like VASP, is a plane-wave DFT code. These logs supplement a report on the compound, whose other calculations supply the inputs that aren't derived here.

## Optical properties of SmMgScInF11 in polymorph F2

Values are for ordering F2-67 (P1) alone. It stands for 94% of this polymorph's weight at 300 K, which includes any orderings that have no DFT of their own.

#### Set-up

The cell has 45 atoms, and these vectors in Å, which fix the axes x, y and z and all fractional coordinates: a₁ = (5.4447, 0.0009, -0.0024); a₂ = (0.0969, 6.7566, -0.0008); a₃ = (1.5487, 0.1040, 16.5124). The 4f electrons of Sm are kept in the core, so their levels, moments and transitions are left out. The ground state is that of r²SCAN+rVV10 in VASP, at 600 eV on a 3×3×1 mesh, with 342 valence electrons.

```
       N       E                     dE             d eps       ncg     rms          rms(c)
DAV:   1    -0.473347809902E+03   -0.47335E+03   -0.73644E+00  4032   0.213E+01    0.290E+00
DAV:   2    -0.473312384378E+03    0.35426E-01   -0.93853E-01  4096   0.920E+00    0.181E+00
DAV:   3    -0.473309531260E+03    0.28531E-02   -0.20181E-01  4224   0.404E+00    0.118E+00
DAV:   4    -0.473309527621E+03    0.36387E-05   -0.38672E-02  4200   0.242E+00    0.949E-01
DAV:   5    -0.473310293906E+03   -0.76628E-03   -0.67237E-03  4240   0.114E+00    0.188E-01
DAV:   6    -0.473309884270E+03    0.40964E-03   -0.37060E-03  4200   0.775E-01    0.237E-01
DAV:   7    -0.473309956782E+03   -0.72512E-04   -0.91366E-04  4240   0.305E-01    0.160E-01
DAV:   8    -0.473309950675E+03    0.61068E-05   -0.11041E-04  2824   0.140E-01
   1 F= -.47330995E+03 E0= -.47330995E+03  d E =-.752943E-22
```

Its density was then held while many empty bands were found on other meshes. ε₂ is the sum of the squared dipoles of all the vertical transitions at each energy, integrated by tetrahedra, and ε₁ follows from it by the Kramers–Kronig relation. This treats electrons and holes as independent, so it has no excitons, no local fields and no transitions that need a phonon. These are the optical run's main settings.

```
ENCUT = 600
NBANDS = 349
ISMEAR = -5
SIGMA = 0.03
METAGGA = R2SCAN
LUSE_VDW = True
BPARAM = 11.95
CPARAM = 0.0093
ICHARG = 11
LOPTICS = True
OMEGAMAX = 120
NEDOS = 12001
CSHIFT = 1e-06
```

#### Convergence

On the 3×2×2 mesh VASP's real part begins with the static tensor:

```
  frequency dependent      REAL DIELECTRIC FUNCTION (independent particle, no local field effects) density-density
     E(ev)        X           Y           Z          XY          YZ          ZX
    0.000000    2.153622    2.144383    2.173875   -0.001039    0.003793    0.012129
```

On the 4×3×2 mesh VASP's real part begins with the static tensor:

```
  frequency dependent      REAL DIELECTRIC FUNCTION (independent particle, no local field effects) density-density
     E(ev)        X           Y           Z          XY          YZ          ZX
    0.000000    2.153242    2.143015    2.174459   -0.001929    0.003712    0.010161
```

| Mesh | Distinct points | Bands | Complete to (eV) | Least direct gap (eV) | ε₁(0) along x | Along y | Along z | Mean |
| --- | --- | --- | --- | --- | --- | --- | --- | --- |
| 3×2×2 | 8 | 352 | 28.74 | 6.069 | 2.154 | 2.144 | 2.174 | 2.157 |
| 4×3×2 | 14 | 352 | 28.78 | 6.069 | 2.153 | 2.143 | 2.175 | 2.157 |

A run is complete up to its top band's lowest level, measured from the valence top. VASP rounds the number of bands up to suit its processors, so two meshes can have unlike numbers. The finer mesh is the one used from here on. As a check, the static limit was also summed directly from the dipoles at the mesh's points, as ε = 1 + (8π e²/V) Σ w r²/ΔE, where r² is the squared dipole as a mean over x, y and z, with e² = 14.400 eV Å, V = 607.48 Å³ and w each point's weight with its spins. That gives 2.155, against 2.157 from VASP. Up to 26 eV, where both runs are complete, this sum is 2.040 on the coarser mesh and 2.038 on the finer. The table shows how this sum and the oscillator strengths build up with the transitions' energy.

| Up to (eV) | ε₁(0) so far | Electrons' worth of strength |
| --- | --- | --- |
| 7 | 1.010 | 0.21 |
| 8 | 1.073 | 1.82 |
| 9 | 1.177 | 5.11 |
| 10 | 1.294 | 9.77 |
| 11 | 1.426 | 16.18 |
| 12 | 1.527 | 22.05 |
| 13 | 1.607 | 27.49 |
| 14 | 1.661 | 31.89 |
| 16 | 1.741 | 39.74 |
| 18 | 1.807 | 48.08 |
| 20 | 1.868 | 57.83 |
| 22 | 1.924 | 68.63 |
| 24 | 1.974 | 80.30 |
| 26 | 2.038 | 98.19 |
| 28 | 2.085 | 112.92 |
| 30 | 2.113 | 123.14 |
| all | 2.155 | 145.88 |

A complete set of bands would give about the cell's 342 electrons, so 196 are missing, all in transitions above 28.78 eV. One electron's strength at the energy ΔE adds (4π e² ħ²/mV)/ΔE² = 2.27 eV²/ΔE² to the static permittivity. So the permittivity here is too low, by at most 196 × 2.27/28.78² = 0.54, and by less as far as those transitions lie higher.

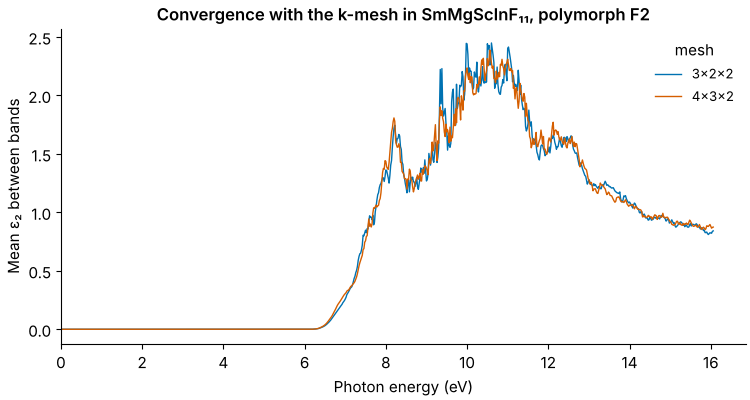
The mean ε₂ of transitions between bands on each k-mesh, as calculated, with no shift and no further smoothing.

#### The gap

The band edges were sought on the finer mesh and in a further run at the held density, at Γ and at the band edges' own points. These are VASP's levels in eV round the gap, where the edges and the least direct gap lie.

```
 k-point     2 :       0.5000    0.0000    0.5000
  band No.  band energies     occupation
    170      -1.5729      2.00000
    171      -1.4645      2.00000
    172       5.6115      0.00000
    173       5.7014      0.00000
 k-point     1 :       0.0000    0.0000    0.0000
  band No.  band energies     occupation
    170      -1.5416      2.00000
    171      -1.4809      2.00000
    172       4.5885      0.00000
    173       5.4495      0.00000
```

So r²SCAN+rVV10 has the valence top at (0.5, 0, 0.5) and the conduction bottom at Γ, and its gap is 4.5885 − (-1.4645) = 6.053 eV. The least direct gap is 6.069 eV, at Γ.

A semilocal functional tends to make gaps too narrow, so the levels were calculated again in the hybrid HSE06. A gap needs fewer k-points than a spectrum does. It was run at 500 eV on a 3×2×1 mesh, with the band edges' own points added at no weight where the mesh lacks them. r²SCAN was run first with the same settings and no rVV10, to give the starting orbitals and a gap to compare with.

```
 k-point     5 :       0.5000    0.0000    0.5000
  band No.  band energies     occupation
    170      -1.5640      2.00000
    171      -1.4561      2.00000
    172       5.6203      0.00000
    173       5.7218      0.00000
 k-point     1 :       0.0000    0.0000    0.0000
  band No.  band energies     occupation
    170      -1.5327      2.00000
    171      -1.4728      2.00000
    172       4.6431      0.00000
    173       5.4939      0.00000
```

Its gap is 4.6431 − (-1.4561) = 6.099 eV, and its least direct gap among these few points 6.116 eV. The hybrid then took these settings and cycles.

```
ENCUT = 500
NBANDS = 192
GGA = PE
LHFCALC = True
HFSCREEN = 0.20787
PRECFOCK = Fast
```

```
       N       E                     dE             d eps       ncg     rms          rms(c)
DAV:   1    -0.332164653775E+03   -0.33216E+03   -0.39826E+00  3456   0.137E+01    0.152E+00
DAV:   2    -0.332209594431E+03   -0.44941E-01   -0.31818E-01  3584   0.325E+00    0.122E+00
DAV:   3    -0.332203982786E+03    0.56116E-02   -0.41230E-02  3680   0.125E+00    0.938E-01
DAV:   4    -0.332200301001E+03    0.36818E-02   -0.63885E-03  2800   0.554E-01    0.710E-01
DAV:   5    -0.332198483634E+03    0.18174E-02   -0.14105E-03  1488   0.413E-01    0.533E-01
DAV:   6    -0.332197659925E+03    0.82371E-03   -0.17113E-03  1712   0.419E-01    0.400E-01
DAV:   7    -0.332197286242E+03    0.37368E-03   -0.71183E-04  1440   0.404E-01
   1 F= -.33219729E+03 E0= -.33219729E+03  d E =-.337265E-27
```

These are its levels at every point that was run.

```
 k-point     1 :       0.0000    0.0000    0.0000
  band No.  band energies     occupation
    170      -2.6241      2.00000
    171      -2.5652      2.00000
    172       5.0031      0.00000
    173       5.9081      0.00000
 k-point     2 :       0.3333    0.0000    0.0000
  band No.  band energies     occupation
    170      -2.6583      2.00000
    171      -2.5541      2.00000
    172       5.7219      0.00000
    173       6.1383      0.00000
 k-point     3 :       0.0000    0.5000    0.0000
  band No.  band energies     occupation
    170      -2.6323      2.00000
    171      -2.5748      2.00000
    172       5.5160      0.00000
    173       6.2409      0.00000
 k-point     4 :       0.3333    0.5000    0.0000
  band No.  band energies     occupation
    170      -2.6599      2.00000
    171      -2.5722      2.00000
    172       6.1147      0.00000
    173       6.3712      0.00000
 k-point     5 :       0.5000    0.0000    0.5000
  band No.  band energies     occupation
    170      -2.6577      2.00000
    171      -2.5521      2.00000
    172       6.2016      0.00000
    173       6.2808      0.00000
```

The valence top lies at (0.5, 0, 0.5) and the conduction bottom at Γ, so the gap is 5.0031 − (-2.5521) = 7.555 eV. Among these points the least direct gap is 7.568 eV, at Γ. At the same settings the hybrid thus changes the gap by +1.456 eV. Those settings, with no rVV10, a lower cutoff and fewer points, take the gap from r²SCAN+rVV10's 6.053 to 6.099 eV, which no error bar here covers. Against the gap of the spectrum's own bands, HSE06's lies 7.5552 − 6.0530 = 1.5022 eV higher. Moving all their empty levels up by that puts their least direct gap at 6.069 + 1.502 = 7.57 eV.

For an error bar both were run again on a 2×2×1 mesh. First r²SCAN, then HSE06:

```
 k-point     5 :       0.5000    0.0000    0.5000
  band No.  band energies     occupation
    170      -1.5636      2.00000
    171      -1.4557      2.00000
    172       5.6197      0.00000
    173       5.7215      0.00000
 k-point     1 :       0.0000    0.0000    0.0000
  band No.  band energies     occupation
    170      -1.5324      2.00000
    171      -1.4724      2.00000
    172       4.6432      0.00000
    173       5.4939      0.00000
```

```
 k-point     5 :       0.5000    0.0000    0.5000
  band No.  band energies     occupation
    170      -2.6588      2.00000
    171      -2.5533      2.00000
    172       6.2018      0.00000
    173       6.2810      0.00000
 k-point     1 :       0.0000    0.0000    0.0000
  band No.  band energies     occupation
    170      -2.6246      2.00000
    171      -2.5655      2.00000
    172       5.0045      0.00000
    173       5.9089      0.00000
```

Here the gaps are 4.6432 − (-1.4557) = 6.099 eV and 5.0045 − (-2.5533) = 7.558 eV, so the hybrid's change is +1.459 eV. HSE06's gaps on the two meshes differ by |7.5552 − 7.5578| = 0.0026 eV.

Spin–orbit coupling was left out, since no p, d or f shell of arsenic or a heavier element makes up 5% of either band edge.

#### Which transitions are allowed

A transition's oscillator strength along an axis is f = ΔE |r|² / (ħ²/2m), with r the dipole between its two states, read from VASP's file WAVEDER. It is added up over degenerate levels, for one spin. ħ²/2m is 3.810 eV Å². Here and below, physical constants are CODATA's. V1 is the highest filled band and C1 the lowest empty one. Here a transition counts as allowed if f reaches 0.05 along some axis, as forbidden if it stays under 0.001, and as weak in between. These are the lowest at the points of the further run, among those from at most the 11 highest filled bands to at most the 7 lowest empty ones, with r²SCAN+rVV10's own energies.

At Γ:

| ΔE (eV) | From | To | r² along x, y, z (Å²) | f along x | f along y | f along z | Kind |
| --- | --- | --- | --- | --- | --- | --- | --- |
| 6.069 | V1 (F p 99%) | C1 (In s 68%, F p 16% and F s 12%) | 0.0007, 0.0020, 0.0010 | 0.0011 | 0.0032 | 0.0016 | weak |
| 6.130 | V2 (F p 99%) | C1 (In s 68%, F p 16% and F s 12%) | 0.0014, 0.0024, 0.0012 | 0.0022 | 0.0038 | 0.0019 | weak |
| 6.152 | V3 (F p 99%) | C1 (In s 68%, F p 16% and F s 12%) | 0.0038, 0.0020, 0.0060 | 0.0061 | 0.0033 | 0.0096 | weak |
| 6.201 | V4 (F p 99%) | C1 (In s 68%, F p 16% and F s 12%) | 0.0097, 0.0022, 0.0009 | 0.0157 | 0.0036 | 0.0015 | weak |
| 6.242 | V5 (F p 99%) | C1 (In s 68%, F p 16% and F s 12%) | 0.0231, 0.0002, 0.0209 | 0.0378 | 0.0004 | 0.0342 | weak |
| 6.307 | V6 (F p 99%) | C1 (In s 68%, F p 16% and F s 12%) | 0.0019, 0.0249, 0.0000 | 0.0032 | 0.0412 | 0.0001 | weak |
| 6.316 | V7 (F p 98%) | C1 (In s 68%, F p 16% and F s 12%) | 0.0024, 0.0174, 0.0012 | 0.0039 | 0.0289 | 0.0020 | weak |
| 6.339 | V8 (F p 98%) | C1 (In s 68%, F p 16% and F s 12%) | 0.0001, 0.0814, 0.0009 | 0.0001 | 0.1354 | 0.0015 | allowed |
| 6.383 | V9 (F p 99%) | C1 (In s 68%, F p 16% and F s 12%) | 0.0004, 0.0008, 0.0048 | 0.0006 | 0.0013 | 0.0080 | weak |
| 6.390 | V10 (F p 98%) | C1 (In s 68%, F p 16% and F s 12%) | 0.0009, 0.0018, 0.0130 | 0.0016 | 0.0030 | 0.0218 | weak |
| 6.403 | V11 (F p 99%) | C1 (In s 68%, F p 16% and F s 12%) | 0.0024, 0.0021, 0.0000 | 0.0040 | 0.0035 | 0.0001 | weak |
| 6.930 | V1 (F p 99%) | C2 (In s 61% and F p 20%) | 0.0029, 0.0005, 0.0009 | 0.0053 | 0.0010 | 0.0017 | weak |

At (0.5, 0, 0.5):

| ΔE (eV) | From | To | r² along x, y, z (Å²) | f along x | f along y | f along z | Kind |
| --- | --- | --- | --- | --- | --- | --- | --- |
| 7.076 | V1 (F p 99%) | C1 (Sc d 92%) | 0.0000, 0.0016, 0.0001 | 0.0000 | 0.0031 | 0.0002 | weak |
| 7.166 | V1 (F p 99%) | C2 (In s 54%, Sc d 21% and F p 17%) | 0.0001, 0.0009, 0.0010 | 0.0002 | 0.0018 | 0.0018 | weak |
| 7.184 | V2 (F p 99%) | C1 (Sc d 92%) | 0.0007, 0.0057, 0.0003 | 0.0013 | 0.0107 | 0.0006 | weak |
| 7.247 | V3 (F p 99%) | C1 (Sc d 92%) | 0.0008, 0.0005, 0.0000 | 0.0016 | 0.0009 | 0.0000 | weak |
| 7.256 | V4 (F p 98%) | C1 (Sc d 92%) | 0.0004, 0.0039, 0.0001 | 0.0007 | 0.0075 | 0.0002 | weak |
| 7.259 | V1 (F p 99%) | C3 (In s 49%, Sc d 24% and F p 19%) | 0.0000, 0.0001, 0.0002 | 0.0000 | 0.0002 | 0.0004 | forbidden |
| 7.274 | V2 (F p 99%) | C2 (In s 54%, Sc d 21% and F p 17%) | 0.0003, 0.0000, 0.0091 | 0.0006 | 0.0000 | 0.0174 | weak |
| 7.308 | V1 (F p 99%) | C4 (Sc d 75%, F p 11% and In s 11%) | 0.0000, 0.0000, 0.0001 | 0.0000 | 0.0001 | 0.0002 | forbidden |
| 7.330 | V5 (F p 98%) | C1 (Sc d 92%) | 0.0000, 0.0001, 0.0002 | 0.0001 | 0.0001 | 0.0004 | forbidden |
| 7.337 | V3 (F p 99%) | C2 (In s 54%, Sc d 21% and F p 17%) | 0.0001, 0.0004, 0.0003 | 0.0001 | 0.0008 | 0.0005 | forbidden |
| 7.345 | V1 (F p 99%) | C5 (Sc d 84%) | 0.0000, 0.0000, 0.0002 | 0.0000 | 0.0000 | 0.0004 | forbidden |
| 7.346 | V4 (F p 98%) | C2 (In s 54%, Sc d 21% and F p 17%) | 0.0002, 0.0001, 0.0062 | 0.0004 | 0.0002 | 0.0120 | weak |

The lowest transition, at Γ, goes from F p 99% to In s 68%, F p 16% and F s 12%. It is weak, with f = 0.003 along y. The lowest allowed one at the points listed lies 0.270 eV higher, at Γ.

#### The spectrum

These are rows of VASP's imaginary part, every 0.1 eV and then every 0.5, on the 4×3×2 mesh, from just under the gap, before any shift.

```
  frequency dependent IMAGINARY DIELECTRIC FUNCTION (independent particle, no local field effects) density-density
     E(ev)      X         Y         Z        XY        YZ        ZX
    5.800000    0.000000    0.000000    0.000000    0.000000    0.000000    0.000000
    5.900000    0.000000    0.000000    0.000000    0.000000    0.000000    0.000000
    6.000000    0.000000    0.000000    0.000000    0.000000    0.000000    0.000000
    6.100000    0.000024    0.000083    0.000053   -0.000027    0.000044   -0.000030
    6.200000    0.000474    0.000887    0.000756    0.000193   -0.000100   -0.000477
    6.300000    0.005453    0.003657    0.003908    0.001591   -0.000801   -0.002822
    6.400000    0.014242    0.022869    0.011636    0.001843   -0.003165   -0.008011
    6.500000    0.027213    0.054440    0.031471    0.002300   -0.007416   -0.018000
    6.600000    0.057686    0.106494    0.068518    0.004433   -0.009503   -0.039020
    6.700000    0.099750    0.182148    0.114260    0.006105   -0.012458   -0.065055
    6.800000    0.163309    0.258306    0.177598    0.003100   -0.015978   -0.096891
    6.900000    0.222655    0.326862    0.210340    0.006236   -0.006733   -0.109438
    7.000000    0.290929    0.373029    0.249674    0.008297   -0.000926   -0.108198
    7.100000    0.327264    0.406939    0.298485    0.004175    0.002729   -0.071868
    7.200000    0.343889    0.455960    0.371291   -0.003414    0.015357   -0.024894
    7.300000    0.364379    0.595592    0.462858   -0.012530    0.025073    0.017057
    7.400000    0.491250    0.647552    0.677424   -0.014261    0.009397    0.045002
    7.500000    0.765738    0.572495    0.917762   -0.019724   -0.013604    0.147783
    7.600000    1.028044    0.617233    1.019220   -0.031548   -0.011679    0.117584
    7.700000    1.086218    0.677924    1.196830   -0.018072   -0.038690    0.246162
    7.800000    1.206324    0.752412    1.128208   -0.043156   -0.038319    0.318939
    7.900000    1.469577    0.744430    1.526104   -0.008907   -0.044264    0.613880
    8.000000    1.823491    1.045923    1.483524   -0.067165   -0.001395    0.600362
    8.100000    1.841977    1.094849    1.671057   -0.105746    0.091716    0.357335
    8.200000    2.059512    1.144901    2.004698    0.027625    0.081153    0.195708
    8.300000    1.668658    1.199260    1.740005    0.083939   -0.059163    0.026290
    8.400000    1.356676    1.226352    1.491318    0.061132   -0.075347    0.099829
    8.500000    1.294818    1.205477    1.489438    0.062757    0.070681    0.097182
    8.600000    1.450532    1.322015    1.508171    0.037318    0.023702    0.142710
    8.700000    1.209842    1.278336    1.164278   -0.024758   -0.005197    0.111478
    8.800000    1.089170    1.229042    1.287368    0.028377   -0.009539    0.068168
    8.900000    1.442502    1.413729    1.426530   -0.008274   -0.027742    0.057135
    9.000000    1.522977    1.096177    1.542250   -0.006931    0.029102    0.018941
    9.100000    1.313563    1.202915    1.602772    0.064459    0.106499    0.149276
    9.200000    1.654135    1.697458    1.619328   -0.027008    0.076438    0.262604
    9.300000    1.649081    1.391404    1.591209   -0.059293    0.026562    0.173863
    9.400000    1.707154    2.193071    1.564493    0.026104   -0.011345    0.036887
    9.500000    1.580183    1.875769    1.619588   -0.122871   -0.121281    0.257658
    9.600000    1.631238    1.682705    1.425746    0.127702   -0.030004    0.198792
    9.700000    1.748997    1.695919    1.610252    0.113030   -0.019894   -0.032294
    9.800000    1.884999    2.290113    1.953201    0.070849    0.077756   -0.027973
    9.900000    1.751307    1.899536    1.752139    0.059027    0.008233   -0.198116
   10.000000    2.001930    2.620384    2.072558    0.039365   -0.040675   -0.057689
   10.100000    2.089130    2.059608    2.277647   -0.152392   -0.049356    0.133710
   10.200000    2.057633    1.939685    2.101362   -0.212524    0.130295    0.122346
   10.300000    2.084480    1.963800    2.472238   -0.035296    0.005616   -0.113833
   10.400000    2.438773    1.949137    2.575340   -0.036360   -0.004587   -0.286280
   10.500000    2.487184    1.918388    2.683682   -0.012629   -0.010393   -0.459158
   10.600000    2.274029    1.998636    2.593829   -0.179566    0.059161   -0.500470
   10.700000    2.066258    2.089611    2.086155   -0.126683    0.042247   -0.340278
   10.800000    1.896698    2.418830    2.137776    0.107690   -0.129086   -0.373381
   10.900000    1.962578    2.560745    2.296702   -0.000523    0.070565   -0.423152
   11.000000    2.023236    2.631958    2.318063    0.014161   -0.017405   -0.300352
   11.100000    2.016400    2.280936    2.224283    0.093897   -0.046762   -0.282076
   11.200000    1.805099    2.291313    2.077524    0.005384    0.152722   -0.303441
   11.300000    1.762412    2.706035    1.899452    0.065465   -0.071506   -0.248414
   11.400000    1.624850    2.356376    1.997262    0.042388   -0.119806   -0.381412
   11.500000    1.611852    1.848844    1.833230   -0.008581   -0.050684   -0.224478
   11.600000    1.462425    1.579775    1.732484   -0.003991   -0.116566   -0.192163
   11.700000    1.519565    1.852830    1.848138    0.006707   -0.073545   -0.034445
   11.800000    1.599490    1.586941    1.717116   -0.014384   -0.017578    0.100900
   11.900000    1.451796    1.496939    1.603735    0.001215   -0.018315    0.144999
   12.000000    1.689169    1.501277    1.721626   -0.010177   -0.042402    0.116960
   12.100000    1.648812    1.689009    1.796345    0.014761    0.016373    0.213969
   12.200000    1.616297    1.510643    1.976381   -0.017171    0.081367    0.161338
   12.300000    1.616164    1.475630    1.765493    0.008403    0.057040    0.174292
   12.400000    1.796425    1.446189    1.734289    0.031493    0.049531    0.351215
   12.500000    1.657035    1.429245    1.756651    0.032107    0.058651    0.316298
   12.600000    1.687401    1.424626    1.705425   -0.023116    0.080250    0.224223
   12.700000    1.650670    1.412214    1.710775   -0.075156    0.112963    0.257249
   12.800000    1.505565    1.299936    1.430899   -0.058496    0.021140    0.183155
   12.900000    1.436143    1.263785    1.378109    0.004574    0.034360    0.175606
   13.000000    1.309284    1.202099    1.345378   -0.020103    0.076228    0.120257
   13.100000    1.219340    1.131050    1.193309   -0.012350    0.020240    0.149360
   13.200000    1.238332    1.062191    1.199123    0.013787    0.045155    0.130645
   13.300000    1.363342    1.096182    1.239585    0.028025    0.106206    0.133949
   13.400000    1.329487    1.075096    1.200413    0.056728    0.099659    0.118608
   13.500000    1.214916    1.179253    1.110767    0.015073    0.055661    0.147320
   13.600000    1.180624    1.116357    1.052784   -0.026238   -0.005753    0.130841
   13.700000    1.148435    1.108480    1.096817   -0.001478    0.012344    0.105099
   13.800000    1.130009    1.095407    1.036757    0.051352    0.016259    0.148511
   13.900000    1.146696    1.116979    1.081209    0.064364    0.021057    0.113777
   14.000000    1.043952    1.125174    1.013668    0.032455    0.008703    0.082457
   14.100000    1.060114    1.073140    1.011612    0.022756    0.025298    0.036605
   14.200000    1.034538    1.077962    0.982556   -0.010233    0.031269    0.022212
   14.300000    1.035291    1.152466    0.931053   -0.029606   -0.007102    0.025008
   14.400000    0.954431    1.019435    0.906471   -0.036816    0.022176    0.006008
   14.500000    0.996096    0.964930    0.916153    0.013533    0.021294    0.044236
   14.600000    0.974403    0.969633    0.934395    0.007642   -0.002611    0.031598
   14.700000    0.971742    0.948776    0.931536    0.011655   -0.014640   -0.002260
   14.800000    0.978668    0.968075    0.922317    0.007629    0.037218    0.012663
   14.900000    1.008085    0.918804    0.949113   -0.022023    0.027500   -0.026979
   15.000000    0.926328    0.922337    0.918461   -0.044619    0.025417   -0.008408
   15.100000    0.900977    0.903357    0.891222   -0.019334    0.008814   -0.029246
   15.200000    0.895790    0.955411    0.857680   -0.010749    0.018210   -0.055441
   15.300000    0.882970    0.903033    0.884122    0.021009    0.012391   -0.048758
   15.400000    0.927607    0.884701    0.922303    0.007431   -0.010530   -0.031838
   15.500000    0.904812    0.912320    0.945434   -0.012851   -0.006937   -0.060272
   15.600000    0.887739    0.872667    0.890950   -0.016998    0.003713   -0.064045
   15.700000    0.897152    0.865570    0.885576   -0.032860    0.028350   -0.073499
   15.800000    0.903002    0.848393    0.845600   -0.022662   -0.017545   -0.058822
   15.900000    0.886492    0.855106    0.892059   -0.011527   -0.023815   -0.069558
   16.000000    0.883295    0.845467    0.904754    0.001988   -0.023694   -0.073558
   16.500000    0.883603    0.822416    0.839642    0.011580   -0.011065   -0.038664
   17.000000    0.975847    0.807300    0.859277    0.009761   -0.031347    0.011148
   17.500000    0.904412    0.917267    0.814028   -0.014764    0.013985   -0.053140
   18.000000    0.919976    0.837493    0.861405   -0.052573    0.015345   -0.013244
   18.500000    0.926271    0.862197    0.930917    0.012919    0.006787    0.037146
   19.000000    0.888479    1.006224    0.951985    0.023127   -0.011075    0.052201
   19.500000    0.870836    0.969827    0.924220    0.023327   -0.012560    0.036521
   20.000000    0.852659    0.953674    0.988482    0.041268    0.014869   -0.041470
   20.500000    0.895673    0.889451    0.929299   -0.014910    0.010750   -0.037055
   21.000000    0.926855    0.867335    0.958450   -0.019126    0.015089   -0.021200
   21.500000    0.984911    0.876198    1.021701    0.042600   -0.001899    0.040862
   22.000000    0.893802    0.955102    0.895571    0.024256    0.018733    0.006768
   22.500000    0.892720    0.920209    0.854524    0.003590   -0.017333   -0.015275
   23.000000    0.938394    0.915336    0.860798    0.010092   -0.000707   -0.012523
```

Every transition under 30 eV was moved up by the 1.502 eV that brings the gap to HSE06's, with its dipole kept, and ε₁ was found again. That takes the mean static permittivity from 2.16 to 2.04, with principal values from 2.03 to 2.06.

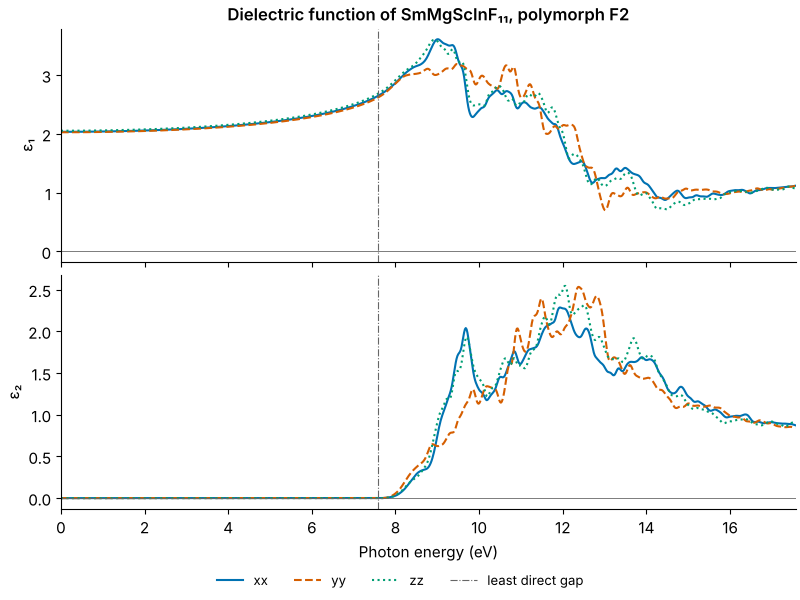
The real (top) and imaginary (bottom) diagonal parts of the dielectric tensor from independent transitions in r²SCAN+rVV10, moved up by 1.50 eV to HSE06's gap, smoothed by 0.05 eV.

The table gives the tensor that results, in the axes above, each value as a mean over 0.02 eV. The complex index is n + ik = √ε, the absorption coefficient is α = 4πk/λ, and the reflectance face on is |(√ε − 1)/(√ε + 1)|². In the table n, k and α are those of the mean of the tensor's diagonal, and R is the mean over its three principal polarisations.

| Energy (eV) | ε₁ xx | ε₁ yy | ε₁ zz | ε₁ xy | ε₁ xz | ε₁ yz | ε₂ xx | ε₂ yy | ε₂ zz | ε₂ xy | ε₂ xz | ε₂ yz | n | k | α (1/µm) | R (%) |
| --- | --- | --- | --- | --- | --- | --- | --- | --- | --- | --- | --- | --- | --- | --- | --- | --- |
| 0.0 | 2.04 | 2.03 | 2.05 | 0.00 | 0.01 | 0.00 | 0.00 | 0.00 | 0.00 | 0.00 | 0.00 | 0.00 | 1.428 | 0.000 | 0.00 | 3.1 |
| 0.5 | 2.04 | 2.03 | 2.06 | 0.00 | 0.01 | 0.00 | 0.00 | 0.00 | 0.00 | 0.00 | 0.00 | 0.00 | 1.428 | 0.000 | 0.00 | 3.1 |
| 1.0 | 2.04 | 2.03 | 2.06 | 0.00 | 0.01 | 0.00 | 0.00 | 0.00 | 0.00 | 0.00 | 0.00 | 0.00 | 1.430 | 0.000 | 0.00 | 3.1 |
| 1.5 | 2.05 | 2.04 | 2.07 | 0.00 | 0.01 | 0.00 | 0.00 | 0.00 | 0.00 | 0.00 | 0.00 | 0.00 | 1.432 | 0.000 | 0.00 | 3.2 |
| 2.0 | 2.06 | 2.05 | 2.08 | 0.00 | 0.01 | 0.00 | 0.00 | 0.00 | 0.00 | 0.00 | 0.00 | 0.00 | 1.436 | 0.000 | 0.00 | 3.2 |
| 2.5 | 2.07 | 2.06 | 2.09 | 0.00 | 0.01 | 0.00 | 0.00 | 0.00 | 0.00 | 0.00 | 0.00 | 0.00 | 1.440 | 0.000 | 0.00 | 3.3 |
| 3.0 | 2.09 | 2.08 | 2.11 | 0.00 | 0.01 | 0.00 | 0.00 | 0.00 | 0.00 | 0.00 | 0.00 | 0.00 | 1.446 | 0.000 | 0.00 | 3.3 |
| 3.5 | 2.11 | 2.10 | 2.13 | 0.00 | 0.01 | 0.00 | 0.00 | 0.00 | 0.00 | 0.00 | 0.00 | 0.00 | 1.453 | 0.000 | 0.00 | 3.4 |
| 4.0 | 2.13 | 2.12 | 2.15 | 0.00 | 0.01 | 0.00 | 0.00 | 0.00 | 0.00 | 0.00 | 0.00 | 0.00 | 1.462 | 0.000 | 0.00 | 3.5 |
| 4.5 | 2.16 | 2.15 | 2.19 | 0.00 | 0.01 | 0.00 | 0.00 | 0.00 | 0.00 | 0.00 | 0.00 | 0.00 | 1.472 | 0.000 | 0.00 | 3.6 |
| 5.0 | 2.20 | 2.19 | 2.22 | 0.00 | 0.01 | 0.00 | 0.00 | 0.00 | 0.00 | 0.00 | 0.00 | 0.00 | 1.485 | 0.000 | 0.00 | 3.8 |
| 5.5 | 2.25 | 2.23 | 2.27 | 0.00 | 0.01 | 0.00 | 0.00 | 0.00 | 0.00 | 0.00 | 0.00 | 0.00 | 1.500 | 0.000 | 0.00 | 4.0 |
| 6.0 | 2.30 | 2.29 | 2.33 | 0.00 | 0.02 | 0.00 | 0.00 | 0.00 | 0.00 | 0.00 | 0.00 | 0.00 | 1.519 | 0.000 | 0.00 | 4.2 |
| 6.5 | 2.38 | 2.36 | 2.41 | 0.00 | 0.02 | 0.00 | 0.00 | 0.00 | 0.00 | 0.00 | 0.00 | 0.00 | 1.543 | 0.000 | 0.00 | 4.6 |
| 6.6 | 2.40 | 2.37 | 2.42 | 0.00 | 0.02 | 0.00 | 0.00 | 0.00 | 0.00 | 0.00 | 0.00 | 0.00 | 1.548 | 0.000 | 0.00 | 4.6 |
| 6.7 | 2.41 | 2.39 | 2.44 | 0.00 | 0.02 | 0.00 | 0.00 | 0.00 | 0.00 | 0.00 | 0.00 | 0.00 | 1.554 | 0.000 | 0.00 | 4.7 |
| 6.8 | 2.43 | 2.41 | 2.46 | 0.00 | 0.02 | 0.00 | 0.00 | 0.00 | 0.00 | 0.00 | 0.00 | 0.00 | 1.560 | 0.000 | 0.00 | 4.8 |
| 6.9 | 2.45 | 2.43 | 2.48 | 0.00 | 0.02 | 0.00 | 0.00 | 0.00 | 0.00 | 0.00 | 0.00 | 0.00 | 1.567 | 0.000 | 0.00 | 4.9 |
| 7.0 | 2.48 | 2.45 | 2.51 | 0.00 | 0.02 | 0.00 | 0.00 | 0.00 | 0.00 | 0.00 | 0.00 | 0.00 | 1.574 | 0.000 | 0.00 | 5.0 |
| 7.1 | 2.50 | 2.47 | 2.53 | 0.00 | 0.02 | 0.00 | 0.00 | 0.00 | 0.00 | 0.00 | 0.00 | 0.00 | 1.582 | 0.000 | 0.00 | 5.1 |
| 7.2 | 2.52 | 2.50 | 2.56 | 0.00 | 0.02 | 0.00 | 0.00 | 0.00 | 0.00 | 0.00 | 0.00 | 0.00 | 1.590 | 0.000 | 0.00 | 5.2 |
| 7.3 | 2.55 | 2.52 | 2.59 | 0.00 | 0.02 | 0.00 | 0.00 | 0.00 | 0.00 | 0.00 | 0.00 | 0.00 | 1.598 | 0.000 | 0.00 | 5.3 |
| 7.4 | 2.58 | 2.55 | 2.62 | 0.00 | 0.02 | 0.00 | 0.00 | 0.00 | 0.00 | 0.00 | 0.00 | 0.00 | 1.608 | 0.000 | 0.00 | 5.4 |
| 7.5 | 2.62 | 2.59 | 2.65 | 0.00 | 0.02 | 0.00 | 0.00 | 0.00 | 0.00 | 0.00 | 0.00 | 0.00 | 1.618 | 0.000 | 0.00 | 5.6 |
| 7.6 | 2.65 | 2.63 | 2.69 | 0.00 | 0.02 | 0.00 | 0.00 | 0.00 | 0.00 | 0.00 | 0.00 | 0.00 | 1.630 | 0.000 | 0.00 | 5.7 |
| 7.7 | 2.70 | 2.67 | 2.74 | 0.00 | 0.02 | 0.00 | 0.00 | 0.00 | 0.00 | 0.00 | 0.00 | 0.00 | 1.643 | 0.000 | 0.02 | 5.9 |
| 7.8 | 2.75 | 2.72 | 2.79 | 0.00 | 0.02 | 0.00 | 0.01 | 0.00 | 0.00 | 0.00 | 0.00 | 0.00 | 1.659 | 0.001 | 0.10 | 6.1 |
| 7.9 | 2.80 | 2.79 | 2.85 | 0.00 | 0.01 | 0.00 | 0.01 | 0.02 | 0.01 | 0.00 | -0.01 | 0.00 | 1.677 | 0.005 | 0.38 | 6.4 |
| 8.0 | 2.87 | 2.86 | 2.92 | 0.00 | 0.01 | 0.00 | 0.03 | 0.05 | 0.03 | 0.00 | -0.02 | -0.01 | 1.697 | 0.011 | 0.89 | 6.7 |
| 8.1 | 2.94 | 2.93 | 2.99 | 0.00 | 0.01 | 0.00 | 0.06 | 0.11 | 0.07 | 0.00 | -0.04 | -0.01 | 1.718 | 0.022 | 1.83 | 7.0 |
| 8.2 | 3.01 | 2.98 | 3.05 | -0.01 | 0.01 | 0.01 | 0.10 | 0.18 | 0.11 | 0.01 | -0.06 | -0.01 | 1.737 | 0.037 | 3.10 | 7.3 |
| 8.3 | 3.07 | 3.00 | 3.11 | -0.01 | 0.04 | 0.02 | 0.16 | 0.26 | 0.18 | 0.00 | -0.10 | -0.02 | 1.751 | 0.057 | 4.77 | 7.5 |
| 8.4 | 3.12 | 3.01 | 3.15 | -0.01 | 0.08 | 0.02 | 0.22 | 0.33 | 0.21 | 0.01 | -0.11 | -0.01 | 1.761 | 0.072 | 6.11 | 7.7 |
| 8.5 | 3.15 | 3.02 | 3.21 | -0.02 | 0.15 | 0.02 | 0.29 | 0.37 | 0.25 | 0.01 | -0.11 | 0.00 | 1.771 | 0.086 | 7.40 | 7.8 |
| 8.6 | 3.18 | 3.04 | 3.30 | -0.02 | 0.20 | 0.02 | 0.33 | 0.41 | 0.30 | 0.00 | -0.07 | 0.00 | 1.784 | 0.096 | 8.39 | 8.0 |
| 8.7 | 3.23 | 3.08 | 3.38 | -0.03 | 0.22 | 0.03 | 0.34 | 0.46 | 0.37 | 0.00 | -0.03 | 0.01 | 1.801 | 0.108 | 9.55 | 8.3 |
| 8.8 | 3.37 | 3.13 | 3.52 | -0.03 | 0.25 | 0.02 | 0.36 | 0.59 | 0.46 | -0.01 | 0.02 | 0.03 | 1.831 | 0.129 | 11.51 | 8.8 |
| 8.9 | 3.53 | 2.98 | 3.62 | -0.02 | 0.26 | -0.02 | 0.49 | 0.65 | 0.67 | -0.01 | 0.04 | 0.01 | 1.845 | 0.164 | 14.82 | 9.1 |
| 9.0 | 3.63 | 2.98 | 3.59 | -0.02 | 0.28 | -0.05 | 0.75 | 0.61 | 0.91 | -0.03 | 0.14 | 0.00 | 1.856 | 0.204 | 18.57 | 9.4 |
| 9.1 | 3.58 | 3.03 | 3.37 | -0.02 | 0.28 | 0.00 | 1.01 | 0.62 | 1.04 | -0.03 | 0.12 | -0.02 | 1.840 | 0.241 | 22.27 | 9.4 |
| 9.2 | 3.55 | 3.11 | 3.44 | -0.01 | 0.30 | 0.00 | 1.10 | 0.70 | 1.31 | -0.03 | 0.26 | -0.06 | 1.855 | 0.279 | 25.98 | 9.8 |
| 9.3 | 3.47 | 3.10 | 3.36 | 0.01 | 0.28 | 0.04 | 1.22 | 0.79 | 1.16 | -0.05 | 0.31 | -0.01 | 1.841 | 0.286 | 26.99 | 9.7 |
| 9.4 | 3.55 | 3.12 | 3.55 | 0.06 | 0.25 | 0.06 | 1.47 | 0.75 | 1.51 | -0.02 | 0.61 | -0.03 | 1.876 | 0.332 | 31.61 | 10.5 |
| 9.5 | 3.18 | 3.14 | 3.19 | 0.01 | -0.16 | 0.07 | 1.80 | 1.04 | 1.47 | -0.06 | 0.61 | 0.00 | 1.824 | 0.394 | 37.93 | 10.6 |
| 9.6 | 3.20 | 3.20 | 3.30 | 0.04 | -0.37 | 0.11 | 1.82 | 1.05 | 1.66 | -0.08 | 0.36 | 0.07 | 1.844 | 0.409 | 39.81 | 10.9 |
| 9.7 | 2.61 | 3.11 | 2.89 | 0.08 | -0.35 | 0.00 | 2.15 | 1.19 | 2.08 | 0.04 | 0.20 | 0.10 | 1.769 | 0.510 | 50.13 | 11.1 |
| 9.8 | 2.33 | 3.17 | 2.50 | 0.06 | -0.24 | -0.06 | 1.71 | 1.21 | 1.75 | 0.08 | 0.06 | -0.05 | 1.696 | 0.459 | 45.63 | 9.6 |
| 9.9 | 2.34 | 2.75 | 2.50 | -0.06 | -0.14 | 0.04 | 1.36 | 1.25 | 1.47 | 0.07 | 0.07 | -0.06 | 1.643 | 0.414 | 41.51 | 8.2 |
| 10.0 | 2.38 | 2.94 | 2.44 | -0.02 | -0.13 | -0.01 | 1.27 | 1.13 | 1.45 | 0.07 | 0.07 | 0.08 | 1.655 | 0.388 | 39.32 | 8.1 |
| 10.1 | 2.43 | 2.97 | 2.43 | -0.04 | -0.10 | 0.02 | 1.35 | 1.27 | 1.45 | 0.02 | 0.12 | 0.02 | 1.667 | 0.407 | 41.68 | 8.5 |
| 10.2 | 2.64 | 2.85 | 2.67 | -0.01 | -0.05 | -0.02 | 1.16 | 1.29 | 1.15 | -0.02 | 0.10 | 0.00 | 1.687 | 0.356 | 36.80 | 8.2 |
| 10.3 | 2.67 | 2.81 | 2.68 | -0.01 | -0.14 | 0.03 | 1.18 | 1.31 | 1.37 | 0.05 | 0.10 | -0.01 | 1.693 | 0.380 | 39.70 | 8.5 |
| 10.4 | 2.74 | 2.82 | 2.80 | -0.03 | -0.08 | 0.05 | 1.32 | 1.40 | 1.34 | -0.01 | 0.08 | 0.00 | 1.716 | 0.395 | 41.59 | 8.9 |
| 10.5 | 2.67 | 2.82 | 2.78 | 0.04 | -0.10 | -0.01 | 1.51 | 1.09 | 1.54 | 0.00 | 0.03 | 0.04 | 1.708 | 0.404 | 43.00 | 8.9 |
| 10.6 | 2.68 | 3.14 | 2.71 | 0.01 | -0.01 | -0.04 | 1.36 | 1.26 | 1.65 | 0.05 | 0.13 | 0.09 | 1.735 | 0.410 | 44.04 | 9.3 |
| 10.7 | 2.73 | 3.30 | 2.52 | -0.02 | -0.19 | -0.03 | 1.63 | 1.71 | 1.62 | -0.01 | 0.23 | 0.05 | 1.752 | 0.472 | 51.15 | 10.2 |
| 10.8 | 2.69 | 3.28 | 2.67 | 0.00 | -0.28 | -0.05 | 1.73 | 1.42 | 1.64 | -0.06 | 0.15 | 0.02 | 1.757 | 0.454 | 49.67 | 10.1 |
| 10.9 | 2.37 | 2.87 | 2.41 | -0.06 | -0.12 | -0.07 | 1.68 | 2.20 | 1.55 | 0.05 | 0.03 | -0.03 | 1.686 | 0.537 | 59.37 | 10.1 |
| 11.0 | 2.50 | 2.60 | 2.51 | -0.09 | -0.15 | -0.04 | 1.58 | 1.89 | 1.62 | -0.11 | 0.24 | -0.10 | 1.672 | 0.507 | 56.56 | 9.7 |
| 11.1 | 2.54 | 2.60 | 2.56 | 0.15 | -0.37 | 0.05 | 1.66 | 1.75 | 1.46 | 0.09 | 0.15 | -0.03 | 1.674 | 0.484 | 54.50 | 9.5 |
| 11.2 | 2.44 | 2.87 | 2.69 | -0.01 | -0.34 | 0.06 | 1.80 | 1.78 | 1.68 | 0.13 | -0.04 | -0.03 | 1.711 | 0.512 | 58.11 | 10.2 |
| 11.3 | 2.44 | 2.54 | 2.62 | -0.07 | -0.29 | 0.01 | 1.84 | 2.21 | 1.86 | 0.05 | -0.06 | 0.09 | 1.695 | 0.582 | 66.61 | 10.8 |
| 11.4 | 2.48 | 2.48 | 2.78 | -0.13 | -0.18 | 0.01 | 1.80 | 2.05 | 1.80 | 0.07 | -0.20 | 0.00 | 1.699 | 0.554 | 64.00 | 10.5 |
| 11.5 | 2.42 | 2.21 | 2.57 | -0.22 | -0.01 | 0.05 | 2.02 | 2.58 | 2.10 | 0.01 | -0.08 | -0.06 | 1.685 | 0.663 | 77.22 | 12.0 |
| 11.6 | 2.33 | 2.06 | 2.33 | -0.08 | -0.23 | -0.01 | 2.10 | 2.08 | 2.29 | -0.14 | 0.13 | -0.04 | 1.636 | 0.659 | 77.47 | 11.4 |
| 11.7 | 2.25 | 1.99 | 2.44 | -0.03 | -0.32 | -0.02 | 2.05 | 1.93 | 2.06 | -0.19 | 0.10 | 0.13 | 1.617 | 0.622 | 73.79 | 10.7 |
| 11.8 | 2.14 | 2.16 | 2.42 | 0.14 | -0.41 | -0.09 | 2.07 | 1.94 | 2.44 | -0.05 | -0.12 | 0.02 | 1.635 | 0.658 | 78.66 | 11.4 |
| 11.9 | 2.04 | 2.01 | 2.11 | -0.03 | -0.39 | -0.02 | 2.41 | 1.97 | 2.56 | -0.03 | -0.27 | 0.00 | 1.604 | 0.721 | 86.92 | 12.1 |
| 12.0 | 1.82 | 2.19 | 2.08 | -0.04 | -0.44 | -0.01 | 2.37 | 1.95 | 2.59 | -0.03 | -0.33 | -0.02 | 1.598 | 0.721 | 87.71 | 12.2 |
| 12.1 | 1.63 | 2.07 | 1.64 | -0.01 | -0.15 | 0.00 | 2.25 | 2.02 | 2.58 | -0.16 | -0.47 | 0.06 | 1.529 | 0.747 | 91.63 | 12.1 |
| 12.2 | 1.50 | 2.20 | 1.66 | 0.01 | -0.20 | -0.04 | 2.10 | 2.13 | 2.11 | -0.12 | -0.34 | 0.06 | 1.508 | 0.700 | 86.61 | 11.1 |
| 12.3 | 1.50 | 2.18 | 1.63 | 0.15 | 0.09 | -0.08 | 1.92 | 2.42 | 2.16 | 0.08 | -0.39 | -0.13 | 1.512 | 0.716 | 89.25 | 11.4 |
| 12.4 | 1.50 | 1.71 | 1.53 | 0.06 | -0.02 | 0.02 | 1.92 | 2.50 | 2.27 | 0.00 | -0.41 | 0.06 | 1.468 | 0.760 | 95.55 | 11.9 |
| 12.5 | 1.57 | 1.43 | 1.45 | 0.09 | 0.12 | -0.05 | 2.02 | 2.58 | 2.33 | 0.02 | -0.33 | -0.03 | 1.454 | 0.794 | 100.55 | 12.6 |
| 12.6 | 1.34 | 1.44 | 1.16 | 0.01 | 0.20 | 0.04 | 2.03 | 2.35 | 2.24 | 0.10 | -0.30 | -0.05 | 1.393 | 0.791 | 101.05 | 12.4 |
| 12.7 | 1.14 | 1.52 | 1.20 | -0.05 | 0.07 | -0.08 | 1.83 | 2.29 | 2.02 | 0.01 | -0.31 | 0.13 | 1.362 | 0.752 | 96.78 | 11.3 |
| 12.8 | 1.27 | 1.32 | 1.31 | 0.02 | 0.16 | -0.08 | 1.77 | 2.58 | 1.91 | 0.05 | -0.25 | -0.07 | 1.371 | 0.761 | 98.77 | 11.6 |
| 12.9 | 1.26 | 1.00 | 1.16 | -0.01 | 0.28 | 0.01 | 1.64 | 2.39 | 2.00 | 0.04 | -0.39 | -0.12 | 1.313 | 0.765 | 100.05 | 11.7 |
| 13.0 | 1.24 | 0.64 | 1.13 | 0.01 | 0.35 | -0.07 | 1.62 | 1.92 | 1.83 | -0.01 | -0.23 | -0.03 | 1.235 | 0.724 | 95.45 | 11.1 |
| 13.1 | 1.36 | 0.86 | 1.22 | 0.02 | 0.36 | 0.01 | 1.48 | 1.55 | 1.70 | 0.01 | -0.20 | -0.12 | 1.244 | 0.634 | 84.18 | 9.0 |
| 13.2 | 1.30 | 0.99 | 1.22 | -0.05 | 0.47 | 0.11 | 1.47 | 1.79 | 1.77 | 0.01 | -0.05 | -0.05 | 1.268 | 0.662 | 88.51 | 9.7 |
| 13.3 | 1.45 | 0.99 | 1.31 | -0.02 | 0.42 | 0.06 | 1.59 | 1.60 | 1.70 | -0.02 | 0.09 | -0.02 | 1.286 | 0.634 | 85.51 | 9.0 |
| 13.4 | 1.32 | 0.92 | 1.18 | 0.01 | 0.33 | 0.08 | 1.48 | 1.55 | 1.63 | 0.00 | 0.14 | -0.02 | 1.238 | 0.627 | 85.16 | 8.6 |
| 13.5 | 1.48 | 1.08 | 1.40 | -0.03 | 0.30 | 0.05 | 1.64 | 1.48 | 1.68 | -0.02 | 0.13 | -0.02 | 1.303 | 0.614 | 83.99 | 8.4 |
| 13.6 | 1.38 | 1.07 | 1.40 | 0.02 | 0.27 | 0.12 | 1.67 | 1.72 | 1.81 | 0.00 | 0.22 | 0.01 | 1.311 | 0.660 | 90.97 | 9.4 |
| 13.7 | 1.30 | 0.96 | 1.13 | 0.03 | 0.23 | 0.08 | 1.62 | 1.51 | 1.97 | -0.02 | 0.17 | 0.08 | 1.259 | 0.675 | 93.75 | 9.5 |
| 13.8 | 1.31 | 1.02 | 0.95 | 0.03 | 0.22 | 0.03 | 1.62 | 1.47 | 1.77 | 0.00 | 0.18 | 0.05 | 1.235 | 0.656 | 91.74 | 9.1 |
| 13.9 | 1.22 | 1.02 | 0.98 | 0.04 | 0.19 | 0.08 | 1.77 | 1.42 | 1.70 | 0.02 | 0.34 | 0.04 | 1.230 | 0.662 | 93.32 | 9.1 |
| 14.0 | 1.17 | 1.02 | 1.02 | -0.05 | 0.06 | 0.03 | 1.65 | 1.43 | 1.74 | 0.03 | 0.31 | 0.06 | 1.225 | 0.656 | 93.12 | 8.9 |
| 14.1 | 1.06 | 0.93 | 0.86 | -0.06 | 0.08 | 0.04 | 1.69 | 1.42 | 1.71 | -0.02 | 0.23 | 0.08 | 1.187 | 0.677 | 96.80 | 9.4 |
| 14.2 | 0.97 | 0.91 | 0.75 | 0.00 | -0.01 | 0.03 | 1.65 | 1.39 | 1.71 | -0.07 | 0.25 | 0.10 | 1.159 | 0.684 | 98.44 | 9.6 |
| 14.3 | 0.93 | 0.96 | 0.76 | 0.05 | -0.02 | -0.03 | 1.49 | 1.29 | 1.44 | -0.06 | 0.19 | 0.02 | 1.128 | 0.624 | 90.38 | 8.3 |
| 14.4 | 0.90 | 0.89 | 0.73 | 0.02 | -0.04 | 0.02 | 1.45 | 1.28 | 1.40 | 0.01 | 0.17 | 0.04 | 1.109 | 0.622 | 90.73 | 8.2 |
| 14.5 | 0.89 | 0.89 | 0.70 | 0.02 | -0.04 | 0.02 | 1.29 | 1.20 | 1.34 | -0.02 | 0.12 | 0.07 | 1.084 | 0.589 | 86.57 | 7.6 |
| 14.6 | 0.95 | 0.88 | 0.79 | 0.04 | -0.03 | -0.01 | 1.23 | 1.14 | 1.20 | -0.01 | 0.15 | 0.02 | 1.084 | 0.548 | 81.15 | 6.6 |
| 14.7 | 1.01 | 0.98 | 0.82 | 0.04 | -0.02 | 0.02 | 1.24 | 1.06 | 1.20 | 0.01 | 0.13 | 0.05 | 1.103 | 0.529 | 78.86 | 6.2 |
| 14.8 | 1.00 | 1.01 | 0.85 | 0.03 | -0.08 | 0.00 | 1.36 | 1.11 | 1.24 | 0.03 | 0.14 | 0.11 | 1.123 | 0.552 | 82.79 | 6.7 |
| 14.9 | 0.90 | 1.06 | 0.77 | 0.03 | -0.02 | -0.04 | 1.33 | 1.08 | 1.20 | 0.05 | 0.12 | 0.10 | 1.100 | 0.547 | 82.57 | 6.6 |
| 15.0 | 0.92 | 1.05 | 0.81 | -0.01 | -0.05 | -0.07 | 1.21 | 1.17 | 1.11 | 0.01 | 0.14 | 0.06 | 1.099 | 0.531 | 80.75 | 6.3 |
| 15.1 | 0.90 | 1.04 | 0.85 | 0.02 | -0.08 | -0.07 | 1.17 | 1.11 | 1.05 | -0.03 | 0.13 | 0.00 | 1.091 | 0.510 | 78.05 | 5.9 |
| 15.2 | 0.97 | 1.07 | 0.89 | 0.04 | -0.10 | -0.03 | 1.17 | 1.12 | 1.10 | 0.00 | 0.11 | 0.01 | 1.112 | 0.508 | 78.20 | 5.8 |
| 15.3 | 0.93 | 1.05 | 0.89 | 0.03 | -0.08 | -0.03 | 1.13 | 1.10 | 1.04 | 0.05 | 0.15 | 0.02 | 1.097 | 0.497 | 77.06 | 5.6 |
| 15.4 | 0.94 | 1.06 | 0.89 | -0.01 | -0.12 | -0.01 | 1.14 | 1.11 | 1.08 | 0.06 | 0.12 | 0.02 | 1.103 | 0.502 | 78.34 | 5.7 |
| 15.5 | 0.95 | 1.06 | 0.91 | -0.01 | -0.14 | -0.01 | 1.04 | 1.12 | 1.01 | 0.03 | 0.08 | 0.01 | 1.098 | 0.483 | 75.88 | 5.4 |
| 15.6 | 0.99 | 1.01 | 0.86 | -0.05 | -0.15 | 0.00 | 1.06 | 1.08 | 1.01 | 0.02 | 0.04 | 0.02 | 1.089 | 0.482 | 76.29 | 5.4 |
| 15.7 | 0.95 | 1.01 | 0.90 | -0.05 | -0.11 | -0.02 | 1.03 | 1.08 | 0.97 | -0.01 | 0.02 | 0.03 | 1.087 | 0.473 | 75.32 | 5.1 |
| 15.8 | 0.94 | 0.96 | 0.91 | -0.02 | -0.10 | -0.02 | 1.02 | 1.09 | 0.91 | -0.02 | 0.03 | 0.01 | 1.075 | 0.469 | 75.05 | 5.0 |
| 15.9 | 0.99 | 0.98 | 0.99 | 0.02 | -0.11 | -0.02 | 0.96 | 1.02 | 0.90 | -0.03 | 0.01 | 0.03 | 1.088 | 0.441 | 71.14 | 4.5 |
| 16.0 | 1.03 | 1.00 | 0.99 | 0.00 | -0.08 | -0.03 | 1.00 | 0.97 | 0.93 | 0.01 | 0.05 | 0.03 | 1.095 | 0.441 | 71.50 | 4.5 |
| 16.1 | 1.05 | 1.04 | 1.03 | -0.01 | -0.11 | -0.04 | 0.98 | 0.98 | 0.94 | 0.01 | 0.03 | 0.00 | 1.109 | 0.435 | 70.94 | 4.4 |
| 16.2 | 1.04 | 1.05 | 1.04 | 0.00 | -0.12 | -0.02 | 0.98 | 0.95 | 0.94 | 0.01 | 0.00 | -0.02 | 1.108 | 0.431 | 70.81 | 4.3 |
| 16.3 | 1.07 | 1.00 | 1.05 | -0.01 | -0.12 | 0.01 | 0.99 | 0.98 | 0.93 | 0.01 | 0.01 | 0.04 | 1.109 | 0.434 | 71.72 | 4.4 |
| 16.4 | 1.02 | 1.04 | 1.00 | -0.03 | -0.10 | -0.04 | 1.00 | 0.91 | 0.95 | -0.02 | -0.03 | 0.03 | 1.099 | 0.434 | 72.14 | 4.4 |
| 16.5 | 0.98 | 1.04 | 0.99 | -0.01 | -0.11 | -0.03 | 0.93 | 0.92 | 0.92 | -0.04 | -0.01 | 0.03 | 1.088 | 0.423 | 70.80 | 4.2 |
| 16.6 | 1.04 | 1.06 | 1.03 | 0.01 | -0.11 | -0.03 | 0.90 | 0.90 | 0.89 | -0.02 | -0.03 | 0.01 | 1.100 | 0.407 | 68.41 | 3.9 |
| 16.7 | 1.03 | 1.05 | 1.03 | 0.03 | -0.08 | -0.05 | 0.90 | 0.96 | 0.86 | -0.01 | -0.06 | 0.02 | 1.100 | 0.412 | 69.75 | 4.0 |
| 16.8 | 1.07 | 1.04 | 1.08 | 0.01 | -0.09 | -0.02 | 0.88 | 0.91 | 0.88 | 0.02 | -0.05 | 0.01 | 1.108 | 0.402 | 68.38 | 3.8 |
| 16.9 | 1.08 | 1.06 | 1.08 | 0.00 | -0.06 | -0.04 | 0.92 | 0.88 | 0.92 | 0.01 | -0.03 | -0.01 | 1.113 | 0.408 | 69.87 | 3.9 |
| 17.0 | 1.07 | 1.04 | 1.05 | -0.02 | -0.10 | -0.03 | 0.91 | 0.92 | 0.94 | -0.01 | -0.06 | 0.00 | 1.108 | 0.417 | 71.88 | 4.0 |
| 17.1 | 1.08 | 1.06 | 1.06 | 0.00 | -0.06 | -0.02 | 0.89 | 0.87 | 0.89 | -0.02 | -0.07 | 0.00 | 1.108 | 0.399 | 69.15 | 3.7 |
| 17.2 | 1.09 | 1.09 | 1.07 | 0.00 | -0.06 | -0.03 | 0.90 | 0.86 | 0.88 | -0.03 | -0.07 | 0.02 | 1.113 | 0.396 | 68.98 | 3.7 |
| 17.3 | 1.11 | 1.10 | 1.07 | 0.03 | -0.04 | -0.04 | 0.90 | 0.85 | 0.85 | -0.02 | -0.06 | -0.02 | 1.115 | 0.388 | 68.02 | 3.5 |
| 17.4 | 1.11 | 1.11 | 1.12 | 0.02 | -0.06 | -0.03 | 0.89 | 0.86 | 0.90 | -0.01 | -0.07 | -0.02 | 1.126 | 0.392 | 69.10 | 3.6 |
| 17.5 | 1.09 | 1.09 | 1.08 | 0.03 | -0.04 | -0.02 | 0.89 | 0.85 | 0.91 | 0.00 | -0.07 | -0.02 | 1.115 | 0.396 | 70.16 | 3.7 |
| 18.0 | 1.12 | 1.11 | 1.08 | 0.02 | 0.01 | -0.01 | 0.88 | 0.82 | 0.85 | 0.01 | -0.04 | -0.01 | 1.118 | 0.381 | 69.54 | 3.4 |
| 18.5 | 1.13 | 1.22 | 1.12 | 0.00 | 0.01 | 0.00 | 0.97 | 0.82 | 0.87 | 0.01 | 0.01 | -0.03 | 1.144 | 0.387 | 72.50 | 3.6 |
| 19.0 | 1.09 | 1.18 | 1.14 | 0.04 | -0.01 | 0.00 | 0.91 | 0.92 | 0.82 | -0.01 | -0.05 | 0.01 | 1.134 | 0.388 | 74.80 | 3.6 |
| 19.5 | 1.11 | 1.09 | 1.15 | -0.02 | 0.02 | 0.02 | 0.92 | 0.84 | 0.86 | -0.06 | -0.01 | 0.01 | 1.125 | 0.389 | 76.96 | 3.6 |
| 20.0 | 1.08 | 1.16 | 1.19 | 0.02 | 0.04 | -0.01 | 0.92 | 0.87 | 0.93 | 0.01 | 0.04 | 0.01 | 1.141 | 0.396 | 80.36 | 3.7 |
| 20.5 | 1.05 | 1.17 | 1.15 | 0.00 | 0.00 | 0.01 | 0.89 | 1.00 | 0.95 | 0.03 | 0.05 | -0.01 | 1.138 | 0.415 | 86.22 | 4.0 |
| 21.0 | 1.02 | 0.99 | 1.00 | 0.00 | -0.04 | 0.00 | 0.87 | 0.95 | 0.93 | 0.02 | 0.04 | -0.01 | 1.087 | 0.421 | 89.64 | 4.1 |
| 21.5 | 1.07 | 1.05 | 1.09 | 0.00 | -0.05 | 0.01 | 0.86 | 0.96 | 0.99 | 0.04 | -0.03 | 0.02 | 1.115 | 0.420 | 91.49 | 4.1 |
| 22.0 | 1.05 | 1.05 | 1.05 | 0.00 | -0.01 | 0.02 | 0.89 | 0.89 | 0.92 | -0.01 | -0.04 | 0.01 | 1.103 | 0.409 | 91.15 | 3.9 |
| 22.5 | 1.08 | 1.04 | 0.99 | -0.01 | -0.04 | 0.00 | 0.93 | 0.87 | 0.96 | -0.02 | -0.02 | 0.01 | 1.101 | 0.417 | 95.12 | 4.0 |
| 23.0 | 0.99 | 1.04 | 0.92 | 0.00 | 0.01 | -0.02 | 0.98 | 0.88 | 1.01 | 0.04 | 0.04 | 0.00 | 1.086 | 0.440 | 102.65 | 4.4 |
| 23.5 | 0.99 | 1.01 | 0.93 | 0.01 | -0.02 | -0.04 | 0.90 | 0.97 | 0.90 | 0.02 | 0.01 | 0.02 | 1.078 | 0.428 | 101.98 | 4.2 |
| 24.0 | 0.98 | 1.04 | 0.97 | -0.03 | -0.05 | -0.04 | 0.90 | 0.93 | 0.86 | 0.00 | -0.02 | -0.02 | 1.082 | 0.415 | 100.84 | 4.0 |
| 24.5 | 0.96 | 1.01 | 0.95 | 0.00 | -0.06 | -0.05 | 0.95 | 0.92 | 0.86 | 0.01 | -0.02 | 0.00 | 1.074 | 0.424 | 105.20 | 4.2 |
| 25.0 | 0.95 | 1.07 | 0.99 | 0.00 | -0.03 | -0.01 | 0.87 | 0.91 | 0.92 | -0.02 | -0.05 | -0.04 | 1.085 | 0.415 | 105.23 | 4.0 |

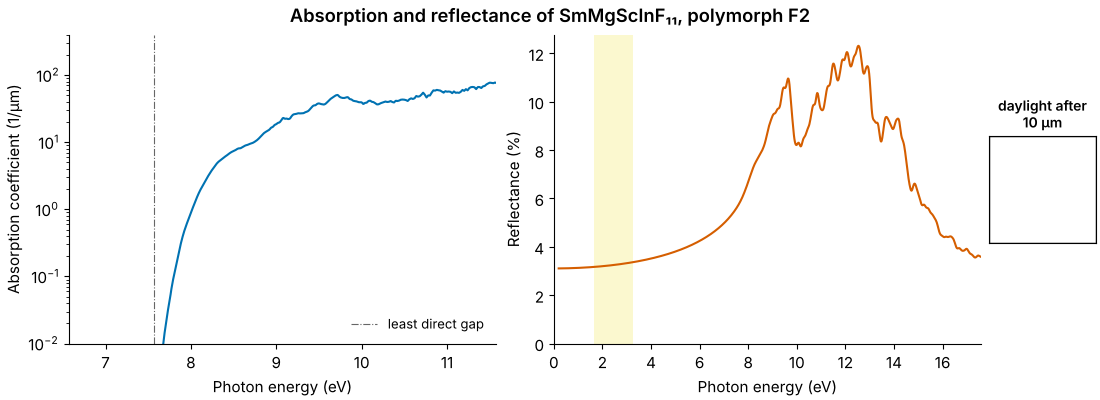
The absorption coefficient of the mean permittivity (left), and the reflectance face on as a mean over polarisations, smoothed by 0.05 eV (middle), moved up by 1.50 eV to HSE06's gap. Yellow marks the visible range. The square is the colour of daylight after 10 µm of the crystal, with no loss to reflection.

Daylight that has passed 10 µm of the crystal has the CIELAB coordinates L* 100, a* 0, b* 0, which is colourless. With no shift it has L* 100, a* 0, b* 0, which is colourless. Daylight and the eye are the CIE's standards, D65 and the observer of 1931.

These are the most prominent peaks of the mean ε₂ between bands below 18 eV, after smoothing by 0.1 eV. The shares are those of the transitions within 0.25 eV of each, by the shells on which they start and end.

| Energy (eV) | ε₂ | Largest shares |
| --- | --- | --- |
| 9.70 | 1.61 | F p → Sc d 59%, F p → In s 20% and F p → F p 12% |
| 12.04 | 2.25 | F p → Sm d 35%, F p → Sc d 33% and F p → F p 12% |

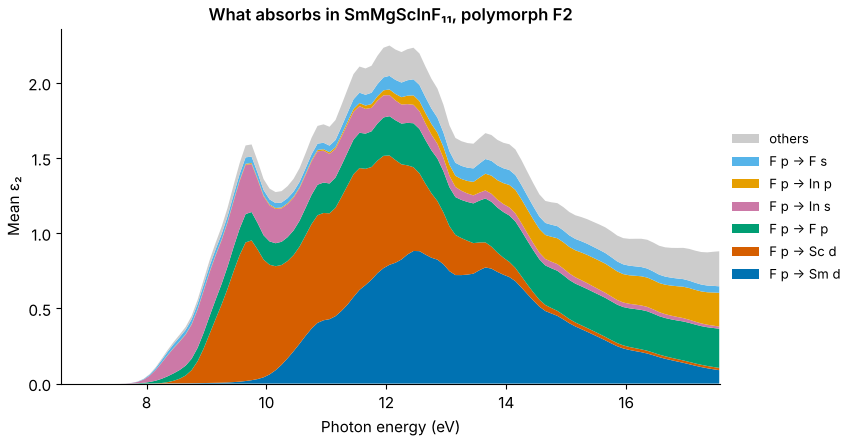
The mean ε₂, moved up by 1.50 eV to HSE06's gap, smoothed by 0.1 eV and split by the shells on which its transitions start and end. The shares are those at the coarser mesh's points, by the states' weights in the atoms' spheres.

#### Energy loss and films

A fast electron loses energy in proportion to −Im(1/ε), which peaks at a plasmon, where ε₁ passes through zero. A peak at which ε₁ stays far from zero comes from transitions between bands, and the main plasmon can lie above the range shown. Local fields, which are left out, move such peaks, and transitions above 30 eV count here only by their static part.

A free-standing film of thickness d passes the share |(1 − r²) e^(iδ) / (1 − r² e^(2iδ))|² of the light, with r = (√ε − 1)/(√ε + 1) and δ = 2π √ε d/λ. The table gives it in %, for the mean permittivity.

| Wavelength (nm) | 50 nm | 200 nm | 1000 nm |
| --- | --- | --- | --- |
| 193 | 93.5 | 94.2 | 99.4 |
| 248 | 87.0 | 87.2 | 99.9 |
| 355 | 88.1 | 89.2 | 95.8 |
| 405 | 89.6 | 88.1 | 97.3 |
| 486 | 91.8 | 95.9 | 99.3 |
| 589 | 93.8 | 99.9 | 98.1 |
| 656 | 94.8 | 98.0 | 89.6 |
| 1064 | 97.8 | 88.3 | 91.6 |
| 1550 | 98.9 | 90.0 | 97.1 |
| 2500 | 99.6 | 94.6 | 97.6 |

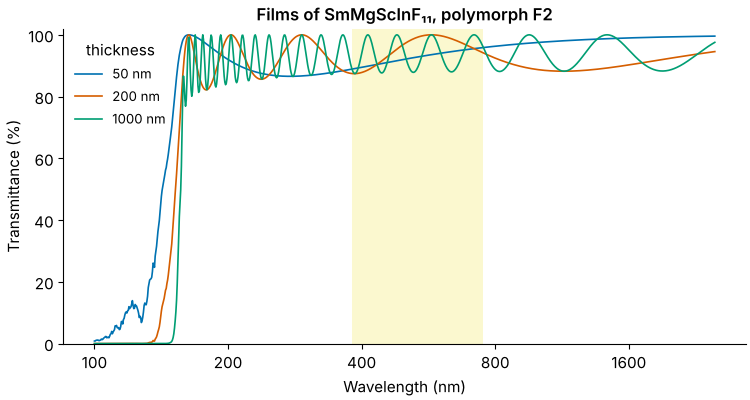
The transmittance of free-standing films of fine grains, with their interference fringes, moved up by 1.50 eV to HSE06's gap. Yellow marks the visible range.

#### Refractive index

Under the gap the principal indices are the roots of the tensor's eigenvalues, and the birefringence is the greatest less the least. The lattice's part, which lowers the index in the infrared, is left out.

| Wavelength (nm) | Least | Middle | Greatest | Mean | Birefringence |
| --- | --- | --- | --- | --- | --- |
| 193 | 1.531 | 1.536 | 1.550 | 1.539 | 0.019 |
| 248 | 1.478 | 1.482 | 1.493 | 1.485 | 0.015 |
| 355 | 1.448 | 1.451 | 1.460 | 1.453 | 0.012 |
| 405 | 1.442 | 1.445 | 1.454 | 1.447 | 0.012 |
| 486 | 1.436 | 1.439 | 1.448 | 1.441 | 0.012 |
| 589 | 1.432 | 1.435 | 1.443 | 1.437 | 0.011 |
| 656 | 1.430 | 1.433 | 1.441 | 1.435 | 0.011 |
| 1064 | 1.426 | 1.429 | 1.437 | 1.431 | 0.011 |
| 1550 | 1.425 | 1.427 | 1.436 | 1.429 | 0.011 |
| 2500 | 1.424 | 1.427 | 1.435 | 1.428 | 0.011 |
| 5000 | 1.424 | 1.426 | 1.434 | 1.428 | 0.011 |

The Abbe number is (n₅₈₉ − 1)/(n₄₈₆ − n₆₅₆) = 0.4365/0.00588 = 74. Infrared phonons and excitons, which are missing, would both lower it.

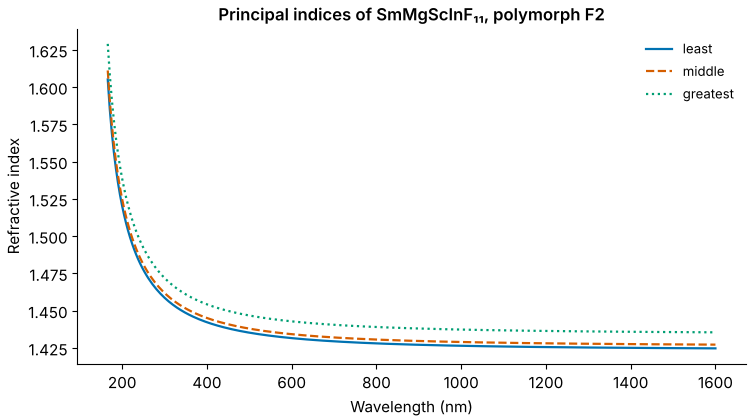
The three principal refractive indices where the crystal doesn't absorb by direct transitions, moved up by 1.50 eV to HSE06's gap. The lattice's part is left out.

Up to 5.68 eV the mean permittivity fits Sellmeier's form n² = 1.3770 + 0.6623 λ²/(λ² − 0.01227), with λ in µm, and misses by 8.9e-05 as a root mean square. From it come the group index, n − λ dn/dλ, and the dispersion of the group velocity, λ³/(2πc²) d²n/dλ². The lattice's part, which turns the dispersion negative in the infrared, is left out.

| Wavelength (nm) | Index | Group index | Dispersion (fs²/mm) |
| --- | --- | --- | --- |
| 248 | 1.485 | 1.623 | 238 |
| 355 | 1.453 | 1.507 | 116 |
| 405 | 1.447 | 1.487 | 95 |
| 486 | 1.441 | 1.467 | 73 |
| 589 | 1.437 | 1.454 | 57 |
| 656 | 1.435 | 1.449 | 50 |
| 1064 | 1.431 | 1.436 | 29 |
| 1550 | 1.429 | 1.432 | 20 |
| 2500 | 1.428 | 1.429 | 12 |

#### Excitons

The gap is indirect, so this is the exciton between the two band edges, and not the one that light makes directly. The band structure's run gave the edges' curvatures along x, y and z, as inverse masses in units of the free electron's: 0.031, 0.094, 0.021 for holes and 1.459, 1.302, 0.262 for electrons. Their means are 0.049 and 1.008, so the reduced mass is μ = 1/(0.049 + 1.008) = 0.947. With the electronic permittivity ε = 2.04, the hydrogen model binds an exciton by 13.606 eV × μ/ε² = 3097 meV, at a radius of 0.529 Å × ε/μ = 1.1 Å. That radius is under 8 Å, the least at which the model is trusted here, so the number only says that the exciton is tightly bound.

#### Error bars

Each value was found again from the coarser mesh's spectrum, and with the gap raised by its own error bar. Its error bar is the root of the sum of the two changes' squares. That covers the sampling of the Brillouin zone alone, and not along a₃, where both meshes have the same count. The last column has each value with r²SCAN+rVV10's own gap, and so shows how much it hangs on the functional. Neither covers excitons, local fields or the lattice's motion.

|  | Finer mesh | Coarser mesh | Gap raised by its error bar | ± | With no shift |
| --- | --- | --- | --- | --- | --- |
| Mean electronic permittivity after the shift | 2.039 | 2.040 | 2.039 | 0.001 | 2.157 |
| Least principal permittivity | 2.027 | 2.029 | 2.026 | 0.002 | 2.142 |
| Greatest principal permittivity | 2.057 | 2.058 | 2.057 | 0.000 | 2.179 |
| Mean index at 589 nm | 1.4365 | 1.4368 | 1.4365 | 0.0002 | 1.4813 |
| Birefringence at 589 nm without local fields | 0.0113 | 0.0107 | 0.0113 | 0.0006 | 0.0137 |
| Abbe number | 74.3 | 74.3 | 74.3 | 0.0 | 54.3 |
| Energy at which absorption first reaches 1 per µm (eV) | 8.015 | 8.043 | 8.018 | 0.028 | 6.542 |
| Absorption 0.5 eV above the least direct gap (1/µm) | 1.52 | 1.22 | 1.52 | 0.30 | 1.22 |
| Absorption 1 eV above the least direct gap (1/µm) | 8.11 | 7.57 | 8.11 | 0.54 | 6.65 |
| Reflectance at 589 nm (%) | 3.21 | 3.21 | 3.21 | 0.00 | 3.76 |

The error bar of HSE06's gaps is the 0.0026 eV between its two meshes, and covers the mesh alone.

#### Limits

The shift rests on HSE06. Another hybrid can give another gap, which the error bars don't cover.

The exciton's radius is too small for the hydrogen model, so its binding is only a rough size.

Local fields differ between the axes, so they can change the birefringence by far more than its error bar here. A self-consistent response to a field includes them, and this spectrum doesn't.





Further known sources of error: the limited number of empty bands.

## The gap against temperature of SmMgScInF11 in polymorph F2

Structure: F2-67 (P1), 45 atoms, which stands for 94% of the polymorph's weight at 300 K; these results are for that ordering alone
4f electrons kept in the core: Sm

Atoms move even at 0 K, and that moves the band edges. The shift is found here by freezing the motion. In a supercell every phonon is given its root mean square amplitude at a temperature, with a random sign, and DFT gives the levels of that one arrangement. Each pattern of signs is calculated forward and reversed, which cancels every term that is odd in the displacements, and several patterns show how much is left of the cross terms between modes. The same signs serve at every temperature. Freezing the atoms is sound between levels that lie far more than a phonon's energy apart, and is rough for closer ones.

The levels are from VASP with r²SCAN+rVV10 at a cutoff of 500 eV. The density is summed at the one wave vector (¼, ¼, ¼) of the supercell, which can split degenerate levels a little, and the wave vectors of the band edges are added with no weight. The weighted point alone sets the Fermi level, so the occupations that VASP prints at the others mean nothing, and the edges are found by counting bands. Only differences from the same supercell at rest are used. A single edge's shift is measured from the cell's mean electrostatic potential, and only the gap's is free of that reference.

### The supercells and their phonons

A displaced supercell samples only the phonons whose waves fit it, so it should be wide in every direction. Among the multiples of the cell of its size, the roundest was taken, and a smaller one to show how much the size matters.

| Supercell | Atoms | Rows, in the cell's vectors | Lengths (Å) | Volume (Å³) |
| --- | --- | --- | --- | --- |
| Main | 135 | −1 −1 0; −2 1 0; 0 0 −1 | 8.74, 12.73, 16.59 | 1822 |
| Small | 45 | 1 0 0; 0 1 0; 0 0 1 | 5.44, 6.76, 16.59 | 607 |

The phonons come from PET-MAD, a potential learned from r²SCAN, which is the one meant here unless another is named, by displacements of 0.02 Å at DFT's lattice. Its atoms were first relaxed, and moved by at most 0.316 Å. The modes are then laid on DFT's own positions. All of that took 182 s of wall time on 16 virtual x86-64 CPUs (AMD EPYC), loading included. The main supercell has 402 modes besides the translations, all real. Their frequencies in THz are:

```
1.09 1.45 1.45 1.52 1.60 1.63 1.73 1.73 1.94 1.94 2.05 2.05 2.06 2.15 2.15 2.21
2.22 2.22 2.32 2.32 2.32 2.37 2.39 2.39 2.45 2.50 2.50 2.54 2.61 2.62 2.62 2.65
2.70 2.70 2.77 2.77 2.77 2.83 2.83 2.85 2.91 2.91 2.94 2.94 2.95 3.02 3.02 3.05
3.06 3.06 3.15 3.21 3.21 3.23 3.28 3.28 3.37 3.39 3.39 3.43 3.46 3.46 3.50 3.56
3.59 3.59 3.60 3.61 3.61 3.68 3.70 3.70 3.74 3.74 3.76 3.79 3.82 3.82 3.87 3.93
3.93 3.96 3.96 4.02 4.03 4.03 4.09 4.09 4.11 4.15 4.15 4.17 4.18 4.18 4.23 4.30
4.30 4.34 4.37 4.37 4.38 4.41 4.42 4.42 4.49 4.49 4.52 4.52 4.54 4.62 4.62 4.62
4.69 4.69 4.76 4.76 4.76 4.80 4.86 4.87 4.87 4.91 4.92 4.92 5.00 5.00 5.09 5.12
5.12 5.14 5.14 5.17 5.25 5.27 5.27 5.29 5.29 5.29 5.42 5.42 5.48 5.48 5.49 5.53
5.53 5.53 5.62 5.62 5.64 5.72 5.72 5.85 5.85 5.85 5.88 5.94 5.99 6.01 6.01 6.06
6.06 6.12 6.13 6.13 6.23 6.25 6.25 6.32 6.34 6.34 6.42 6.42 6.42 6.50 6.50 6.53
6.55 6.60 6.60 6.61 6.64 6.64 6.64 6.68 6.76 6.76 6.79 6.79 6.80 6.84 6.84 6.90
6.90 6.95 7.05 7.05 7.12 7.12 7.15 7.25 7.27 7.27 7.29 7.37 7.37 7.41 7.41 7.53
7.56 7.58 7.65 7.65 7.70 7.74 7.74 7.80 7.83 7.83 7.93 7.98 7.98 8.06 8.06 8.13
8.13 8.14 8.22 8.23 8.23 8.26 8.26 8.26 8.37 8.37 8.40 8.44 8.51 8.51 8.61 8.68
8.68 8.74 8.82 8.82 8.90 8.96 9.12 9.12 9.19 9.31 9.31 9.51 9.57 9.62 9.62 9.66
9.66 9.67 9.73 9.87 9.87 9.90 10.01 10.01 10.03 10.10 10.12 10.12 10.21 10.21 10.35 10.38
10.38 10.45 10.58 10.58 10.66 10.69 10.69 10.75 10.82 10.83 10.83 10.94 11.01 11.01 11.10 11.10
11.12 11.20 11.21 11.21 11.23 11.35 11.41 11.41 11.45 11.45 11.45 11.52 11.52 11.52 11.65 11.69
11.69 11.78 11.78 11.83 11.90 11.97 11.97 12.01 12.04 12.14 12.14 12.25 12.32 12.32 12.36 12.36
12.44 12.44 12.53 12.53 12.63 12.63 12.67 12.80 12.80 12.98 12.98 13.01 13.09 13.14 13.14 13.14
13.21 13.21 13.42 13.44 13.44 13.58 13.74 13.80 13.80 13.84 13.89 13.95 13.95 14.02 14.03 14.03
14.16 14.22 14.22 14.47 14.56 14.56 14.56 14.87 14.88 14.88 15.01 15.01 15.12 15.12 15.15 15.30
15.42 15.42 15.63 15.63 15.70 15.86 15.94 15.94 16.15 16.26 16.26 16.33 16.33 16.76 16.90 16.90
16.91 17.02 17.02 17.27 17.29 17.29 17.54 17.75 17.75 17.81 17.81 18.06 18.31 18.31 18.81 18.81
18.85 19.52
```

A mode of angular frequency ω has the mean square amplitude σ² = (ħ/2ω) coth(ħω/2kT), in coordinates weighted by the square root of the mass. Summed over the modes, that gives each element's root mean square displacement along one axis, in pm:

| T (K) | Sm | Sc | F | Mg | In |
| --- | --- | --- | --- | --- | --- |
| 0 | 3.1 | 4.0 | 6.7 | 4.9 | 3.2 |
| 75 | 3.8 | 4.3 | 7.5 | 5.1 | 3.7 |
| 150 | 5.0 | 5.1 | 9.1 | 5.8 | 4.7 |
| 300 | 6.9 | 6.6 | 12.2 | 7.3 | 6.5 |
| 600 | 9.7 | 9.1 | 17.0 | 10.0 | 9.0 |

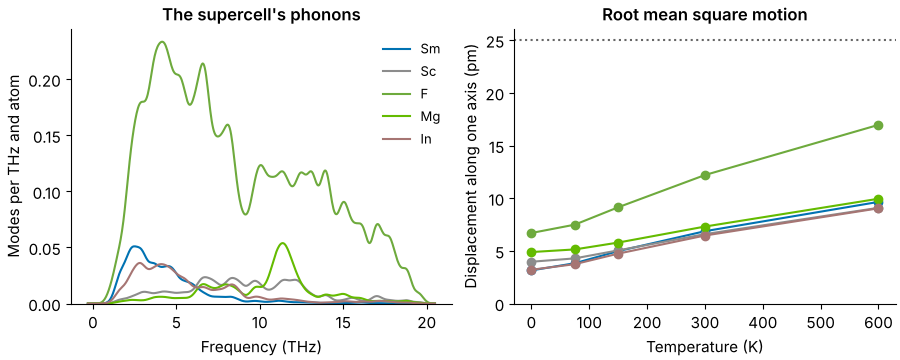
The phonons from which the supercell of 135 atoms is displaced, divided among the elements by their shares of each mode's kinetic energy (left), and each element's harmonic motion (right). Temperatures at which any element passes the dotted line aren't used.

Harmonic motion is taken as a guide only up to 25 pm, and the supercells are displaced as at 0, 300 and 600 K.

### The main supercell, of 135 atoms

At rest its 1026 electrons fill 513 bands. VASP's settings, its cycles and its levels round the gap were:

```
ENCUT = 500
EDIFF = 4.0499999999999995e-05
NBANDS = 635
ISMEAR = 0
SIGMA = 0.02
METAGGA = R2SCAN
LUSE_VDW = True
BPARAM = 11.95
CPARAM = 0.0093
ISYM = -1
```

```
       N       E                     dE             d eps       ncg     rms          rms(c)
DAV:   1    -0.142076048591E+04   -0.14208E+04   -0.22240E+01  7320   0.200E+01    0.549E+00
DAV:   2    -0.142036625643E+04    0.39423E+00   -0.23379E+00  7470   0.106E+01    0.265E+00
DAV:   3    -0.142034755363E+04    0.18703E-01   -0.57559E-01  7740   0.340E+00    0.199E+00
DAV:   4    -0.142035707038E+04   -0.95168E-02   -0.92027E-02  7695   0.226E+00    0.201E+00
DAV:   5    -0.142036163167E+04   -0.45613E-02   -0.21455E-02  7740   0.835E-01    0.148E+00
DAV:   6    -0.142035482263E+04    0.68090E-02   -0.29450E-02  7650   0.120E+00    0.790E-01
DAV:   7    -0.142035373824E+04    0.10844E-02   -0.76653E-03  7725   0.502E-01    0.311E-01
DAV:   8    -0.142035358002E+04    0.15822E-03   -0.14221E-03  7050   0.230E-01    0.246E-01
DAV:   9    -0.142035355038E+04    0.29640E-04   -0.21456E-04  4590   0.116E-01    0.256E-01
DAV:  10    -0.142035354136E+04    0.90170E-05   -0.37017E-05  3150   0.621E-02    0.251E-01
DAV:  11    -0.142035352107E+04    0.20291E-04   -0.26885E-05  3150   0.646E-02    0.256E-01
DAV:  12    -0.142035599653E+04   -0.24755E-02   -0.12882E-02  7065   0.447E-01    0.394E-01
DAV:  13    -0.142035653026E+04   -0.53372E-03   -0.13755E-03  6945   0.225E-01    0.345E-01
DAV:  14    -0.142035549098E+04    0.10393E-02   -0.50771E-04  5925   0.107E-01    0.271E-01
DAV:  15    -0.142035435734E+04    0.11336E-02   -0.17212E-03  6570   0.180E-01    0.122E-01
DAV:  16    -0.142035393811E+04    0.41923E-03   -0.50955E-04  6375   0.152E-01    0.101E-01
DAV:  17    -0.142035377953E+04    0.15858E-03   -0.32241E-05  3135   0.634E-02    0.833E-02
DAV:  18    -0.142035365083E+04    0.12869E-03   -0.12653E-04  3690   0.678E-02    0.613E-02
DAV:  19    -0.142035349242E+04    0.15842E-03   -0.15997E-04  3960   0.839E-02    0.347E-02
DAV:  20    -0.142035343419E+04    0.58223E-04   -0.30033E-04  3495   0.717E-02    0.316E-02
DAV:  21    -0.142035333766E+04    0.96536E-04   -0.32474E-05  2835   0.604E-02    0.282E-02
DAV:  22    -0.142035333851E+04   -0.84903E-06   -0.21894E-05  2700   0.405E-02
   1 F= -.14203533E+04 E0= -.14203533E+04  d E =-.424978E-13
```

```
 k-point     2 :      -0.5000    0.0000   -0.5000
  band No.  band energies     occupation
    508      -1.5732      2.00000
    509      -1.5731      2.00000
    510      -1.5729      2.00000
    511      -1.4873      2.00000
    512      -1.4872      2.00000
    513      -1.4652      2.00000
    514       5.1237      0.00000
    515       5.1238      0.00000
    516       5.5847      0.00000
    517       5.5850      0.00000
    518       5.6040      0.00000
    519       5.6042      0.00000
 k-point     3 :       0.0000    0.0000    0.0000
  band No.  band energies     occupation
    508      -1.5738      2.00000
    509      -1.5645      2.00000
    510      -1.5406      2.00000
    511      -1.4856      2.00000
    512      -1.4854      2.00000
    513      -1.4821      2.00000
    514       4.5908      0.00000
    515       5.4501      0.00000
    516       5.5502      0.00000
    517       5.5627      0.00000
    518       5.5629      0.00000
    519       5.5973      0.00000
```
The first 12 valence levels, from the gap outwards: −1.4652 −1.4872 −1.4873 −1.5729 −1.5731 −1.5732 −1.5865 −1.5867 −1.6259 −1.6260 −1.6342 −1.6440

In the supercell's zone the valence edge lies at (−0.5, 0, −0.5), and the conduction edge at Γ. The gap at rest is 4.5908 − (−1.4652) = 6.0560 eV, the energy is −1420.3533 eV, and the root mean square force 0.012 eV/Å.

Vibrations mix levels that are closer than a phonon's energy, which here reaches 81 meV. So each edge is followed as the mean of a group of levels, cut off at the widest spacing that starts within 81 meV of the edge and ends beyond 35 meV. That is the mean of 3 levels within 0.022 eV for the valence edge, at −1.4799 eV, and one level for the conduction edge, at 4.5908 eV. Their separation at rest is 6.0707 eV, and its change is taken as the gap's shift.

Of this supercell's 19 runs that are shown, 2 met the energy's test with the density's residual, rms(c), still above 0.01, and were started once more from the orbitals reached. A second start is kept if it converges to an energy no more than 1 meV above the first's, as 2 did. Its results are then the ones shown, with both starts' cycles counted.

#### Main supercell at 0 K

Pattern 1, forward: 13 cycles, last rms(c) 0.0049, energy −1416.7292 eV, root mean square force 0.532 eV/Å.

```
 k-point     2 :      -0.5000    0.0000   -0.5000
  band No.  band energies     occupation
    508      -1.4519      2.00000
    509      -1.4213      2.00000
    510      -1.3635      2.00000
    511      -1.1039      2.00000
    512      -1.0841      2.00000
    513      -1.0344      2.00000
    514       4.9558      0.00000
    515       5.1214      0.00000
    516       5.4597      0.00000
    517       5.4937      0.00000
    518       5.5692      0.00000
    519       5.5883      0.00000
 k-point     3 :       0.0000    0.0000    0.0000
  band No.  band energies     occupation
    508      -1.4562      2.00000
    509      -1.4128      2.00000
    510      -1.3654      2.00000
    511      -1.0949      2.00000
    512      -1.0898      2.00000
    513      -1.0381      2.00000
    514       4.5336      0.00000
    515       5.3125      0.00000
    516       5.4201      0.00000
    517       5.4636      0.00000
    518       5.4884      0.00000
    519       5.5850      0.00000
```
The first 12 valence levels, from the gap outwards: −1.0344 −1.0841 −1.1039 −1.3635 −1.4213 −1.4519 −1.4894 −1.5013 −1.5224 −1.5373 −1.5499 −1.5697

Pattern 1, reversed: 14 cycles, last rms(c) 0.0048, energy −1416.7575 eV, root mean square force 0.516 eV/Å.

```
 k-point     2 :      -0.5000    0.0000   -0.5000
  band No.  band energies     occupation
    508      -1.3571      2.00000
    509      -1.3455      2.00000
    510      -1.3297      2.00000
    511      -1.3093      2.00000
    512      -1.3082      2.00000
    513      -1.2661      2.00000
    514       4.8929      0.00000
    515       5.0263      0.00000
    516       5.2268      0.00000
    517       5.3460      0.00000
    518       5.4052      0.00000
    519       5.4335      0.00000
 k-point     3 :       0.0000    0.0000    0.0000
  band No.  band energies     occupation
    508      -1.3496      2.00000
    509      -1.3467      2.00000
    510      -1.3417      2.00000
    511      -1.3166      2.00000
    512      -1.2972      2.00000
    513      -1.2588      2.00000
    514       4.4617      0.00000
    515       5.1382      0.00000
    516       5.2618      0.00000
    517       5.3495      0.00000
    518       5.4006      0.00000
    519       5.4298      0.00000
```
The first 12 valence levels, from the gap outwards: −1.2661 −1.3082 −1.3093 −1.3297 −1.3455 −1.3571 −1.3859 −1.3988 −1.4221 −1.4565 −1.4817 −1.4989

Pattern 2, forward: 12 cycles, last rms(c) 0.0030, energy −1416.7780 eV, root mean square force 0.496 eV/Å.

```
 k-point     2 :      -0.5000    0.0000   -0.5000
  band No.  band energies     occupation
    508      -1.4205      2.00000
    509      -1.3978      2.00000
    510      -1.3753      2.00000
    511      -1.3429      2.00000
    512      -1.2936      2.00000
    513      -1.2524      2.00000
    514       4.7823      0.00000
    515       5.0896      0.00000
    516       5.1380      0.00000
    517       5.2360      0.00000
    518       5.3066      0.00000
    519       5.3805      0.00000
 k-point     3 :       0.0000    0.0000    0.0000
  band No.  band energies     occupation
    508      -1.4250      2.00000
    509      -1.3985      2.00000
    510      -1.3763      2.00000
    511      -1.3193      2.00000
    512      -1.2632      2.00000
    513      -1.2466      2.00000
    514       4.4101      0.00000
    515       5.1375      0.00000
    516       5.2115      0.00000
    517       5.2387      0.00000
    518       5.2977      0.00000
    519       5.3565      0.00000
```
The first 12 valence levels, from the gap outwards: −1.2524 −1.2936 −1.3429 −1.3753 −1.3978 −1.4205 −1.4537 −1.4601 −1.4734 −1.4916 −1.5278 −1.5505

Pattern 2, reversed: 12 cycles, last rms(c) 0.0028, energy −1416.6744 eV, root mean square force 0.540 eV/Å.

```
 k-point     2 :      -0.5000    0.0000   -0.5000
  band No.  band energies     occupation
    508      -1.4203      2.00000
    509      -1.4047      2.00000
    510      -1.3672      2.00000
    511      -1.3563      2.00000
    512      -1.2991      2.00000
    513      -1.2287      2.00000
    514       5.0144      0.00000
    515       5.1753      0.00000
    516       5.2272      0.00000
    517       5.2507      0.00000
    518       5.4137      0.00000
    519       5.4407      0.00000
 k-point     3 :       0.0000    0.0000    0.0000
  band No.  band energies     occupation
    508      -1.4267      2.00000
    509      -1.3958      2.00000
    510      -1.3734      2.00000
    511      -1.3587      2.00000
    512      -1.2964      2.00000
    513      -1.2307      2.00000
    514       4.6042      0.00000
    515       5.1723      0.00000
    516       5.2408      0.00000
    517       5.3481      0.00000
    518       5.4169      0.00000
    519       5.4667      0.00000
```
The first 12 valence levels, from the gap outwards: −1.2287 −1.2991 −1.3563 −1.3672 −1.4047 −1.4203 −1.4452 −1.4615 −1.4771 −1.4837 −1.5098 −1.5156

Pattern 3, forward: 12 cycles, last rms(c) 0.0040, energy −1416.6519 eV, root mean square force 0.538 eV/Å.

```
 k-point     2 :      -0.5000    0.0000   -0.5000
  band No.  band energies     occupation
    508      -1.4694      2.00000
    509      -1.4384      2.00000
    510      -1.3621      2.00000
    511      -1.3077      2.00000
    512      -1.2156      2.00000
    513      -1.1898      2.00000
    514       4.8583      0.00000
    515       5.0855      0.00000
    516       5.3153      0.00000
    517       5.3808      0.00000
    518       5.5287      0.00000
    519       5.5693      0.00000
 k-point     3 :       0.0000    0.0000    0.0000
  band No.  band energies     occupation
    508      -1.4800      2.00000
    509      -1.4522      2.00000
    510      -1.3476      2.00000
    511      -1.3114      2.00000
    512      -1.2165      2.00000
    513      -1.1956      2.00000
    514       4.4568      0.00000
    515       5.2709      0.00000
    516       5.3156      0.00000
    517       5.3627      0.00000
    518       5.3818      0.00000
    519       5.5509      0.00000
```
The first 12 valence levels, from the gap outwards: −1.1898 −1.2156 −1.3077 −1.3621 −1.4384 −1.4694 −1.5220 −1.5359 −1.5427 −1.5645 −1.5725 −1.5771

Pattern 3, reversed: 27 cycles, last rms(c) 0.0002, energy −1416.6907 eV, root mean square force 0.534 eV/Å.

```
 k-point     2 :      -0.5000    0.0000   -0.5000
  band No.  band energies     occupation
    508      -1.3855      2.00000
    509      -1.3680      2.00000
    510      -1.3517      2.00000
    511      -1.2959      2.00000
    512      -1.2528      2.00000
    513      -1.1783      2.00000
    514       5.0133      0.00000
    515       5.2080      0.00000
    516       5.2624      0.00000
    517       5.2910      0.00000
    518       5.3293      0.00000
    519       5.3455      0.00000
 k-point     3 :       0.0000    0.0000    0.0000
  band No.  band energies     occupation
    508      -1.3782      2.00000
    509      -1.3722      2.00000
    510      -1.3198      2.00000
    511      -1.3084      2.00000
    512      -1.2470      2.00000
    513      -1.1794      2.00000
    514       4.5879      0.00000
    515       5.2590      0.00000
    516       5.2856      0.00000
    517       5.3304      0.00000
    518       5.3403      0.00000
    519       5.3893      0.00000
```
The first 12 valence levels, from the gap outwards: −1.1783 −1.2528 −1.2959 −1.3517 −1.3680 −1.3855 −1.4224 −1.4516 −1.4762 −1.5041 −1.5179 −1.5376

| Pattern | Separation, forward (eV) | Reversed (eV) | Their mean (eV) | Less that at rest (meV) | Valence edge's shift (meV) | Conduction edge's shift (meV) |
| --- | --- | --- | --- | --- | --- | --- |
| 1 | 5.6077 | 5.7562 | 5.6820 | −388.7 | +295.6 | −93.1 |
| 2 | 5.7064 | 5.8989 | 5.8026 | −268.0 | +184.4 | −83.7 |
| 3 | 5.6945 | 5.8302 | 5.7624 | −308.3 | +239.9 | −68.4 |

The mean shift of the gap is −321.7 meV, with a standard error of 35.5 meV over the 3 patterns.

#### Main supercell at 300 K

Pattern 1, forward: 15 cycles, last rms(c) 0.0017, energy −1413.3190 eV, root mean square force 0.657 eV/Å.

```
 k-point     2 :      -0.5000    0.0000   -0.5000
  band No.  band energies     occupation
    508      -1.2822      2.00000
    509      -1.2220      2.00000
    510      -0.9304      2.00000
    511      -0.8858      2.00000
    512      -0.7952      2.00000
    513      -0.7594      2.00000
    514       4.7703      0.00000
    515       5.0224      0.00000
    516       5.4210      0.00000
    517       5.4523      0.00000
    518       5.4810      0.00000
    519       5.5095      0.00000
 k-point     3 :       0.0000    0.0000    0.0000
  band No.  band energies     occupation
    508      -1.2771      2.00000
    509      -1.2221      2.00000
    510      -0.9340      2.00000
    511      -0.8778      2.00000
    512      -0.7999      2.00000
    513      -0.7470      2.00000
    514       4.4083      0.00000
    515       5.1389      0.00000
    516       5.3111      0.00000
    517       5.4270      0.00000
    518       5.4509      0.00000
    519       5.5147      0.00000
```
The first 12 valence levels, from the gap outwards: −0.7594 −0.7952 −0.8858 −0.9304 −1.2220 −1.2822 −1.3125 −1.3560 −1.3801 −1.4018 −1.4165 −1.4250

Pattern 1, reversed: 14 cycles, last rms(c) 0.0037, energy −1413.7764 eV, root mean square force 0.618 eV/Å.

```
 k-point     2 :      -0.5000    0.0000   -0.5000
  band No.  band energies     occupation
    508      -1.2553      2.00000
    509      -1.2209      2.00000
    510      -1.2027      2.00000
    511      -1.1796      2.00000
    512      -1.1473      2.00000
    513      -1.0105      2.00000
    514       4.8274      0.00000
    515       4.9953      0.00000
    516       5.0636      0.00000
    517       5.2338      0.00000
    518       5.3171      0.00000
    519       5.4120      0.00000
 k-point     3 :       0.0000    0.0000    0.0000
  band No.  band energies     occupation
    508      -1.2548      2.00000
    509      -1.2123      2.00000
    510      -1.1787      2.00000
    511      -1.1526      2.00000
    512      -1.1425      2.00000
    513      -1.0122      2.00000
    514       4.4193      0.00000
    515       4.9779      0.00000
    516       5.2096      0.00000
    517       5.2384      0.00000
    518       5.3220      0.00000
    519       5.3915      0.00000
```
The first 12 valence levels, from the gap outwards: −1.0105 −1.1473 −1.1796 −1.2027 −1.2209 −1.2553 −1.2830 −1.3195 −1.3697 −1.3823 −1.4007 −1.4249

Pattern 2, forward: 12 cycles, last rms(c) 0.0007, energy −1413.6545 eV, root mean square force 0.628 eV/Å.

```
 k-point     2 :      -0.5000    0.0000   -0.5000
  band No.  band energies     occupation
    508      -1.2898      2.00000
    509      -1.2597      2.00000
    510      -1.2488      2.00000
    511      -1.2129      2.00000
    512      -1.1108      2.00000
    513      -1.0794      2.00000
    514       4.6816      0.00000
    515       5.0650      0.00000
    516       5.0864      0.00000
    517       5.1915      0.00000
    518       5.2173      0.00000
    519       5.2882      0.00000
 k-point     3 :       0.0000    0.0000    0.0000
  band No.  band energies     occupation
    508      -1.2836      2.00000
    509      -1.2476      2.00000
    510      -1.2381      2.00000
    511      -1.2098      2.00000
    512      -1.0939      2.00000
    513      -1.0694      2.00000
    514       4.3449      0.00000
    515       5.0796      0.00000
    516       5.1279      0.00000
    517       5.1922      0.00000
    518       5.2073      0.00000
    519       5.3028      0.00000
```
The first 12 valence levels, from the gap outwards: −1.0794 −1.1108 −1.2129 −1.2488 −1.2597 −1.2898 −1.3343 −1.3625 −1.3693 −1.3785 −1.3973 −1.4163

Pattern 2, reversed: 14 cycles, last rms(c) 0.0052, energy −1413.6863 eV, root mean square force 0.647 eV/Å.

```
 k-point     2 :      -0.5000    0.0000   -0.5000
  band No.  band energies     occupation
    508      -1.2945      2.00000
    509      -1.2836      2.00000
    510      -1.2438      2.00000
    511      -1.2125      2.00000
    512      -1.1782      2.00000
    513      -1.0824      2.00000
    514       4.9165      0.00000
    515       5.0798      0.00000
    516       5.1276      0.00000
    517       5.1629      0.00000
    518       5.3010      0.00000
    519       5.3970      0.00000
 k-point     3 :       0.0000    0.0000    0.0000
  band No.  band energies     occupation
    508      -1.3097      2.00000
    509      -1.2734      2.00000
    510      -1.2321      2.00000
    511      -1.2122      2.00000
    512      -1.1779      2.00000
    513      -1.0826      2.00000
    514       4.5322      0.00000
    515       5.0662      0.00000
    516       5.1271      0.00000
    517       5.2402      0.00000
    518       5.3659      0.00000
    519       5.3954      0.00000
```
The first 12 valence levels, from the gap outwards: −1.0824 −1.1782 −1.2125 −1.2438 −1.2836 −1.2945 −1.3087 −1.3420 −1.3754 −1.3836 −1.4144 −1.4356

Pattern 3, forward: 13 cycles, last rms(c) 0.0075, energy −1413.6602 eV, root mean square force 0.644 eV/Å.

```
 k-point     2 :      -0.5000    0.0000   -0.5000
  band No.  band energies     occupation
    508      -1.3868      2.00000
    509      -1.3795      2.00000
    510      -1.2998      2.00000
    511      -1.2177      2.00000
    512      -1.1534      2.00000
    513      -1.0866      2.00000
    514       4.7753      0.00000
    515       4.9671      0.00000
    516       5.2628      0.00000
    517       5.3525      0.00000
    518       5.4292      0.00000
    519       5.4945      0.00000
 k-point     3 :       0.0000    0.0000    0.0000
  band No.  band energies     occupation
    508      -1.4170      2.00000
    509      -1.3731      2.00000
    510      -1.2970      2.00000
    511      -1.2199      2.00000
    512      -1.1535      2.00000
    513      -1.0868      2.00000
    514       4.3801      0.00000
    515       5.1400      0.00000
    516       5.2600      0.00000
    517       5.2668      0.00000
    518       5.3553      0.00000
    519       5.5080      0.00000
```
The first 12 valence levels, from the gap outwards: −1.0866 −1.1534 −1.2177 −1.2998 −1.3795 −1.3868 −1.4208 −1.4732 −1.4956 −1.5020 −1.5115 −1.5165

Pattern 3, reversed: 14 cycles, last rms(c) 0.0033, energy −1413.6884 eV, root mean square force 0.638 eV/Å.

```
 k-point     2 :      -0.5000    0.0000   -0.5000
  band No.  band energies     occupation
    508      -1.2593      2.00000
    509      -1.2446      2.00000
    510      -1.2264      2.00000
    511      -1.1460      2.00000
    512      -1.1204      2.00000
    513      -0.9904      2.00000
    514       4.9046      0.00000
    515       5.1178      0.00000
    516       5.2120      0.00000
    517       5.2564      0.00000
    518       5.2645      0.00000
    519       5.2768      0.00000
 k-point     3 :       0.0000    0.0000    0.0000
  band No.  band energies     occupation
    508      -1.2576      2.00000
    509      -1.2357      2.00000
    510      -1.2272      2.00000
    511      -1.1305      2.00000
    512      -1.1178      2.00000
    513      -0.9893      2.00000
    514       4.4991      0.00000
    515       5.2059      0.00000
    516       5.2365      0.00000
    517       5.2573      0.00000
    518       5.2686      0.00000
    519       5.2758      0.00000
```
The first 12 valence levels, from the gap outwards: −0.9904 −1.1204 −1.1460 −1.2264 −1.2446 −1.2593 −1.2814 −1.2846 −1.3176 −1.3390 −1.3650 −1.3823

| Pattern | Separation, forward (eV) | Reversed (eV) | Their mean (eV) | Less that at rest (meV) | Valence edge's shift (meV) | Conduction edge's shift (meV) |
| --- | --- | --- | --- | --- | --- | --- |
| 1 | 5.2218 | 5.5318 | 5.3768 | −693.9 | +516.9 | −177.0 |
| 2 | 5.4793 | 5.6899 | 5.5846 | −486.1 | +333.9 | −152.3 |
| 3 | 5.5327 | 5.5847 | 5.5587 | −512.0 | +360.8 | −151.2 |

The mean shift of the gap is −564.0 meV, with a standard error of 65.4 meV over the 3 patterns.

#### Main supercell at 600 K

Pattern 1, forward: 12 cycles, last rms(c) 0.0027, energy −1406.5763 eV, root mean square force 0.993 eV/Å.

```
 k-point     2 :      -0.5000    0.0000   -0.5000
  band No.  band energies     occupation
    508      -0.9655      2.00000
    509      -0.9527      2.00000
    510      -0.6690      2.00000
    511      -0.5359      2.00000
    512      -0.3607      2.00000
    513       0.6555      2.00000
    514       4.5663      0.00000
    515       4.9280      0.00000
    516       5.3153      0.00000
    517       5.3521      0.00000
    518       5.3798      0.00000
    519       5.4107      0.00000
 k-point     3 :       0.0000    0.0000    0.0000
  band No.  band energies     occupation
    508      -0.9799      2.00000
    509      -0.9556      2.00000
    510      -0.6711      2.00000
    511      -0.5266      2.00000
    512      -0.3638      2.00000
    513       0.6646      2.00000
    514       4.2702      0.00000
    515       4.9582      0.00000
    516       5.1722      0.00000
    517       5.3570      0.00000
    518       5.3854      0.00000
    519       5.4023      0.00000
```
The first 12 valence levels, from the gap outwards: 0.6555 −0.3607 −0.5359 −0.6690 −0.9527 −0.9655 −1.0595 −1.0781 −1.1500 −1.1987 −1.2084 −1.2131

Pattern 1, reversed: 14 cycles, last rms(c) 0.0078, energy −1408.3606 eV, root mean square force 0.824 eV/Å.

```
 k-point     2 :      -0.5000    0.0000   -0.5000
  band No.  band energies     occupation
    508      -1.0499      2.00000
    509      -1.0212      2.00000
    510      -0.9815      2.00000
    511      -0.9219      2.00000
    512      -0.8632      2.00000
    513      -0.5724      2.00000
    514       4.6816      0.00000
    515       4.7906      0.00000
    516       4.9433      0.00000
    517       5.0750      0.00000
    518       5.1160      0.00000
    519       5.1982      0.00000
 k-point     3 :       0.0000    0.0000    0.0000
  band No.  band energies     occupation
    508      -1.0442      2.00000
    509      -0.9817      2.00000
    510      -0.9556      2.00000
    511      -0.9300      2.00000
    512      -0.8656      2.00000
    513      -0.5715      2.00000
    514       4.3130      0.00000
    515       4.7429      0.00000
    516       5.0693      0.00000
    517       5.0872      0.00000
    518       5.1279      0.00000
    519       5.2139      0.00000
```
The first 12 valence levels, from the gap outwards: −0.5724 −0.8632 −0.9219 −0.9815 −1.0212 −1.0499 −1.0993 −1.1573 −1.1690 −1.2057 −1.2430 −1.2544

Pattern 2, forward: 12 cycles, last rms(c) 0.0014, energy −1407.7775 eV, root mean square force 0.925 eV/Å.

```
 k-point     2 :      -0.5000    0.0000   -0.5000
  band No.  band energies     occupation
    508      -1.0586      2.00000
    509      -1.0257      2.00000
    510      -0.9885      2.00000
    511      -0.9459      2.00000
    512      -0.8206      2.00000
    513      -0.8035      2.00000
    514       4.5112      0.00000
    515       4.9309      0.00000
    516       4.9836      0.00000
    517       5.0423      0.00000
    518       5.0719      0.00000
    519       5.0975      0.00000
 k-point     3 :       0.0000    0.0000    0.0000
  band No.  band energies     occupation
    508      -1.0494      2.00000
    509      -1.0094      2.00000
    510      -0.9880      2.00000
    511      -0.9492      2.00000
    512      -0.8212      2.00000
    513      -0.7852      2.00000
    514       4.2211      0.00000
    515       4.9281      0.00000
    516       4.9793      0.00000
    517       5.0231      0.00000
    518       5.0789      0.00000
    519       5.1166      0.00000
```
The first 12 valence levels, from the gap outwards: −0.8035 −0.8206 −0.9459 −0.9885 −1.0257 −1.0586 −1.1033 −1.1517 −1.1851 −1.1986 −1.2135 −1.2424

Pattern 2, reversed: 12 cycles, last rms(c) 0.0017, energy −1408.1382 eV, root mean square force 0.875 eV/Å.

```
 k-point     2 :      -0.5000    0.0000   -0.5000
  band No.  band energies     occupation
    508      -1.0315      2.00000
    509      -1.0272      2.00000
    510      -0.9507      2.00000
    511      -0.9463      2.00000
    512      -0.9250      2.00000
    513      -0.8200      2.00000
    514       4.7945      0.00000
    515       4.8178      0.00000
    516       4.9860      0.00000
    517       5.0489      0.00000
    518       5.1397      0.00000
    519       5.3641      0.00000
 k-point     3 :       0.0000    0.0000    0.0000
  band No.  band energies     occupation
    508      -1.0418      2.00000
    509      -1.0129      2.00000
    510      -0.9538      2.00000
    511      -0.9463      2.00000
    512      -0.9235      2.00000
    513      -0.8148      2.00000
    514       4.4349      0.00000
    515       4.8157      0.00000
    516       4.9859      0.00000
    517       5.0864      0.00000
    518       5.2198      0.00000
    519       5.3622      0.00000
```
The first 12 valence levels, from the gap outwards: −0.8200 −0.9250 −0.9463 −0.9507 −1.0272 −1.0315 −1.0897 −1.1076 −1.1791 −1.2236 −1.2490 −1.2625

Pattern 3, forward: 25 cycles, last rms(c) 0.0003, energy −1408.1520 eV, root mean square force 0.875 eV/Å.

```
 k-point     2 :      -0.5000    0.0000   -0.5000
  band No.  band energies     occupation
    508      -1.2513      2.00000
    509      -1.2253      2.00000
    510      -1.1599      2.00000
    511      -1.0149      2.00000
    512      -0.9726      2.00000
    513      -0.8769      2.00000
    514       4.5849      0.00000
    515       4.7924      0.00000
    516       5.1296      0.00000
    517       5.2467      0.00000
    518       5.2718      0.00000
    519       5.3543      0.00000
 k-point     3 :       0.0000    0.0000    0.0000
  band No.  band energies     occupation
    508      -1.2495      2.00000
    509      -1.2400      2.00000
    510      -1.1606      2.00000
    511      -1.0142      2.00000
    512      -0.9744      2.00000
    513      -0.8737      2.00000
    514       4.2351      0.00000
    515       4.9110      0.00000
    516       5.1030      0.00000
    517       5.1330      0.00000
    518       5.2688      0.00000
    519       5.4052      0.00000
```
The first 12 valence levels, from the gap outwards: −0.8769 −0.9726 −1.0149 −1.1599 −1.2253 −1.2513 −1.2756 −1.3182 −1.3234 −1.3427 −1.3469 −1.3765

Pattern 3, reversed: 12 cycles, last rms(c) 0.0033, energy −1408.2049 eV, root mean square force 0.855 eV/Å.

```
 k-point     2 :      -0.5000    0.0000   -0.5000
  band No.  band energies     occupation
    508      -1.0259      2.00000
    509      -0.9719      2.00000
    510      -0.9531      2.00000
    511      -0.8689      2.00000
    512      -0.8386      2.00000
    513      -0.6879      2.00000
    514       4.7502      0.00000
    515       5.0228      0.00000
    516       5.0760      0.00000
    517       5.1096      0.00000
    518       5.1301      0.00000
    519       5.2151      0.00000
 k-point     3 :       0.0000    0.0000    0.0000
  band No.  band energies     occupation
    508      -1.0250      2.00000
    509      -0.9768      2.00000
    510      -0.9509      2.00000
    511      -0.8666      2.00000
    512      -0.8236      2.00000
    513      -0.6863      2.00000
    514       4.3865      0.00000
    515       5.0626      0.00000
    516       5.0827      0.00000
    517       5.1093      0.00000
    518       5.1316      0.00000
    519       5.2122      0.00000
```
The first 12 valence levels, from the gap outwards: −0.6879 −0.8386 −0.8689 −0.9531 −0.9719 −1.0259 −1.0557 −1.0984 −1.1344 −1.1373 −1.1683 −1.2045

| Pattern | Separation, forward (eV) | Reversed (eV) | Their mean (eV) | Less that at rest (meV) | Valence edge's shift (meV) | Conduction edge's shift (meV) |
| --- | --- | --- | --- | --- | --- | --- |
| 1 | 4.3506 | 5.0988 | 4.7247 | −1346.0 | +1046.8 | −299.2 |
| 2 | 5.0778 | 5.3320 | 5.2049 | −865.8 | +603.0 | −262.8 |
| 3 | 5.1899 | 5.1850 | 5.1874 | −883.3 | +603.3 | −280.0 |

The mean shift of the gap is −1031.7 meV, with a standard error of 157.2 meV over the 3 patterns.

### The small supercell, of 45 atoms

At rest its 342 electrons fill 171 bands. VASP's settings, its cycles and its levels round the gap were:

```
ENCUT = 500
EDIFF = 1.35e-05
NBANDS = 212
ISMEAR = 0
SIGMA = 0.02
METAGGA = R2SCAN
LUSE_VDW = True
BPARAM = 11.95
CPARAM = 0.0093
ISYM = -1
```

```
       N       E                     dE             d eps       ncg     rms          rms(c)
DAV:   1    -0.473426663576E+03   -0.47343E+03   -0.74809E+00  2385   0.193E+01    0.258E+00
DAV:   2    -0.473405475918E+03    0.21188E-01   -0.81131E-01  2385   0.684E+00    0.205E+00
DAV:   3    -0.473401772997E+03    0.37029E-02   -0.13267E-01  2670   0.285E+00    0.154E+00
DAV:   4    -0.473407073413E+03   -0.53004E-02   -0.42507E-02  2520   0.230E+00    0.611E-01
DAV:   5    -0.473402298040E+03    0.47754E-02   -0.98003E-03  2610   0.105E+00    0.299E-01
DAV:   6    -0.473403071186E+03   -0.77315E-03   -0.57618E-03  2610   0.612E-01    0.142E-01
DAV:   7    -0.473403495986E+03   -0.42480E-03   -0.65993E-04  2535   0.173E-01    0.194E-01
DAV:   8    -0.473403497529E+03   -0.15433E-05   -0.45713E-05  1500   0.160E-01    0.198E-01
DAV:   9    -0.473403303166E+03    0.19436E-03   -0.29253E-04  2460   0.269E-01    0.156E-01
DAV:  10    -0.473403257671E+03    0.45495E-04   -0.55883E-05  1590   0.598E-02    0.130E-01
DAV:  11    -0.473403257067E+03    0.60395E-06   -0.53461E-06  1185   0.506E-02    0.117E-01
DAV:  12    -0.473403261848E+03   -0.47812E-05   -0.88051E-06  1125   0.672E-02
   1 F= -.47340326E+03 E0= -.47340326E+03  d E =-.505138E-26
       N       E                     dE             d eps       ncg     rms          rms(c)
DAV:   1    -0.473403274521E+03   -0.47340E+03   -0.23853E-04  2280   0.222E-01    0.281E-02
DAV:   2    -0.473403213626E+03    0.60895E-04   -0.18404E-05  1095   0.892E-02    0.136E-02
DAV:   3    -0.473403234468E+03   -0.20843E-04   -0.67678E-05  1740   0.697E-02    0.118E-02
DAV:   4    -0.473403252499E+03   -0.18031E-04   -0.75780E-06  1080   0.452E-02    0.655E-03
DAV:   5    -0.473403247711E+03    0.47879E-05   -0.39610E-06  1035   0.525E-02    0.322E-03
DAV:   6    -0.473403246749E+03    0.96179E-06   -0.38059E-06  1005   0.270E-02    0.238E-03
DAV:   7    -0.473403247085E+03   -0.33522E-06   -0.26677E-06   945   0.270E-02    0.150E-03
DAV:   8    -0.473403248769E+03   -0.16840E-05   -0.22314E-06   945   0.221E-02    0.866E-04
DAV:   9    -0.473403249423E+03   -0.65428E-06   -0.19675E-06   945   0.225E-02    0.104E-03
DAV:  10    -0.473403249572E+03   -0.14940E-06   -0.15936E-06   945   0.165E-02    0.748E-04
DAV:  11    -0.473403249529E+03    0.43212E-07   -0.11845E-06   945   0.184E-02    0.881E-04
DAV:  12    -0.473403249766E+03   -0.23675E-06   -0.11004E-06   945   0.128E-02
   1 F= -.47340325E+03 E0= -.47340325E+03  d E =-.412599E-17
```

```
 k-point     2 :      -0.5000    0.0000   -0.5000
  band No.  band energies     occupation
    166      -1.7353      2.00000
    167      -1.7178      2.00000
    168      -1.6453      2.00000
    169      -1.6353      2.00000
    170      -1.5743      2.00000
    171      -1.4655      2.00000
    172       5.6153      0.00000
    173       5.7012      0.00000
    174       5.7958      0.00000
    175       5.8478      0.00000
    176       5.8844      0.00000
    177       5.9195      0.00000
 k-point     3 :       0.0000    0.0000    0.0000
  band No.  band energies     occupation
    166      -1.7188      2.00000
    167      -1.6537      2.00000
    168      -1.6127      2.00000
    169      -1.5652      2.00000
    170      -1.5424      2.00000
    171      -1.4823      2.00000
    172       4.5903      0.00000
    173       5.4497      0.00000
    174       5.5504      0.00000
    175       5.6079      0.00000
    176       5.8529      0.00000
    177       5.9444      0.00000
```

In the supercell's zone the valence edge lies at (−0.5, 0, −0.5), and the conduction edge at Γ. The gap at rest is 4.5903 − (−1.4655) = 6.0558 eV, the energy is −473.4032 eV, and the root mean square force 0.011 eV/Å.

Vibrations mix levels that are closer than a phonon's energy, which here reaches 81 meV. So each edge is followed as the mean of a group of levels, cut off at the widest spacing that starts within 81 meV of the edge and ends beyond 35 meV. That is one level for the valence edge, at −1.4655 eV, and one level for the conduction edge, at 4.5903 eV. Their separation at rest is 6.0558 eV, and its change is taken as the gap's shift.

Of this supercell's 5 runs that are shown, 3 met the energy's test with the density's residual, rms(c), still above 0.01, and were started once more from the orbitals reached. A second start is kept if it converges to an energy no more than 1 meV above the first's, as 3 did. Its results are then the ones shown, with both starts' cycles counted. The run at rest is one of those, so its cycles are in two parts.

#### Small supercell at 300 K

Pattern 1, forward: 25 cycles, last rms(c) 0.0001, energy −471.2521 eV, root mean square force 0.703 eV/Å.

```
 k-point     2 :      -0.5000    0.0000   -0.5000
  band No.  band energies     occupation
    166      -1.3531      2.00000
    167      -1.3076      2.00000
    168      -1.2678      2.00000
    169      -1.1716      2.00000
    170      -1.1256      2.00000
    171      -1.0611      2.00000
    172       5.5287      0.00000
    173       5.6435      0.00000
    174       5.7826      0.00000
    175       5.9645      0.00000
    176       6.1162      0.00000
    177       6.1710      0.00000
 k-point     3 :       0.0000    0.0000    0.0000
  band No.  band energies     occupation
    166      -1.3543      2.00000
    167      -1.2981      2.00000
    168      -1.2105      2.00000
    169      -1.1647      2.00000
    170      -1.1003      2.00000
    171      -1.0659      2.00000
    172       4.5794      0.00000
    173       5.3032      0.00000
    174       5.7683      0.00000
    175       5.8302      0.00000
    176       6.1559      0.00000
    177       6.1811      0.00000
```

Pattern 1, reversed: 12 cycles, last rms(c) 0.0004, energy −471.5092 eV, root mean square force 0.544 eV/Å.

```
 k-point     2 :      -0.5000    0.0000   -0.5000
  band No.  band energies     occupation
    166      -1.4478      2.00000
    167      -1.4436      2.00000
    168      -1.3288      2.00000
    169      -1.1858      2.00000
    170      -1.0929      2.00000
    171      -0.9611      2.00000
    172       5.2707      0.00000
    173       5.3898      0.00000
    174       5.4496      0.00000
    175       5.4800      0.00000
    176       5.6148      0.00000
    177       5.6422      0.00000
 k-point     3 :       0.0000    0.0000    0.0000
  band No.  band energies     occupation
    166      -1.4494      2.00000
    167      -1.4057      2.00000
    168      -1.3066      2.00000
    169      -1.2170      2.00000
    170      -1.0675      2.00000
    171      -0.9018      2.00000
    172       4.2460      0.00000
    173       5.2811      0.00000
    174       5.3405      0.00000
    175       5.4161      0.00000
    176       5.4562      0.00000
    177       5.5597      0.00000
```

Pattern 2, forward: 24 cycles, last rms(c) 0.0001, energy −471.3323 eV, root mean square force 0.564 eV/Å.

```
 k-point     2 :      -0.5000    0.0000   -0.5000
  band No.  band energies     occupation
    166      -1.4556      2.00000
    167      -1.4092      2.00000
    168      -1.3619      2.00000
    169      -1.2510      2.00000
    170      -1.2183      2.00000
    171      -1.1740      2.00000
    172       5.2958      0.00000
    173       5.5031      0.00000
    174       5.5963      0.00000
    175       5.6386      0.00000
    176       5.7556      0.00000
    177       5.8277      0.00000
 k-point     3 :       0.0000    0.0000    0.0000
  band No.  band energies     occupation
    166      -1.4371      2.00000
    167      -1.4214      2.00000
    168      -1.3358      2.00000
    169      -1.2505      2.00000
    170      -1.1671      2.00000
    171      -1.1546      2.00000
    172       4.2718      0.00000
    173       5.4603      0.00000
    174       5.5605      0.00000
    175       5.6138      0.00000
    176       5.6212      0.00000
    177       5.8029      0.00000
```

Pattern 2, reversed: 12 cycles, last rms(c) 0.0025, energy −471.0962 eV, root mean square force 0.637 eV/Å.

```
 k-point     2 :      -0.5000    0.0000   -0.5000
  band No.  band energies     occupation
    166      -1.4915      2.00000
    167      -1.3892      2.00000
    168      -1.2268      2.00000
    169      -1.1777      2.00000
    170      -1.1631      2.00000
    171      -0.9405      2.00000
    172       5.2733      0.00000
    173       5.5112      0.00000
    174       5.5486      0.00000
    175       5.8350      0.00000
    176       5.9113      0.00000
    177       6.0002      0.00000
 k-point     3 :       0.0000    0.0000    0.0000
  band No.  band energies     occupation
    166      -1.4884      2.00000
    167      -1.4437      2.00000
    168      -1.2268      2.00000
    169      -1.1565      2.00000
    170      -1.1535      2.00000
    171      -0.9255      2.00000
    172       4.6650      0.00000
    173       5.1555      0.00000
    174       5.4278      0.00000
    175       5.4974      0.00000
    176       5.8591      0.00000
    177       6.0349      0.00000
```

| Pattern | Separation, forward (eV) | Reversed (eV) | Their mean (eV) | Less that at rest (meV) | Valence edge's shift (meV) | Conduction edge's shift (meV) |
| --- | --- | --- | --- | --- | --- | --- |
| 1 | 5.6405 | 5.2071 | 5.4238 | −632.0 | +454.4 | −177.6 |
| 2 | 5.4458 | 5.6055 | 5.5257 | −530.1 | +408.2 | −121.9 |

The mean shift of the gap is −581.1 meV, with a standard error of 50.9 meV over the 2 patterns.

### Wider groups of levels

Displacements also make the edge's levels repel those a little further out. That narrows the gap in the real crystal too, but a supercell holds only a few of those levels, and one that happens to lie close can push far too hard. In a flat band the outermost level is also just that of the site which the displacements favour most. The mean of a wider group, cut off at the widest spacing between 0.15 and 0.35 eV from the edge, has none of these effects among its own levels, real or not, though it keeps those with deeper ones, and may take in other bands that move differently. Its difference from the edge's own shift is counted as an error. In the main supercell the wide groups have 12 and 1 of the valence and conduction levels, whose means lie 6.1626 eV apart at rest. In the small supercell the wide groups have 4 and 1 of the valence and conduction levels, whose means lie 6.1704 eV apart at rest.

| Supercell | T (K) | Pattern | Separation, forward (eV) | Reversed (eV) | Their mean less that at rest (meV) |
| --- | --- | --- | --- | --- | --- |
| Main | 0 | 1 | 5.9194 | 5.8417 | −282.1 |
| Main | 0 | 2 | 5.8301 | 6.0183 | −238.5 |
| Main | 0 | 3 | 5.8983 | 5.9831 | −222.0 |
| Main | 300 | 1 | 5.5889 | 5.6857 | −525.4 |
| Main | 300 | 2 | 5.6332 | 5.8284 | −431.8 |
| Main | 300 | 3 | 5.7504 | 5.7455 | −414.7 |
| Main | 600 | 1 | 5.0815 | 5.3579 | −942.9 |
| Main | 600 | 2 | 5.2825 | 5.5026 | −770.1 |
| Main | 600 | 3 | 5.4421 | 5.3986 | −742.3 |
| Small | 300 | 1 | 5.7359 | 5.3882 | −608.4 |
| Small | 300 | 2 | 5.5231 | 5.7920 | −512.8 |

### The amplitudes against DFT's forces

The displaced supercells also test the amplitudes. DFT's forces F do the work W = −F·u against the displacements u, which for harmonic motion is twice the energy E above rest. So 2E − W/2 is the quadratic part of DFT's energy, which should equal the potential's harmonic energy, and W/2 − E is the quartic part.

| T (K) | Pattern | Potential's harmonic energy (eV) | E, mean of the pair (eV) | W, mean of the pair (eV) | Quadratic part (eV) | Quartic part (eV) |
| --- | --- | --- | --- | --- | --- | --- |
| 0 | 1 | 3.409 | 3.610 | 7.293 | 3.573 | 0.037 |
| 0 | 2 | 3.409 | 3.627 | 7.315 | 3.597 | 0.031 |
| 0 | 3 | 3.409 | 3.682 | 7.461 | 3.633 | 0.049 |
| 300 | 1 | 6.103 | 6.806 | 14.195 | 6.514 | 0.292 |
| 300 | 2 | 6.103 | 6.683 | 13.918 | 6.407 | 0.276 |
| 300 | 3 | 6.103 | 6.679 | 13.649 | 6.534 | 0.145 |
| 600 | 1 | 10.869 | 12.885 | 29.073 | 11.233 | 1.652 |
| 600 | 2 | 10.869 | 12.395 | 26.630 | 11.476 | 0.919 |
| 600 | 3 | 10.869 | 12.175 | 25.483 | 11.608 | 0.567 |

The mean work over twice the potential's mean harmonic energy is r = 1.079 at 0 K, r = 1.140 at 300 K and r = 1.245 at 600 K. A ratio above 1, from either part, means that DFT's own amplitudes would be smaller. Their squares, and with them the shift, go as 1/√r at 0 K and nearer to 1/r when warm.

### Polar waves longer than the supercell

A periodic supercell holds no wave longer than itself, and so misses the long-range field of those longitudinal optical phonons, which binds a free electron and a free hole. That part is added by Fröhlich's model, to lowest order, over a sphere of wave vectors with the volume of the supercell's zone. Its radius is q = (6π²/1822)^(1/3) = 0.3191 Å⁻¹. A phonon of energy ħω and strength s moves an edge of mass m into the gap by s (e²k/π) [(n + 1) arctan(q/k) + (n/2) ln|(q − k)/(q + k)|], where k = √(2mω/ħ), n is its Bose occupation and e² = 14.400 eV Å. The second term, for absorption, works against the first, so this part need not grow on warming. Its singularity at q = k is rounded off over a tenth of k.

The phonons and strengths are the poles of the inverse of the direction-averaged permittivity, from this polymorph's Born charges, modes at Γ and electronic permittivity, ε∞ = 2.270. Those three are taken from the calculation of the permittivity and Born charges, by perturbation theory and finite displacements. Poles with strengths under 0.0001 are left out. The rest add up to 0.3243, and all together would give 1/ε∞ less the inverse of the static permittivity. The bands' curvatures are second differences of VASP's r²SCAN levels in the relaxed structure, at each edge and 0.05 Å⁻¹ to either side of it:

| Inverse mass (1/mₑ) | Along x | Along y | Along z |
| --- | --- | --- | --- |
| Holes | 0.031 | 0.094 | 0.021 |
| Electrons | 1.459 | 1.302 | 0.262 |

The masses are the inverses of these, and are capped at 50 electron masses. An inverse mass under 0.1 means that the level moves by under 1 meV over that step, or the wrong way, so it shows little more than that the band is flat there. The formula is averaged over 400 directions d, along each of which the inverse mass is the sum of d²/m over x, y and z.

| Phonon (meV) | Strength s | Hole at 0 K (meV) | Electron at 0 K (meV) | Hole at 300 K (meV) | Electron at 300 K (meV) | Hole at 600 K (meV) | Electron at 600 K (meV) |
| --- | --- | --- | --- | --- | --- | --- | --- |
| 4.77 | 0.0062 | 5.2 | 1.5 | 15.4 | 8.5 | 26.6 | 16.1 |
| 6.14 | 0.0005 | 0.4 | 0.1 | 0.8 | 0.6 | 1.2 | 1.1 |
| 6.33 | 0.0009 | 0.8 | 0.3 | 1.5 | 1.1 | 2.2 | 2.1 |
| 6.72 | 0.0007 | 0.7 | 0.2 | 1.1 | 0.9 | 1.5 | 1.6 |
| 7.20 | 0.0029 | 2.7 | 0.9 | 3.7 | 3.3 | 4.8 | 6.1 |
| 7.80 | 0.0003 | 0.3 | 0.1 | 0.3 | 0.3 | 0.4 | 0.6 |
| 9.60 | 0.0002 | 0.2 | 0.1 | 0.1 | 0.2 | 0.0 | 0.4 |
| 10.05 | 0.0001 | 0.1 | 0.0 | 0.1 | 0.1 | 0.0 | 0.2 |
| 10.68 | 0.0007 | 0.7 | 0.3 | 0.3 | 0.7 | −0.2 | 1.2 |
| 11.11 | 0.0013 | 1.3 | 0.5 | 0.6 | 1.2 | −0.4 | 2.1 |
| 11.47 | 0.0002 | 0.2 | 0.1 | 0.1 | 0.2 | −0.1 | 0.3 |
| 12.29 | 0.0018 | 1.9 | 0.7 | 0.7 | 1.6 | −0.8 | 2.8 |
| 12.98 | 0.0005 | 0.5 | 0.2 | 0.2 | 0.4 | −0.2 | 0.8 |
| 13.43 | 0.0003 | 0.3 | 0.1 | 0.1 | 0.3 | −0.1 | 0.5 |
| 14.31 | 0.0002 | 0.3 | 0.1 | 0.1 | 0.2 | −0.1 | 0.4 |
| 14.62 | 0.0023 | 2.5 | 0.9 | 1.0 | 1.9 | −1.1 | 3.3 |
| 14.89 | 0.0004 | 0.4 | 0.1 | 0.2 | 0.3 | −0.2 | 0.5 |
| 15.05 | 0.0024 | 2.6 | 1.0 | 1.1 | 2.0 | −1.1 | 3.4 |
| 15.29 | 0.0006 | 0.6 | 0.2 | 0.3 | 0.5 | −0.2 | 0.8 |
| 15.91 | 0.0002 | 0.2 | 0.1 | 0.1 | 0.2 | −0.1 | 0.3 |
| 16.44 | 0.0003 | 0.3 | 0.1 | 0.1 | 0.2 | −0.1 | 0.4 |
| 16.99 | 0.0005 | 0.6 | 0.2 | 0.3 | 0.4 | −0.2 | 0.7 |
| 17.45 | 0.0017 | 1.9 | 0.7 | 0.9 | 1.3 | −0.5 | 2.2 |
| 18.07 | 0.0001 | 0.2 | 0.1 | 0.1 | 0.1 | 0.0 | 0.2 |
| 18.33 | 0.0016 | 1.8 | 0.7 | 0.9 | 1.3 | −0.4 | 2.1 |
| 19.11 | 0.0005 | 0.6 | 0.2 | 0.3 | 0.4 | −0.1 | 0.7 |
| 19.72 | 0.0014 | 1.6 | 0.7 | 0.9 | 1.1 | −0.2 | 1.8 |
| 20.25 | 0.0026 | 3.0 | 1.2 | 1.7 | 2.0 | −0.3 | 3.2 |
| 21.18 | 0.0002 | 0.2 | 0.1 | 0.1 | 0.1 | 0.0 | 0.2 |
| 21.59 | 0.0017 | 2.0 | 0.8 | 1.2 | 1.3 | −0.1 | 2.0 |
| 21.69 | 0.0004 | 0.5 | 0.2 | 0.3 | 0.3 | 0.0 | 0.5 |
| 22.09 | 0.0007 | 0.8 | 0.3 | 0.5 | 0.5 | 0.0 | 0.8 |
| 22.55 | 0.0073 | 8.7 | 3.6 | 5.3 | 5.6 | 0.2 | 8.7 |
| 23.08 | 0.0013 | 1.6 | 0.7 | 1.0 | 1.0 | 0.1 | 1.6 |
| 23.69 | 0.0007 | 0.9 | 0.4 | 0.6 | 0.6 | 0.1 | 0.9 |
| 24.20 | 0.0031 | 3.7 | 1.6 | 2.5 | 2.3 | 0.4 | 3.6 |
| 24.77 | 0.0004 | 0.5 | 0.2 | 0.3 | 0.3 | 0.1 | 0.5 |
| 25.24 | 0.0004 | 0.5 | 0.2 | 0.4 | 0.3 | 0.1 | 0.5 |
| 25.69 | 0.0008 | 0.9 | 0.4 | 0.6 | 0.6 | 0.2 | 0.9 |
| 25.79 | 0.0036 | 4.3 | 1.8 | 3.0 | 2.7 | 0.8 | 4.0 |
| 26.23 | 0.0003 | 0.4 | 0.2 | 0.3 | 0.3 | 0.1 | 0.4 |
| 26.53 | 0.0013 | 1.6 | 0.7 | 1.1 | 1.0 | 0.3 | 1.4 |
| 26.79 | 0.0013 | 1.6 | 0.7 | 1.2 | 1.0 | 0.4 | 1.5 |
| 27.11 | 0.0008 | 1.0 | 0.4 | 0.7 | 0.6 | 0.3 | 0.9 |
| 27.94 | 0.0013 | 1.6 | 0.7 | 1.2 | 1.0 | 0.5 | 1.4 |
| 28.19 | 0.0012 | 1.5 | 0.6 | 1.1 | 0.9 | 0.4 | 1.3 |
| 28.58 | 0.0010 | 1.2 | 0.5 | 0.9 | 0.7 | 0.4 | 1.1 |
| 29.29 | 0.0020 | 2.5 | 1.1 | 1.9 | 1.5 | 0.8 | 2.1 |
| 29.95 | 0.0026 | 3.2 | 1.4 | 2.5 | 1.9 | 1.2 | 2.7 |
| 30.74 | 0.0003 | 0.4 | 0.2 | 0.3 | 0.3 | 0.2 | 0.4 |
| 30.87 | 0.0006 | 0.7 | 0.3 | 0.6 | 0.4 | 0.3 | 0.6 |
| 31.40 | 0.0022 | 2.7 | 1.2 | 2.2 | 1.6 | 1.1 | 2.3 |
| 31.94 | 0.0036 | 4.5 | 2.0 | 3.6 | 2.6 | 2.0 | 3.7 |
| 32.46 | 0.0003 | 0.4 | 0.2 | 0.3 | 0.2 | 0.2 | 0.3 |
| 32.78 | 0.0020 | 2.5 | 1.1 | 2.0 | 1.4 | 1.2 | 2.1 |
| 33.02 | 0.0007 | 0.9 | 0.4 | 0.8 | 0.5 | 0.4 | 0.8 |
| 33.28 | 0.0004 | 0.6 | 0.3 | 0.5 | 0.3 | 0.3 | 0.5 |
| 33.73 | 0.0021 | 2.6 | 1.2 | 2.2 | 1.5 | 1.3 | 2.1 |
| 34.01 | 0.0008 | 1.0 | 0.5 | 0.8 | 0.6 | 0.5 | 0.8 |
| 34.73 | 0.0014 | 1.8 | 0.8 | 1.5 | 1.0 | 1.0 | 1.4 |
| 35.04 | 0.0009 | 1.1 | 0.5 | 0.9 | 0.6 | 0.6 | 0.9 |
| 36.44 | 0.0003 | 0.4 | 0.2 | 0.3 | 0.2 | 0.2 | 0.3 |
| 37.06 | 0.0009 | 1.2 | 0.5 | 1.0 | 0.7 | 0.7 | 0.9 |
| 38.25 | 0.0028 | 3.6 | 1.7 | 3.2 | 2.0 | 2.3 | 2.8 |
| 38.44 | 0.0024 | 3.0 | 1.4 | 2.7 | 1.7 | 1.9 | 2.3 |
| 39.81 | 0.0001 | 0.2 | 0.1 | 0.1 | 0.1 | 0.1 | 0.1 |
| 40.34 | 0.0006 | 0.8 | 0.4 | 0.8 | 0.5 | 0.6 | 0.6 |
| 40.52 | 0.0006 | 0.8 | 0.4 | 0.7 | 0.4 | 0.5 | 0.6 |
| 40.88 | 0.0002 | 0.3 | 0.1 | 0.2 | 0.2 | 0.2 | 0.2 |
| 41.69 | 0.0031 | 4.0 | 1.9 | 3.7 | 2.3 | 2.9 | 3.0 |
| 42.95 | 0.0015 | 2.0 | 1.0 | 1.8 | 1.1 | 1.5 | 1.4 |
| 44.15 | 0.0002 | 0.2 | 0.1 | 0.2 | 0.1 | 0.2 | 0.2 |
| 44.58 | 0.0013 | 1.6 | 0.8 | 1.5 | 0.9 | 1.2 | 1.2 |
| 45.23 | 0.0010 | 1.3 | 0.7 | 1.3 | 0.8 | 1.0 | 1.0 |
| 45.50 | 0.0016 | 2.1 | 1.0 | 1.9 | 1.2 | 1.6 | 1.5 |
| 46.17 | 0.0004 | 0.5 | 0.3 | 0.5 | 0.3 | 0.4 | 0.4 |
| 46.43 | 0.0001 | 0.2 | 0.1 | 0.2 | 0.1 | 0.1 | 0.1 |
| 46.95 | 0.0001 | 0.1 | 0.1 | 0.1 | 0.1 | 0.1 | 0.1 |
| 47.60 | 0.0004 | 0.5 | 0.3 | 0.5 | 0.3 | 0.4 | 0.4 |
| 48.26 | 0.0036 | 4.7 | 2.3 | 4.4 | 2.6 | 3.8 | 3.3 |
| 49.07 | 0.0017 | 2.3 | 1.1 | 2.2 | 1.3 | 1.9 | 1.6 |
| 49.83 | 0.0006 | 0.7 | 0.4 | 0.7 | 0.4 | 0.6 | 0.5 |
| 50.82 | 0.0035 | 4.7 | 2.4 | 4.5 | 2.6 | 3.9 | 3.3 |
| 51.53 | 0.0111 | 14.6 | 7.4 | 14.0 | 8.2 | 12.4 | 10.2 |
| 52.13 | 0.0129 | 17.0 | 8.7 | 16.4 | 9.5 | 14.5 | 11.8 |
| 53.45 | 0.0064 | 8.5 | 4.3 | 8.1 | 4.7 | 7.3 | 5.8 |
| 53.80 | 0.0009 | 1.2 | 0.6 | 1.1 | 0.6 | 1.0 | 0.8 |
| 54.22 | 0.0015 | 1.9 | 1.0 | 1.9 | 1.1 | 1.7 | 1.3 |
| 54.42 | 0.0028 | 3.7 | 1.9 | 3.6 | 2.1 | 3.2 | 2.6 |
| 55.65 | 0.0053 | 7.0 | 3.6 | 6.8 | 3.9 | 6.1 | 4.8 |
| 56.08 | 0.0010 | 1.3 | 0.7 | 1.3 | 0.7 | 1.1 | 0.9 |
| 56.92 | 0.0007 | 1.0 | 0.5 | 0.9 | 0.5 | 0.9 | 0.7 |
| 58.02 | 0.0005 | 0.7 | 0.3 | 0.6 | 0.4 | 0.6 | 0.4 |
| 58.31 | 0.0001 | 0.1 | 0.1 | 0.1 | 0.1 | 0.1 | 0.1 |
| 58.96 | 0.0021 | 2.9 | 1.5 | 2.8 | 1.6 | 2.6 | 1.9 |
| 59.71 | 0.0038 | 5.1 | 2.7 | 4.9 | 2.8 | 4.5 | 3.4 |
| 60.84 | 0.0006 | 0.8 | 0.4 | 0.7 | 0.4 | 0.7 | 0.5 |
| 61.44 | 0.0005 | 0.6 | 0.3 | 0.6 | 0.3 | 0.6 | 0.4 |
| 62.14 | 0.0004 | 0.5 | 0.3 | 0.5 | 0.3 | 0.5 | 0.3 |
| 63.48 | 0.0003 | 0.4 | 0.2 | 0.4 | 0.2 | 0.3 | 0.2 |
| 65.99 | 0.0040 | 5.4 | 2.9 | 5.3 | 3.0 | 4.9 | 3.5 |
| 68.71 | 0.0280 | 37.8 | 20.7 | 37.3 | 21.6 | 35.3 | 24.8 |
| 69.49 | 0.0124 | 16.8 | 9.2 | 16.6 | 9.6 | 15.7 | 11.0 |
| 69.76 | 0.0118 | 15.9 | 8.7 | 15.7 | 9.1 | 14.9 | 10.4 |
| 70.97 | 0.0044 | 5.9 | 3.3 | 5.8 | 3.4 | 5.6 | 3.9 |
| 71.59 | 0.0002 | 0.2 | 0.1 | 0.2 | 0.1 | 0.2 | 0.1 |
| 72.28 | 0.0004 | 0.6 | 0.3 | 0.6 | 0.3 | 0.6 | 0.4 |
| 73.37 | 0.0003 | 0.4 | 0.2 | 0.4 | 0.2 | 0.4 | 0.3 |
| 74.43 | 0.0019 | 2.5 | 1.4 | 2.5 | 1.5 | 2.4 | 1.6 |
| 77.90 | 0.0460 | 62.6 | 35.5 | 62.0 | 36.4 | 59.7 | 40.4 |
| 80.34 | 0.0519 | 70.8 | 40.4 | 70.3 | 41.3 | 67.9 | 45.6 |
| 81.06 | 0.0064 | 8.8 | 5.0 | 8.7 | 5.1 | 8.4 | 5.7 |
| Sum | 0.3243 | 420.6 | 216.2 | 397.6 | 255.9 | 345.6 | 327.9 |

Both edges move into the gap, so its shift is minus their sum. A band isn't parabolic over the whole sphere, so the sum is repeated with every mass halved and doubled, and the larger change is its error bar.

| T (K) | Shift of the gap (meV) | With the masses halved | Doubled | Error bar |
| --- | --- | --- | --- | --- |
| 0 | −636.9 | −554.9 | −713.1 | 82.0 |
| 300 | −653.5 | −585.0 | −713.6 | 68.5 |
| 600 | −673.5 | −610.4 | −717.6 | 63.1 |

Fröhlich's coupling constant, the sum of s e²k/2ħω averaged over directions, is 27.86 for holes and 6.10 for electrons with these masses. Thermally averaged masses and one effective phonon would give other constants.

### Thermal expansion

The supercells keep the static lattice. In the calculation of compression and biaxial strain, VASP's relaxations under pressure changed this polymorph's gap by dE/d ln V = 3.49 eV. The calculation of thermal expansion and heat capacity works to first order in the phonons' Grüneisen tensors, in the structure search's learned potential, which isn't PET-MAD. It gave the volume's expansion coefficient, averaged over the orderings that it covers, in 10⁻⁶/K, as 2.2 at 100 K, 14.1 at 200 K, 19.7 at 300 K, 22.4 at 400 K and 24.7 at 600 K. That is joined by straight lines from zero at 0 K and integrated. This leaves out the expansion by zero-point motion, and takes the cell to swell in the shape in which it shrinks under pressure.

| T (K) | ΔV/V | Shift of the gap (meV) |
| --- | --- | --- |
| 300 | 0.00262 | 3.49 eV × 0.00262 = +9.1 |
| 600 | 0.00943 | 3.49 eV × 0.00943 = +32.9 |

### Error bars and the sum

The sampling error is the standard error over the patterns. The error from the choice of levels is the difference from the wide groups' mean shifts, of −247.5 meV at 0 K, −457.3 meV at 300 K and −818.4 meV at 600 K. The error from the size is the difference between the two supercells' wide groups at 300 K, |−457.3 − (−560.6)| = 103.3 meV, or that difference's standard error of 58.9 meV if it is more. It includes the smaller supercell's sampling noise and its coarser sum over the electrons' wave vectors, and tests no direction in which the two are equally long. At another temperature it is multiplied by the ratio of the wide groups' shifts, capped at 2. The error from the amplitudes is the shift times |1/√r − 1| at 0 K, and times |1/r − 1| above.

| T (K) | Sampling (meV) | Choice of levels (meV) | Supercell's size, by the wider groups (meV) | Amplitudes (meV) | In quadrature (meV) | DFT's restoring work over the harmonic one |
| --- | --- | --- | --- | --- | --- | --- |
| 0 | 35.5 | 74.2 | 55.9 | 12.0 | 100.2 | 1.08 |
| 300 | 65.4 | 106.7 | 103.3 | 69.5 | 176.5 | 1.14 |
| 600 | 157.2 | 213.3 | 184.9 | 203.0 | 381.5 | 1.24 |

The parts add up as follows, and their bars in quadrature.

| T (K) | In the supercell (meV) | By longer polar waves (meV) | By expansion (meV) | In all (meV) | In all, as a share of the gap at rest (%) |
| --- | --- | --- | --- | --- | --- |
| 0 | −322 ± 100 | −637 ± 82 | 0 | −959 ± 129 | −15.8 ± 2.1 |
| 300 | −564 ± 177 | −653 ± 69 | +9 | −1208 ± 189 | −19.9 ± 3.1 |
| 600 | −1032 ± 382 | −673 ± 63 | +33 | −1672 ± 387 | −27.6 ± 6.4 |

Between 300 and 600 K the slope is (−1672 − (−1208))/300 = −1.547 meV/K. The patterns' own slopes in the supercell are −2.174, −1.266 and −1.238 meV/K, with a standard error of 0.307. The errors from the levels, the size and the amplitudes change between those temperatures by 0.355, 0.272 and 0.445 meV/K, and all four in quadrature give ±0.702 meV/K.

If one phonon of energy E did it all, the supercell's shift would be A coth(E/2kT). A least-squares fit to the three temperatures gives A = −321.2 meV and E = 33.3 meV, and misses by at most 1.5 meV. Fitted one at a time, the patterns give 30.4, 33.3 and 38.0 meV, a standard error of 2.2. Fitted in the same way, the wider groups of levels give 32.5. The supercell's mean phonon has 33.9 meV.

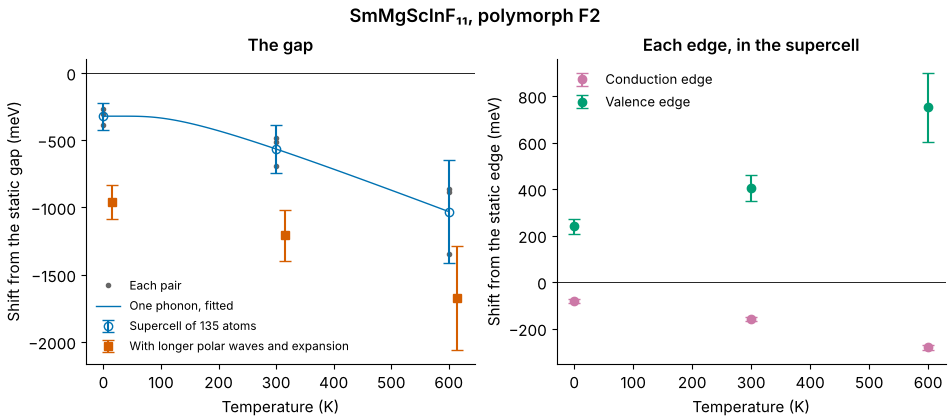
The gap's shift from its value with the atoms at rest, with its error bars (left), and each edge's shift in the main supercell, with its standard error (right). Points of one temperature are set a little apart.

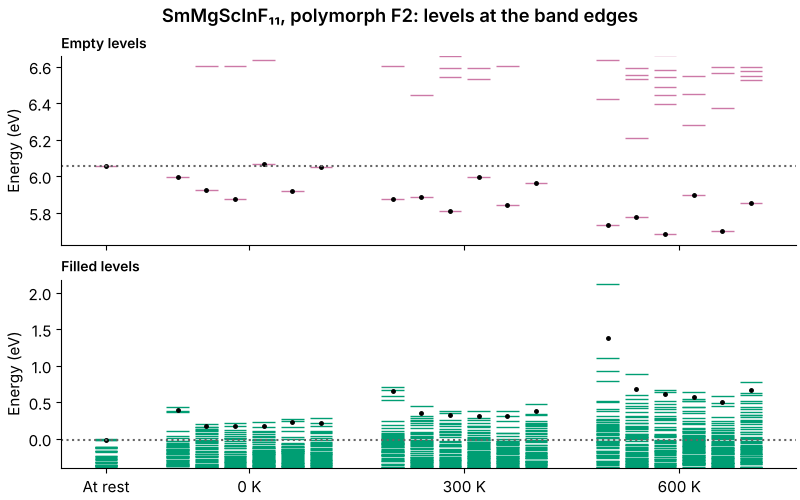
The levels at each band edge's wave vector in the main supercell, at rest and in each displaced arrangement that is used, measured from the highest filled level at rest. Black dots are the means that stand for the edges, and the dotted lines are those at rest.

### Limits

No bar covers the functional's error in the coupling, or the error of the expansion's part. Self-trapping and spin–orbit coupling are left out. Each edge is followed at one wave vector, and another may pass it.

The phonons are those of the potential's own structure, whose atoms lie up to 0.32 Å from DFT's.

Fröhlich's coupling constant is 27.9 for holes and 6.1 for electrons, from the masses at the very edges and summed over all polar phonons (thermally averaged masses and one effective phonon would give other values). The longer polar waves are taken only to lowest order, which no bar covers.

The longer polar waves' part is for a free electron and a free hole, and would be smaller for a bound pair. Its bar is from halving and doubling the masses.

The expansion by zero-point motion is left out.

### Wall time and hardware

Phonons by finite displacements in PET-MAD, supercells of 135 and 45 atoms: 182 s of wall time on 16 virtual x86-64 CPUs (AMD EPYC), loading included
VASP, r²SCAN+rVV10, self-consistent supercell of 135 atoms: a median of 39 min of wall time each (25 to 200 over 19 runs, to the nearest minute), on 60 virtual x86-64 CPUs of shared hosts
VASP, r²SCAN+rVV10, self-consistent supercell of 45 atoms: a median of 2 min of wall time each (2 to 5 over 5 runs, to the nearest minute), on 60 virtual x86-64 CPUs of shared hosts
The supercells ran on VASP 6.6.1, in the patched build r9

## Absorption with the atoms in motion, of SmMgScInF11 in polymorph F2

Structure: F2-67 (P1), 45 atoms, which stands for 94% of the polymorph's weight at 300 K; these results are for that ordering alone
4f electrons kept in the core: Sm

Displacing a supercell's atoms lets light drive transitions that the static crystal forbids, by momentum or by symmetry, and it shifts and smears the allowed ones. So the independent-particle spectrum of the main supercell of 135 atoms, from the calculation of the gap against temperature, is compared at rest and as displaced for 300 K. Each is VASP's, in r²SCAN+rVV10 at the held density, on a 3×2×2 mesh of 6 distinct wave vectors, with Gaussians of 0.1 eV. It is used up to 10.14 eV, within which the empty bands cover every transition. The density comes from one wave vector and the mesh need not have the crystal's symmetry, so directions that should be alike can differ a little.

### At rest

The least gap on the mesh is 6.1449 eV. VASP printed these diagonal components:

```
  frequency dependent IMAGINARY DIELECTRIC FUNCTION (independent particle, no local field effects) density-density
     E(ev)      X         Y         Z
    5.000000    0.000000    0.000000    0.000000
    5.100000    0.000000    0.000000    0.000000
    5.200000    0.000000    0.000000    0.000000
    5.300000    0.000000    0.000000    0.000000
    5.400000    0.000000    0.000000    0.000000
    5.500000    0.000000    0.000000    0.000000
    5.600000    0.000000    0.000000    0.000000
    5.700000    0.000000    0.000000    0.000000
    5.800000    0.000000    0.000000    0.000000
    5.900000    0.000000    0.000001    0.000001
    6.000000    0.000018    0.000092    0.000091
    6.100000    0.000688    0.001507    0.001314
    6.200000    0.009036    0.006993    0.006947
    6.300000    0.030158    0.027632    0.021193
    6.400000    0.030629    0.101797    0.036551
    6.500000    0.055053    0.144883    0.081207
    6.600000    0.121090    0.203757    0.125250
    6.700000    0.171682    0.310561    0.159657
    6.800000    0.186110    0.299082    0.177099
    6.900000    0.247809    0.254097    0.177688
    7.000000    0.317754    0.350586    0.229191
    7.100000    0.298269    0.370850    0.292191
    7.200000    0.322032    0.394099    0.384492
    7.300000    0.380072    0.517179    0.571309
    7.400000    0.533405    0.644069    0.753047
    7.500000    0.735563    0.610638    0.866300
    7.600000    0.916116    0.649209    0.973821
    7.700000    1.053602    0.697275    1.040540
    7.800000    1.241459    0.731292    1.186257
    7.900000    1.533133    0.742088    1.412921
    8.000000    1.724261    0.847758    1.538226
    8.100000    1.773290    0.989673    1.620326
    8.200000    1.851709    1.112825    1.796073
    8.300000    1.701031    1.230345    1.770051
    8.400000    1.427983    1.283294    1.543397
    8.500000    1.297595    1.241232    1.403698
    8.600000    1.242153    1.251969    1.347153
    8.700000    1.199535    1.253215    1.282164
    8.800000    1.223950    1.273711    1.269538
    8.900000    1.330333    1.261952    1.350812
    9.000000    1.415023    1.199378    1.507625
    9.100000    1.476834    1.296743    1.604973
    9.200000    1.606919    1.522183    1.613811
    9.300000    1.725441    1.718069    1.620798
    9.400000    1.691932    1.937545    1.629585
    9.500000    1.655170    1.853482    1.642193
    9.600000    1.695425    1.790268    1.617134
    9.700000    1.736956    1.907377    1.628398
    9.800000    1.826441    2.083114    1.743109
    9.900000    1.869507    2.311519    1.950733
   10.000000    1.906557    2.358038    2.140209
   10.100000    1.976836    2.118474    2.135103
```

### At 300 K, pattern 1, forward

The least gap on the mesh is 5.2295 eV. VASP printed these diagonal components:

```
  frequency dependent IMAGINARY DIELECTRIC FUNCTION (independent particle, no local field effects) density-density
     E(ev)      X         Y         Z
    5.000000    0.000000    0.000153    0.000067
    5.100000    0.000020    0.005634    0.002502
    5.200000    0.000166    0.028557    0.013135
    5.300000    0.000413    0.029147    0.015610
    5.400000    0.000697    0.055781    0.034520
    5.500000    0.000637    0.042805    0.026797
    5.600000    0.001044    0.007289    0.004997
    5.700000    0.005501    0.014103    0.012701
    5.800000    0.010818    0.031653    0.021928
    5.900000    0.019725    0.046206    0.027611
    6.000000    0.030261    0.063788    0.040255
    6.100000    0.045978    0.083798    0.080064
    6.200000    0.068269    0.077010    0.113599
    6.300000    0.074325    0.093101    0.113021
    6.400000    0.113146    0.135659    0.128685
    6.500000    0.164933    0.182370    0.134364
    6.600000    0.221277    0.237022    0.157992
    6.700000    0.258047    0.312391    0.249286
    6.800000    0.288383    0.353287    0.356225
    6.900000    0.358956    0.402092    0.432674
    7.000000    0.438767    0.441281    0.589153
    7.100000    0.563451    0.475524    0.725209
    7.200000    0.662891    0.540031    0.738536
    7.300000    0.692265    0.596886    0.728221
    7.400000    0.788955    0.650461    0.780461
    7.500000    0.951326    0.679761    0.847580
    7.600000    1.026502    0.708647    0.973424
    7.700000    1.043100    0.748687    1.106345
    7.800000    1.086300    0.809868    1.171595
    7.900000    1.252180    0.845636    1.299059
    8.000000    1.422754    0.875221    1.464481
    8.100000    1.503920    0.965570    1.565361
    8.200000    1.523378    1.044174    1.605394
    8.300000    1.545637    1.088093    1.617497
    8.400000    1.542485    1.155491    1.553764
    8.500000    1.521816    1.252833    1.524619
    8.600000    1.539849    1.392260    1.591707
    8.700000    1.454140    1.532210    1.578165
    8.800000    1.401181    1.530437    1.515797
    8.900000    1.420188    1.525992    1.484388
    9.000000    1.436010    1.541268    1.430792
    9.100000    1.477678    1.586837    1.445422
    9.200000    1.566225    1.664370    1.548569
    9.300000    1.673742    1.800667    1.665409
    9.400000    1.738418    1.977020    1.758896
    9.500000    1.789589    2.047231    1.784274
    9.600000    1.857333    2.080032    1.828050
    9.700000    1.907424    2.122887    1.887630
    9.800000    1.964787    2.110592    2.033224
    9.900000    2.050433    2.002772    2.154836
   10.000000    2.033736    1.941140    2.177478
   10.100000    1.981441    1.993377    2.094882
```

### At 300 K, pattern 1, reversed

The least gap on the mesh is 5.5093 eV. VASP printed these diagonal components:

```
  frequency dependent IMAGINARY DIELECTRIC FUNCTION (independent particle, no local field effects) density-density
     E(ev)      X         Y         Z
    5.000000    0.000000    0.000000    0.000000
    5.100000    0.000000    0.000000    0.000000
    5.200000    0.000000    0.000001    0.000000
    5.300000    0.000003    0.000098    0.000005
    5.400000    0.000083    0.002520    0.000121
    5.500000    0.001064    0.009000    0.000675
    5.600000    0.006966    0.008116    0.003878
    5.700000    0.011150    0.017851    0.010368
    5.800000    0.014265    0.044442    0.015945
    5.900000    0.024560    0.101724    0.029421
    6.000000    0.042765    0.152825    0.044124
    6.100000    0.067485    0.187115    0.067407
    6.200000    0.106577    0.206734    0.087597
    6.300000    0.131388    0.199232    0.107710
    6.400000    0.170268    0.230411    0.150504
    6.500000    0.225397    0.270056    0.204965
    6.600000    0.309296    0.315416    0.274033
    6.700000    0.346018    0.350635    0.341103
    6.800000    0.350950    0.423280    0.376482
    6.900000    0.457254    0.525392    0.481769
    7.000000    0.576841    0.550014    0.636791
    7.100000    0.585347    0.531327    0.653038
    7.200000    0.637198    0.556169    0.690436
    7.300000    0.773320    0.581958    0.796531
    7.400000    0.914804    0.550911    0.941206
    7.500000    1.040397    0.594854    1.050538
    7.600000    1.170815    0.713117    1.114194
    7.700000    1.162697    0.755396    1.150612
    7.800000    1.206841    0.777522    1.209242
    7.900000    1.231052    0.858702    1.172072
    8.000000    1.212959    0.961042    1.160870
    8.100000    1.253013    1.033780    1.257957
    8.200000    1.266634    1.074746    1.343628
    8.300000    1.295698    1.118879    1.306179
    8.400000    1.346952    1.156030    1.265651
    8.500000    1.341667    1.194222    1.304322
    8.600000    1.336672    1.220504    1.360324
    8.700000    1.368779    1.280474    1.382575
    8.800000    1.504098    1.278344    1.460944
    8.900000    1.609555    1.269559    1.542410
    9.000000    1.645427    1.351875    1.569361
    9.100000    1.648216    1.478442    1.570834
    9.200000    1.685302    1.610081    1.647762
    9.300000    1.765714    1.730828    1.732554
    9.400000    1.838947    1.769072    1.773617
    9.500000    1.847917    1.729215    1.797486
    9.600000    1.886112    1.726100    1.913156
    9.700000    1.946136    1.714665    2.006875
    9.800000    2.021462    1.746416    2.061881
    9.900000    2.045364    1.829267    2.053017
   10.000000    1.989462    1.949004    2.019304
   10.100000    1.999950    2.059863    2.093636
```

### At 300 K, pattern 2, forward

The least gap on the mesh is 5.4812 eV. VASP printed these diagonal components:

```
  frequency dependent IMAGINARY DIELECTRIC FUNCTION (independent particle, no local field effects) density-density
     E(ev)      X         Y         Z
    5.000000    0.000000    0.000000    0.000000
    5.100000    0.000000    0.000000    0.000000
    5.200000    0.000002    0.000001    0.000000
    5.300000    0.000181    0.000134    0.000021
    5.400000    0.002854    0.002186    0.000306
    5.500000    0.007286    0.005557    0.001079
    5.600000    0.010192    0.007783    0.004358
    5.700000    0.013252    0.018709    0.008770
    5.800000    0.012662    0.028594    0.014757
    5.900000    0.018950    0.034609    0.019219
    6.000000    0.025679    0.045695    0.025985
    6.100000    0.032947    0.083894    0.036172
    6.200000    0.044330    0.140577    0.052337
    6.300000    0.064186    0.176308    0.080345
    6.400000    0.118979    0.246002    0.105341
    6.500000    0.168909    0.255366    0.147130
    6.600000    0.223967    0.277338    0.194918
    6.700000    0.257430    0.321676    0.258458
    6.800000    0.303859    0.359927    0.319024
    6.900000    0.360638    0.393947    0.374538
    7.000000    0.435387    0.511920    0.460406
    7.100000    0.527460    0.587014    0.581382
    7.200000    0.591245    0.589928    0.660356
    7.300000    0.653375    0.611691    0.756018
    7.400000    0.724402    0.617731    0.881854
    7.500000    0.816506    0.653803    0.953992
    7.600000    0.838644    0.707586    0.963298
    7.700000    0.961258    0.782834    1.069789
    7.800000    1.118966    0.878139    1.164547
    7.900000    1.236448    0.931588    1.182171
    8.000000    1.325614    0.978384    1.209375
    8.100000    1.456144    1.032824    1.278079
    8.200000    1.536187    1.124526    1.361601
    8.300000    1.455740    1.156101    1.393989
    8.400000    1.462251    1.203778    1.411246
    8.500000    1.489388    1.232183    1.446241
    8.600000    1.466541    1.246213    1.427916
    8.700000    1.486327    1.282702    1.445993
    8.800000    1.447042    1.347166    1.466730
    8.900000    1.454110    1.385372    1.488950
    9.000000    1.551572    1.414319    1.547351
    9.100000    1.591973    1.431050    1.564768
    9.200000    1.595213    1.412734    1.614761
    9.300000    1.570568    1.422640    1.667283
    9.400000    1.590141    1.477560    1.715124
    9.500000    1.676892    1.553912    1.760815
    9.600000    1.749806    1.608664    1.723241
    9.700000    1.801154    1.633636    1.749940
    9.800000    1.774725    1.709299    1.858027
    9.900000    1.820018    1.727375    1.920473
   10.000000    1.868097    1.734085    1.933461
   10.100000    1.897785    1.806300    1.972796
```

### At 300 K, pattern 2, reversed

The least gap on the mesh is 5.6873 eV. VASP printed these diagonal components:

```
  frequency dependent IMAGINARY DIELECTRIC FUNCTION (independent particle, no local field effects) density-density
     E(ev)      X         Y         Z
    5.000000    0.000000    0.000000    0.000000
    5.100000    0.000000    0.000000    0.000000
    5.200000    0.000000    0.000000    0.000000
    5.300000    0.000000    0.000000    0.000000
    5.400000    0.000000    0.000000    0.000001
    5.500000    0.000028    0.000001    0.000070
    5.600000    0.000480    0.000081    0.001177
    5.700000    0.001487    0.002180    0.003206
    5.800000    0.004450    0.011824    0.005010
    5.900000    0.012807    0.022280    0.010595
    6.000000    0.018433    0.038320    0.015138
    6.100000    0.046607    0.053647    0.040913
    6.200000    0.074045    0.082666    0.066795
    6.300000    0.099628    0.129541    0.096584
    6.400000    0.142816    0.186725    0.161021
    6.500000    0.205953    0.249615    0.203344
    6.600000    0.257770    0.282679    0.234064
    6.700000    0.334931    0.319672    0.272096
    6.800000    0.422849    0.401767    0.347686
    6.900000    0.503562    0.446490    0.458595
    7.000000    0.525827    0.442667    0.580059
    7.100000    0.520385    0.430975    0.669135
    7.200000    0.599966    0.459873    0.703841
    7.300000    0.710863    0.506953    0.727804
    7.400000    0.788378    0.548135    0.800451
    7.500000    0.885482    0.587304    0.909133
    7.600000    1.006528    0.652305    1.036391
    7.700000    1.103553    0.695968    1.151521
    7.800000    1.163863    0.736304    1.182086
    7.900000    1.251117    0.841580    1.197835
    8.000000    1.353453    0.934021    1.248834
    8.100000    1.395894    0.992336    1.341887
    8.200000    1.339881    1.014395    1.341169
    8.300000    1.328255    0.996953    1.322870
    8.400000    1.422073    1.024281    1.401411
    8.500000    1.429675    1.098029    1.432929
    8.600000    1.467218    1.248981    1.445137
    8.700000    1.516153    1.387729    1.497619
    8.800000    1.501125    1.438255    1.533673
    8.900000    1.497210    1.445016    1.567949
    9.000000    1.494778    1.501647    1.630392
    9.100000    1.561129    1.593159    1.670813
    9.200000    1.719306    1.670823    1.679034
    9.300000    1.831870    1.763224    1.735109
    9.400000    1.849961    1.922140    1.799571
    9.500000    1.848705    2.016541    1.875687
    9.600000    1.873218    2.046822    2.014302
    9.700000    1.942557    2.107865    2.134430
    9.800000    1.971674    2.213691    2.119155
    9.900000    1.931443    2.332330    2.071430
   10.000000    1.905792    2.389226    2.071849
   10.100000    1.902938    2.328195    2.115590
```

### The onset and the weight

VASP's data file has the same curves more finely. Averaged over the three directions, over steps of 0.02 eV, and over each pair of arrangements, they are:

```
E (eV), at rest, pattern 1, pattern 2
5.02 0.0000 0.0001 0.0000
5.04 0.0000 0.0002 0.0000
5.06 0.0000 0.0004 0.0000
5.08 0.0000 0.0008 0.0000
5.10 0.0000 0.0014 0.0000
5.12 0.0000 0.0022 0.0000
5.14 0.0000 0.0033 0.0000
5.16 0.0000 0.0046 0.0000
5.18 0.0000 0.0059 0.0000
5.20 0.0000 0.0070 0.0000
5.22 0.0000 0.0077 0.0000
5.24 0.0000 0.0080 0.0000
5.26 0.0000 0.0079 0.0000
5.28 0.0000 0.0076 0.0000
5.30 0.0000 0.0076 0.0001
5.32 0.0000 0.0080 0.0001
5.34 0.0000 0.0092 0.0002
5.36 0.0000 0.0111 0.0004
5.38 0.0000 0.0133 0.0006
5.40 0.0000 0.0156 0.0009
5.42 0.0000 0.0172 0.0012
5.44 0.0000 0.0179 0.0016
5.46 0.0000 0.0174 0.0019
5.48 0.0000 0.0158 0.0022
5.50 0.0000 0.0135 0.0023
5.52 0.0000 0.0109 0.0025
5.54 0.0000 0.0086 0.0027
5.56 0.0000 0.0068 0.0029
5.58 0.0000 0.0057 0.0034
5.60 0.0000 0.0054 0.0040
5.62 0.0000 0.0059 0.0048
5.64 0.0000 0.0069 0.0057
5.66 0.0000 0.0083 0.0065
5.68 0.0000 0.0101 0.0072
5.70 0.0000 0.0119 0.0079
5.72 0.0000 0.0139 0.0086
5.74 0.0000 0.0159 0.0094
5.76 0.0000 0.0180 0.0104
5.78 0.0000 0.0204 0.0116
5.80 0.0000 0.0232 0.0129
5.82 0.0000 0.0264 0.0143
5.84 0.0000 0.0300 0.0157
5.86 0.0000 0.0338 0.0171
5.88 0.0000 0.0377 0.0184
5.90 0.0000 0.0415 0.0197
5.92 0.0000 0.0454 0.0211
5.94 0.0000 0.0492 0.0225
5.96 0.0000 0.0533 0.0241
5.98 0.0000 0.0576 0.0260
6.00 0.0001 0.0624 0.0282
6.02 0.0001 0.0674 0.0310
6.04 0.0002 0.0726 0.0345
6.06 0.0004 0.0779 0.0387
6.08 0.0008 0.0833 0.0436
6.10 0.0012 0.0886 0.0490
6.12 0.0018 0.0938 0.0548
6.14 0.0027 0.0987 0.0607
6.16 0.0040 0.1031 0.0663
6.18 0.0056 0.1069 0.0717
6.20 0.0077 0.1099 0.0768
6.22 0.0103 0.1121 0.0818
6.24 0.0135 0.1137 0.0872
6.26 0.0172 0.1151 0.0931
6.28 0.0215 0.1170 0.0999
6.30 0.0264 0.1199 0.1078
6.32 0.0317 0.1243 0.1169
6.34 0.0374 0.1302 0.1271
6.36 0.0435 0.1376 0.1379
6.38 0.0499 0.1460 0.1491
6.40 0.0563 0.1548 0.1601
6.42 0.0629 0.1635 0.1706
6.44 0.0696 0.1720 0.1803
6.46 0.0768 0.1802 0.1892
6.48 0.0848 0.1884 0.1973
6.50 0.0938 0.1971 0.2050
6.52 0.1037 0.2064 0.2127
6.54 0.1144 0.2167 0.2204
6.56 0.1258 0.2280 0.2283
6.58 0.1376 0.2400 0.2366
6.60 0.1501 0.2525 0.2451
6.62 0.1632 0.2650 0.2540
6.64 0.1767 0.2772 0.2632
6.66 0.1904 0.2887 0.2728
6.68 0.2031 0.2995 0.2831
6.70 0.2138 0.3095 0.2941
6.72 0.2215 0.3189 0.3060
6.74 0.2256 0.3280 0.3187
6.76 0.2263 0.3372 0.3321
6.78 0.2243 0.3470 0.3457
6.80 0.2208 0.3582 0.3592
6.82 0.2170 0.3712 0.3723
6.84 0.2145 0.3864 0.3851
6.86 0.2148 0.4037 0.3976
6.88 0.2187 0.4228 0.4102
6.90 0.2268 0.4431 0.4230
6.92 0.2389 0.4640 0.4363
6.94 0.2540 0.4847 0.4500
6.96 0.2703 0.5045 0.4642
6.98 0.2858 0.5226 0.4785
7.00 0.2990 0.5387 0.4927
7.02 0.3086 0.5522 0.5064
7.04 0.3145 0.5635 0.5195
7.06 0.3176 0.5729 0.5316
7.08 0.3190 0.5811 0.5426
7.10 0.3206 0.5890 0.5527
7.12 0.3236 0.5971 0.5621
7.14 0.3293 0.6060 0.5712
7.16 0.3384 0.6158 0.5805
7.18 0.3510 0.6264 0.5903
7.20 0.3670 0.6376 0.6009
7.22 0.3861 0.6491 0.6122
7.24 0.4079 0.6606 0.6242
7.26 0.4324 0.6720 0.6364
7.28 0.4597 0.6833 0.6488
7.30 0.4897 0.6949 0.6611
7.32 0.5218 0.7074 0.6735
7.34 0.5550 0.7212 0.6860
7.36 0.5873 0.7366 0.6990
7.38 0.6172 0.7534 0.7126
7.40 0.6432 0.7712 0.7269
7.42 0.6653 0.7893 0.7418
7.44 0.6841 0.8072 0.7570
7.46 0.7014 0.8250 0.7722
7.48 0.7188 0.8427 0.7870
7.50 0.7376 0.8608 0.8010
7.52 0.7582 0.8793 0.8142
7.54 0.7803 0.8983 0.8269
7.56 0.8031 0.9171 0.8396
7.58 0.8253 0.9350 0.8529
7.60 0.8463 0.9509 0.8676
7.62 0.8653 0.9643 0.8839
7.64 0.8825 0.9747 0.9020
7.66 0.8984 0.9826 0.9214
7.68 0.9140 0.9888 0.9412
7.70 0.9306 0.9945 0.9608
7.72 0.9493 1.0009 0.9793
7.74 0.9708 1.0089 0.9965
7.76 0.9954 1.0188 1.0123
7.78 1.0230 1.0306 1.0268
7.80 1.0532 1.0436 1.0406
7.82 1.0855 1.0573 1.0540
7.84 1.1198 1.0709 1.0672
7.86 1.1556 1.0843 1.0804
7.88 1.1925 1.0971 1.0936
7.90 1.2293 1.1098 1.1068
7.92 1.2649 1.1226 1.1200
7.94 1.2977 1.1362 1.1333
7.96 1.3265 1.1507 1.1469
7.98 1.3504 1.1663 1.1607
8.00 1.3699 1.1829 1.1750
8.02 1.3862 1.2001 1.1897
8.04 1.4015 1.2173 1.2048
8.06 1.4180 1.2338 1.2201
8.08 1.4377 1.2493 1.2352
8.10 1.4613 1.2632 1.2494
8.12 1.4883 1.2754 1.2622
8.14 1.5168 1.2859 1.2727
8.16 1.5443 1.2950 1.2804
8.18 1.5682 1.3028 1.2849
8.20 1.5864 1.3096 1.2861
8.22 1.5975 1.3154 1.2846
8.24 1.6008 1.3203 1.2814
8.26 1.5965 1.3241 1.2778
8.28 1.5849 1.3268 1.2755
8.30 1.5668 1.3286 1.2759
8.32 1.5430 1.3300 1.2797
8.34 1.5146 1.3312 1.2871
8.36 1.4832 1.3327 1.2972
8.38 1.4505 1.3346 1.3089
8.40 1.4184 1.3368 1.3208
8.42 1.3886 1.3391 1.3315
8.44 1.3628 1.3419 1.3402
8.46 1.3417 1.3453 1.3467
8.48 1.3258 1.3501 1.3512
8.50 1.3144 1.3567 1.3547
8.52 1.3064 1.3652 1.3581
8.54 1.3004 1.3753 1.3623
8.56 1.2946 1.3862 1.3678
8.58 1.2880 1.3970 1.3750
8.60 1.2804 1.4068 1.3837
8.62 1.2718 1.4151 1.3938
8.64 1.2633 1.4216 1.4046
8.66 1.2555 1.4264 1.4157
8.68 1.2494 1.4300 1.4264
8.70 1.2451 1.4327 1.4360
8.72 1.2429 1.4351 1.4438
8.74 1.2428 1.4376 1.4494
8.76 1.2448 1.4405 1.4529
8.78 1.2491 1.4442 1.4548
8.80 1.2559 1.4485 1.4557
8.82 1.2650 1.4535 1.4566
8.84 1.2762 1.4590 1.4583
8.86 1.2886 1.4647 1.4615
8.88 1.3016 1.4702 1.4665
8.90 1.3143 1.4753 1.4732
8.92 1.3266 1.4798 1.4815
8.94 1.3383 1.4838 1.4911
8.96 1.3498 1.4876 1.5016
8.98 1.3616 1.4915 1.5125
9.00 1.3741 1.4959 1.5233
9.02 1.3878 1.5010 1.5336
9.04 1.4030 1.5072 1.5433
9.06 1.4199 1.5146 1.5521
9.08 1.4388 1.5237 1.5606
9.10 1.4596 1.5347 1.5688
9.12 1.4824 1.5479 1.5773
9.14 1.5066 1.5632 1.5862
9.16 1.5316 1.5807 1.5956
9.18 1.5567 1.6000 1.6054
9.20 1.5809 1.6204 1.6153
9.22 1.6039 1.6417 1.6252
9.24 1.6257 1.6632 1.6351
9.26 1.6468 1.6850 1.6449
9.28 1.6675 1.7067 1.6549
9.30 1.6881 1.7281 1.6651
9.32 1.7079 1.7487 1.6759
9.34 1.7256 1.7679 1.6874
9.36 1.7398 1.7847 1.6995
9.38 1.7491 1.7986 1.7124
9.40 1.7527 1.8091 1.7258
9.42 1.7508 1.8165 1.7394
9.44 1.7447 1.8213 1.7529
9.46 1.7358 1.8248 1.7658
9.48 1.7261 1.8282 1.7778
9.50 1.7171 1.8327 1.7887
9.52 1.7096 1.8392 1.7986
9.54 1.7041 1.8478 1.8077
9.56 1.7009 1.8583 1.8168
9.58 1.6998 1.8699 1.8261
9.60 1.7011 1.8818 1.8360
9.62 1.7052 1.8930 1.8468
9.64 1.7126 1.9032 1.8583
9.66 1.7238 1.9125 1.8704
9.68 1.7390 1.9216 1.8827
9.70 1.7578 1.9310 1.8949
9.72 1.7796 1.9414 1.9065
9.74 1.8038 1.9529 1.9170
9.76 1.8295 1.9652 1.9263
9.78 1.8563 1.9777 1.9343
9.80 1.8843 1.9896 1.9410
9.82 1.9135 2.0003 1.9470
9.84 1.9443 2.0091 1.9523
9.86 1.9767 2.0158 1.9574
9.88 2.0103 2.0202 1.9624
9.90 2.0438 2.0225 1.9672
9.92 2.0752 2.0228 1.9717
9.94 2.1019 2.0218 1.9757
9.96 2.1216 2.0201 1.9791
9.98 2.1326 2.0187 1.9817
10.00 2.1344 2.0185 1.9837
10.02 2.1281 2.0200 1.9856
10.04 2.1160 2.0233 1.9880
10.06 2.1016 2.0279 1.9915
10.08 2.0877 2.0328 1.9967
10.10 2.0771 2.0371 2.0041
10.12 2.0705 2.0397 2.0135
```

Each is summed from zero, a row standing for 0.01 eV on either side, and the table gives the photon energy by which the area reaches each value. Areas are used since the mesh leaves spikes in the curve itself.

| Area under ε₂ from zero (eV) | Reached at rest by (eV) | At 300 K, pattern 1 (eV) | At 300 K, pattern 2 (eV) | Shift (meV) |
| --- | --- | --- | --- | --- |
| 0.01 | 6.459 | 5.888 | 6.104 | −463 ± 108 |
| 0.03 | 6.628 | 6.170 | 6.341 | −373 ± 86 |
| 0.1 | 6.950 | 6.608 | 6.678 | −307 ± 35 |
| 0.3 | 7.433 | 7.091 | 7.142 | −316 ± 26 |
| 1 | 8.100 | 7.913 | 7.967 | −160 ± 27 |
| 3 | 9.474 | 9.331 | 9.374 | −122 ± 22 |

The area in each window, in eV, shows how the motion changes the absorption there.

| Window (eV) | At rest | At 300 K |
| --- | --- | --- |
| 5.0 to 5.5 | 0.0000 | 0.0021 ± 0.0019 |
| 5.5 to 6.0 | 0.0000 | 0.0088 ± 0.0029 |
| 6.0 to 6.5 | 0.0135 | 0.0555 ± 0.0046 |
| 6.5 to 7.0 | 0.1007 | 0.1698 ± 0.0031 |
| 7.0 to 7.5 | 0.2336 | 0.3290 ± 0.0101 |
| 7.5 to 8.0 | 0.5114 | 0.5042 ± 0.0079 |
| 8.0 to 8.5 | 0.7385 | 0.6457 ± 0.0055 |
| 8.5 to 9.0 | 0.6431 | 0.7188 ± 0.0003 |
| 9.0 to 9.5 | 0.8035 | 0.8294 ± 0.0063 |
| 9.5 to 10.0 | 0.9311 | 0.9641 ± 0.0112 |

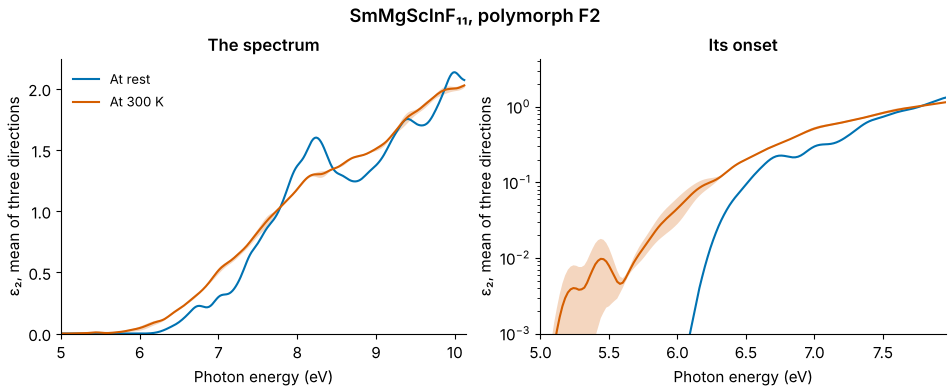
The imaginary part of the permittivity in a supercell of 135 atoms, at rest and displaced as at 300 K, on a linear and a logarithmic scale. The shading spans the two pairs of arrangements. Both curves have the same Gaussian smearing of 0.1 eV.

### Limits

The mesh's least gap at rest is 6.14 eV, against 6.06 eV at the wave vectors where the gap's shift is followed. A mesh this coarse can leave false peaks in either curve, and no finer one was tried.

The smallest areas can follow the smearing's tail and each arrangement's outermost levels, whose least gaps on the mesh are 5.23, 5.51, 5.48 and 5.69 eV. Those depend on the supercell's size, so these shifts aren't the gap's.

Electrons and holes don't interact, the gap is that of r²SCAN+rVV10, and spin–orbit coupling, thermal expansion and polar waves longer than the supercell are left out.

The bars are half the difference between two pairs of arrangements, and at least one in the last digit. They cover sampling alone, and two pairs can agree by chance.

The displacements are those of PET-MAD's harmonic phonons, and DFT's restoring work on them is 1.14 times the harmonic one.

### Wall time and hardware

VASP, r²SCAN+rVV10, self-consistent density and optical spectrum of a supercell of 135 atoms: a median of 138 min of wall time each (80 to 175 over 5 runs, to the nearest minute), on 60 virtual x86-64 CPUs of shared hosts, with one rank on each or on every other one
The supercells ran on VASP 6.6.1, in the patched build r10

## Molecular dynamics of SmMgScInF11, polymorph F2

Classical molecular dynamics in a learned interatomic potential, by velocity Verlet with stochastic rescaling of the velocities and of the cell, which sample the constant-temperature, constant-pressure ensemble. It asks whether the structure survives heat, where it melts, and how its atoms move. The nuclei are classical, which overstates the heat capacity and the expansion of light or stiffly bound atoms near room temperature, and understates their motion. The potential has no explicit electrons. The runs last tens of picoseconds in small boxes, so surviving them shows that nothing happens quickly, and says nothing of slow decomposition.

Polymorph F2 has several orderings. Only F2-67 was run, and it stands for orderings that have 94% of the weight at 300 K. No run is long enough for the orderings to come to equilibrium, so each keeps the one that it began with unless atoms are seen to move.

### The box

Relaxed again in the learned potential, the cell has 45 atoms, with a = 5.464, b = 6.750 and c = 16.616 Å, α = 89.9°, β = 84.8° and γ = 89.3°. Its volume is 13.563 Å³ per atom, 0.5% more than in r²SCAN+rVV10. This is the smallest cell with its shortest edges, and all directions below refer to it.

| Atom | Element | x | y | z |
| --- | --- | --- | --- | --- |
| 1 | Sm | 0.3189 | 0.0059 | 0.9061 |
| 2 | Sm | 0.8388 | 0.0053 | 0.7044 |
| 3 | Sc | 0.0954 | 0.5019 | 0.9844 |
| 4 | Sm | 0.5875 | 0.5059 | 0.8076 |
| 5 | F | 0.0839 | 0.9896 | 0.8043 |
| 6 | F | 0.5868 | 0.9756 | 0.9948 |
| 7 | F | 0.8925 | 0.3382 | 0.7281 |
| 8 | F | 0.7707 | 0.6671 | 0.6879 |
| 9 | F | 0.3944 | 0.3374 | 0.9243 |
| 10 | F | 0.0227 | 0.1930 | 0.9928 |
| 11 | F | 0.8009 | 0.5032 | 0.0649 |
| 12 | F | 0.2846 | 0.5515 | 0.7271 |
| 13 | F | 0.8814 | 0.4840 | 0.8933 |
| 14 | F | 0.5132 | 0.1778 | 0.7882 |
| 15 | F | 0.6385 | 0.8412 | 0.8197 |
| 16 | Mg | 0.3281 | 0.0132 | 0.5406 |
| 17 | Sc | 0.8089 | 0.0073 | 0.3958 |
| 18 | In | 0.0826 | 0.5106 | 0.6303 |
| 19 | In | 0.6238 | 0.5090 | 0.4504 |
| 20 | F | 0.0584 | 0.9987 | 0.4727 |
| 21 | F | 0.5729 | 0.0405 | 0.6156 |
| 22 | F | 0.8801 | 0.3193 | 0.3768 |
| 23 | F | 0.8699 | 0.6954 | 0.3737 |
| 24 | F | 0.4070 | 0.5029 | 0.5580 |
| 25 | F | 0.1385 | 0.8250 | 0.6164 |
| 26 | F | 0.1112 | 0.2005 | 0.6083 |
| 27 | F | 0.3478 | 0.5163 | 0.3779 |
| 28 | F | 0.8989 | 0.5125 | 0.5274 |
| 29 | F | 0.5432 | 0.1914 | 0.4649 |
| 30 | F | 0.5529 | 0.8273 | 0.4710 |
| 31 | In | 0.3616 | 0.0057 | 0.2142 |
| 32 | Mg | 0.8356 | 0.0014 | 0.0683 |
| 33 | Mg | 0.0848 | 0.5068 | 0.3053 |
| 34 | Sc | 0.5534 | 0.5042 | 0.1612 |
| 35 | F | 0.1068 | 0.0185 | 0.1350 |
| 36 | F | 0.5846 | 0.0061 | 0.3062 |
| 37 | F | 0.6189 | 0.1904 | 0.1391 |
| 38 | F | 0.2986 | 0.6677 | 0.8947 |
| 39 | F | 0.3030 | 0.3242 | 0.2356 |
| 40 | F | 0.2927 | 0.6885 | 0.2324 |
| 41 | F | 0.0792 | 0.0067 | 0.3061 |
| 42 | F | 0.3055 | 0.5064 | 0.0777 |
| 43 | F | 0.8139 | 0.4985 | 0.2351 |
| 44 | F | 0.6291 | 0.8167 | 0.1442 |
| 45 | F | 0.0426 | 0.8092 | 0.0020 |

It was repeated 3×2×1 times, which gives 270 atoms and a box 13.5 Å wide at its narrowest. The time step was 2 fs, set by the lightest atom.

### Heating until it flows

Three independent runs began at 100 K and were heated at 20 K/ps at zero pressure, with the cell free to change size and shape. The first run's table has every element. Each row is a mean over 2 ps. An element's order is the projection of its 20 strongest Bragg amplitudes on those of the crystal at rest, Re Σ F(hkl) F₀(hkl)* / Σ |F₀(hkl)|². Vibration lowers it gently, and melting takes it to 0. Its move is the mean squared shift, in Å², of its atoms' mean positions since two rows before. The order counts as lost from where its mean over the atoms stays under 0.25, which sliding layers or turning groups can bring about too. The box flows from where every element's move stays over 1.5 Å².

| T (K) | Enthalpy (meV/atom) | V (Å³/atom) | Sm order | Sc order | F order | Mg order | In order | Mean order | Sm move | Sc move | F move | Mg move | In move |
| --- | --- | --- | --- | --- | --- | --- | --- | --- | --- | --- | --- | --- | --- |
| 120 | 0.0 | 13.590 | 1.00 | 1.00 | 0.98 | 1.00 | 1.00 | 0.98 | 0.00 | 0.00 | 0.00 | 0.00 | 0.00 |
| 160 | 10.3 | 13.621 | 1.00 | 1.00 | 0.97 | 0.99 | 1.00 | 0.98 | 0.00 | 0.00 | 0.00 | 0.00 | 0.00 |
| 200 | 20.3 | 13.669 | 0.99 | 0.99 | 0.97 | 0.99 | 1.00 | 0.97 | 0.00 | 0.00 | 0.00 | 0.00 | 0.00 |
| 240 | 29.7 | 13.616 | 0.99 | 0.99 | 0.95 | 0.99 | 0.99 | 0.96 | 0.00 | 0.00 | 0.00 | 0.00 | 0.00 |
| 280 | 43.1 | 13.679 | 0.99 | 0.99 | 0.94 | 0.99 | 0.99 | 0.96 | 0.00 | 0.00 | 0.00 | 0.00 | 0.00 |
| 320 | 55.7 | 13.648 | 0.98 | 0.99 | 0.92 | 0.99 | 0.99 | 0.94 | 0.00 | 0.00 | 0.00 | 0.00 | 0.00 |
| 360 | 63.6 | 13.672 | 0.98 | 0.99 | 0.92 | 0.99 | 0.99 | 0.94 | 0.00 | 0.00 | 0.00 | 0.00 | 0.00 |
| 400 | 75.5 | 13.687 | 0.99 | 0.99 | 0.92 | 0.98 | 0.99 | 0.94 | 0.00 | 0.00 | 0.00 | 0.00 | 0.00 |
| 440 | 83.3 | 13.692 | 0.98 | 0.99 | 0.92 | 0.98 | 0.99 | 0.93 | 0.00 | 0.00 | 0.00 | 0.00 | 0.00 |
| 480 | 92.0 | 13.761 | 0.98 | 0.99 | 0.90 | 0.98 | 0.98 | 0.92 | 0.00 | 0.00 | 0.00 | 0.00 | 0.00 |
| 520 | 104.8 | 13.759 | 0.98 | 0.98 | 0.88 | 0.98 | 0.98 | 0.90 | 0.00 | 0.00 | 0.02 | 0.00 | 0.00 |
| 560 | 117.5 | 13.856 | 0.98 | 0.98 | 0.89 | 0.98 | 0.98 | 0.92 | 0.00 | 0.00 | 0.01 | 0.00 | 0.00 |
| 600 | 128.4 | 13.734 | 0.97 | 0.98 | 0.84 | 0.98 | 0.97 | 0.88 | 0.00 | 0.00 | 0.03 | 0.00 | 0.00 |
| 640 | 133.7 | 13.816 | 0.97 | 0.98 | 0.84 | 0.97 | 0.98 | 0.88 | 0.00 | 0.00 | 0.03 | 0.00 | 0.00 |
| 680 | 144.9 | 13.756 | 0.97 | 0.98 | 0.84 | 0.97 | 0.98 | 0.88 | 0.00 | 0.00 | 0.02 | 0.00 | 0.00 |
| 720 | 164.0 | 13.832 | 0.96 | 0.98 | 0.82 | 0.97 | 0.98 | 0.86 | 0.01 | 0.00 | 0.02 | 0.00 | 0.00 |
| 760 | 169.4 | 13.860 | 0.97 | 0.97 | 0.83 | 0.97 | 0.97 | 0.87 | 0.00 | 0.00 | 0.03 | 0.00 | 0.00 |
| 800 | 188.6 | 13.959 | 0.97 | 0.97 | 0.83 | 0.97 | 0.97 | 0.87 | 0.00 | 0.00 | 0.03 | 0.00 | 0.00 |
| 840 | 192.6 | 13.928 | 0.96 | 0.97 | 0.82 | 0.96 | 0.97 | 0.86 | 0.00 | 0.00 | 0.01 | 0.00 | 0.00 |
| 880 | 201.7 | 13.955 | 0.96 | 0.97 | 0.81 | 0.96 | 0.96 | 0.85 | 0.00 | 0.00 | 0.05 | 0.00 | 0.00 |
| 920 | 216.6 | 13.965 | 0.94 | 0.97 | 0.79 | 0.96 | 0.97 | 0.84 | 0.02 | 0.00 | 0.11 | 0.00 | 0.00 |
| 960 | 222.6 | 13.966 | 0.95 | 0.97 | 0.77 | 0.95 | 0.97 | 0.82 | 0.02 | 0.00 | 0.31 | 0.00 | 0.00 |
| 1000 | 241.7 | 14.025 | 0.94 | 0.96 | 0.77 | 0.94 | 0.97 | 0.82 | 0.01 | 0.00 | 0.28 | 0.00 | 0.00 |
| 1040 | 236.2 | 13.835 | 0.93 | 0.96 | 0.77 | 0.96 | 0.96 | 0.82 | 0.01 | 0.00 | 0.17 | 0.00 | 0.00 |
| 1080 | 263.0 | 13.876 | 0.91 | 0.96 | 0.74 | 0.95 | 0.96 | 0.79 | 0.03 | 0.01 | 0.22 | 0.01 | 0.00 |
| 1120 | 266.1 | 14.054 | 0.92 | 0.95 | 0.75 | 0.94 | 0.95 | 0.80 | 0.03 | 0.00 | 0.31 | 0.01 | 0.00 |
| 1160 | 277.8 | 14.067 | 0.92 | 0.94 | 0.72 | 0.94 | 0.94 | 0.78 | 0.07 | 0.01 | 0.52 | 0.01 | 0.01 |
| 1200 | 295.9 | 14.076 | 0.92 | 0.94 | 0.72 | 0.93 | 0.94 | 0.78 | 0.03 | 0.00 | 0.42 | 0.01 | 0.00 |
| 1240 | 317.7 | 14.252 | 0.92 | 0.94 | 0.70 | 0.92 | 0.94 | 0.76 | 0.04 | 0.01 | 0.51 | 0.02 | 0.01 |
| 1280 | 346.9 | 14.352 | 0.92 | 0.92 | 0.67 | 0.90 | 0.93 | 0.73 | 0.04 | 0.02 | 0.42 | 0.02 | 0.01 |
| 1320 | 346.5 | 14.287 | 0.92 | 0.91 | 0.67 | 0.91 | 0.92 | 0.74 | 0.04 | 0.02 | 0.52 | 0.02 | 0.02 |
| 1360 | 351.3 | 14.351 | 0.90 | 0.91 | 0.65 | 0.90 | 0.91 | 0.72 | 0.03 | 0.03 | 0.83 | 0.03 | 0.03 |
| 1400 | 365.5 | 14.360 | 0.90 | 0.90 | 0.62 | 0.89 | 0.90 | 0.69 | 0.06 | 0.03 | 1.32 | 0.02 | 0.03 |
| 1440 | 394.6 | 14.452 | 0.89 | 0.88 | 0.58 | 0.88 | 0.89 | 0.66 | 0.03 | 0.03 | 1.13 | 0.04 | 0.04 |
| 1480 | 400.2 | 14.548 | 0.87 | 0.83 | 0.53 | 0.84 | 0.86 | 0.61 | 0.11 | 0.07 | 1.55 | 0.06 | 0.07 |
| 1520 | 402.0 | 14.739 | 0.88 | 0.85 | 0.54 | 0.84 | 0.88 | 0.62 | 0.03 | 0.06 | 1.81 | 0.05 | 0.06 |
| 1560 | 423.2 | 14.394 | 0.85 | 0.85 | 0.56 | 0.85 | 0.88 | 0.64 | 0.12 | 0.07 | 2.32 | 0.06 | 0.10 |
| 1600 | 448.1 | 14.783 | 0.85 | 0.83 | 0.48 | 0.81 | 0.80 | 0.57 | 0.11 | 0.08 | 2.70 | 0.09 | 0.17 |
| 1640 | 458.6 | 14.736 | 0.84 | 0.84 | 0.49 | 0.81 | 0.84 | 0.58 | 0.13 | 0.06 | 3.07 | 0.08 | 0.08 |
| 1680 | 479.9 | 14.754 | 0.85 | 0.82 | 0.49 | 0.79 | 0.83 | 0.57 | 0.13 | 0.11 | 2.90 | 0.10 | 0.17 |
| 1720 | 494.1 | 14.811 | 0.83 | 0.82 | 0.48 | 0.82 | 0.81 | 0.57 | 0.09 | 0.06 | 3.37 | 0.09 | 0.05 |
| 1760 | 501.9 | 14.698 | 0.85 | 0.83 | 0.48 | 0.82 | 0.81 | 0.57 | 0.08 | 0.08 | 4.79 | 0.11 | 0.09 |
| 1800 | 526.6 | 14.904 | 0.79 | 0.76 | 0.42 | 0.71 | 0.78 | 0.51 | 0.12 | 0.16 | 5.20 | 0.25 | 0.18 |
| 1840 | 548.5 | 15.180 | 0.70 | 0.58 | 0.27 | 0.57 | 0.62 | 0.37 | 0.29 | 0.75 | 4.93 | 0.99 | 0.53 |
| 1880 | 587.4 | 15.753 | 0.49 | 0.36 | 0.15 | 0.18 | 0.36 | 0.20 | 1.73 | 1.97 | 8.07 | 4.82 | 3.41 |
| 1920 | 630.8 | 16.201 | 0.10 | 0.07 | 0.01 | -0.04 | 0.08 | 0.02 | 6.59 | 5.99 | 12.78 | 9.47 | 5.84 |
| 1960 | 629.9 | 16.164 | -0.01 | 0.04 | -0.01 | -0.03 | 0.00 | -0.01 | 10.45 | 7.82 | 13.60 | 9.79 | 6.38 |
| 2000 | 644.1 | 16.327 | 0.00 | -0.02 | 0.00 | 0.03 | -0.01 | 0.00 | 8.52 | 6.00 | 15.48 | 11.32 | 6.55 |
| 2040 | 648.6 | 16.388 | 0.07 | 0.04 | 0.01 | 0.00 | -0.01 | 0.01 | 7.50 | 8.07 | 15.70 | 15.49 | 8.76 |
| 2080 | 684.4 | 16.605 | -0.01 | -0.01 | 0.01 | 0.05 | 0.02 | 0.01 | 13.18 | 11.90 | 18.88 | 14.71 | 10.51 |

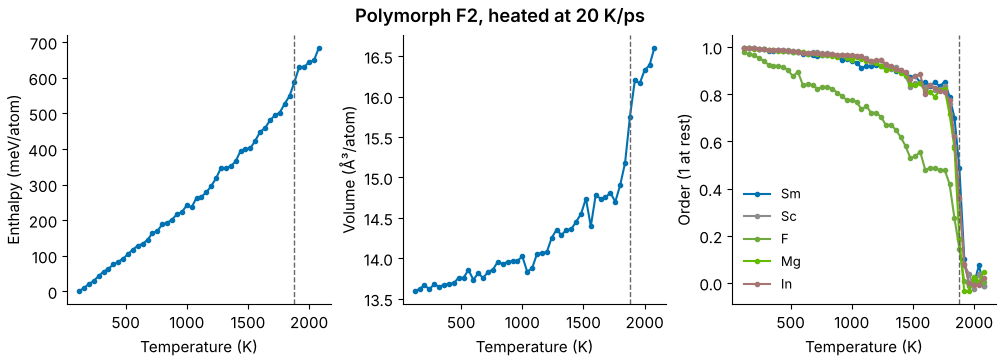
The enthalpy (from the first point), volume and each element's order as polymorph F2 is heated at 20 K/ps in the learned potential. The dashed line, at 1880 K, is where the order's mean over the atoms falls under 0.25 for good.

Heated at 20 K/ps, the crystal lost its order at about 1880 K and flowed from there. A perfect crystal with no surface superheats at this rate, so it would melt below where it flowed.

Another run, with the order's mean over the atoms, and the least move among the elements:

| T (K) | Enthalpy (meV/atom) | V (Å³/atom) | Mean order | Move |
| --- | --- | --- | --- | --- |
| 120 | 0.0 | 13.623 | 0.98 | 0.00 |
| 160 | 10.7 | 13.611 | 0.97 | 0.00 |
| 200 | 18.8 | 13.623 | 0.97 | 0.00 |
| 240 | 29.5 | 13.643 | 0.96 | 0.00 |
| 280 | 39.9 | 13.641 | 0.96 | 0.00 |
| 320 | 52.9 | 13.669 | 0.95 | 0.00 |
| 360 | 64.4 | 13.686 | 0.95 | 0.00 |
| 400 | 75.4 | 13.731 | 0.94 | 0.00 |
| 440 | 88.1 | 13.751 | 0.92 | 0.00 |
| 480 | 94.6 | 13.758 | 0.91 | 0.00 |
| 520 | 107.4 | 13.796 | 0.91 | 0.00 |
| 560 | 125.2 | 13.825 | 0.89 | 0.00 |
| 600 | 123.4 | 13.742 | 0.87 | 0.00 |
| 640 | 139.2 | 13.717 | 0.87 | 0.00 |
| 680 | 149.1 | 13.806 | 0.86 | 0.00 |
| 720 | 154.3 | 13.889 | 0.87 | 0.00 |
| 760 | 172.5 | 13.822 | 0.87 | 0.00 |
| 800 | 183.8 | 13.900 | 0.88 | 0.00 |
| 840 | 190.0 | 13.942 | 0.86 | 0.00 |
| 880 | 196.0 | 13.920 | 0.85 | 0.00 |
| 920 | 214.6 | 13.965 | 0.82 | 0.00 |
| 960 | 235.0 | 13.944 | 0.82 | 0.00 |
| 1000 | 237.6 | 13.899 | 0.82 | 0.00 |
| 1040 | 238.4 | 13.959 | 0.81 | 0.00 |
| 1080 | 266.6 | 13.987 | 0.79 | 0.00 |
| 1120 | 282.3 | 14.018 | 0.78 | 0.01 |
| 1160 | 295.0 | 14.109 | 0.76 | 0.01 |
| 1200 | 297.6 | 14.123 | 0.76 | 0.00 |
| 1240 | 309.0 | 14.094 | 0.77 | 0.01 |
| 1280 | 324.7 | 14.141 | 0.73 | 0.01 |
| 1320 | 340.9 | 14.268 | 0.75 | 0.01 |
| 1360 | 335.8 | 14.203 | 0.76 | 0.01 |
| 1400 | 347.2 | 14.257 | 0.75 | 0.01 |
| 1440 | 369.6 | 14.244 | 0.72 | 0.02 |
| 1480 | 371.3 | 14.289 | 0.73 | 0.01 |
| 1520 | 404.2 | 14.529 | 0.68 | 0.03 |
| 1560 | 436.8 | 14.548 | 0.64 | 0.04 |
| 1600 | 445.0 | 14.658 | 0.66 | 0.04 |
| 1640 | 444.4 | 14.573 | 0.63 | 0.07 |
| 1680 | 474.9 | 14.655 | 0.59 | 0.04 |
| 1720 | 497.1 | 14.698 | 0.54 | 0.10 |
| 1760 | 504.3 | 15.038 | 0.54 | 0.07 |
| 1800 | 548.3 | 15.077 | 0.38 | 0.28 |
| 1840 | 579.7 | 15.625 | 0.16 | 1.94 |
| 1880 | 620.4 | 16.579 | 0.04 | 6.39 |
| 1920 | 639.6 | 16.848 | 0.02 | 6.10 |
| 1960 | 671.1 | 17.123 | 0.00 | 6.10 |
| 2000 | 672.9 | 16.884 | 0.01 | 5.58 |
| 2040 | 657.3 | 16.722 | 0.01 | 5.70 |

Another run, with the order's mean over the atoms, and the least move among the elements:

| T (K) | Enthalpy (meV/atom) | V (Å³/atom) | Mean order | Move |
| --- | --- | --- | --- | --- |
| 120 | 0.0 | 13.630 | 0.98 | 0.00 |
| 160 | 10.5 | 13.651 | 0.98 | 0.00 |
| 200 | 20.2 | 13.614 | 0.97 | 0.00 |
| 240 | 30.7 | 13.621 | 0.96 | 0.00 |
| 280 | 41.7 | 13.649 | 0.95 | 0.00 |
| 320 | 51.8 | 13.710 | 0.95 | 0.00 |
| 360 | 63.5 | 13.731 | 0.95 | 0.00 |
| 400 | 74.8 | 13.703 | 0.93 | 0.00 |
| 440 | 84.4 | 13.744 | 0.93 | 0.00 |
| 480 | 96.4 | 13.715 | 0.90 | 0.00 |
| 520 | 102.0 | 13.689 | 0.89 | 0.00 |
| 560 | 119.0 | 13.662 | 0.86 | 0.00 |
| 600 | 127.7 | 13.684 | 0.85 | 0.00 |
| 640 | 139.2 | 13.827 | 0.86 | 0.00 |
| 680 | 150.3 | 13.802 | 0.86 | 0.00 |
| 720 | 158.2 | 13.797 | 0.85 | 0.00 |
| 760 | 167.7 | 13.700 | 0.83 | 0.00 |
| 800 | 182.2 | 13.729 | 0.82 | 0.01 |
| 840 | 192.9 | 13.758 | 0.82 | 0.00 |
| 880 | 199.8 | 13.785 | 0.82 | 0.00 |
| 920 | 211.8 | 13.814 | 0.82 | 0.00 |
| 960 | 224.0 | 13.975 | 0.84 | 0.00 |
| 1000 | 241.5 | 13.947 | 0.82 | 0.00 |
| 1040 | 254.8 | 14.077 | 0.82 | 0.00 |
| 1080 | 263.9 | 14.066 | 0.81 | 0.00 |
| 1120 | 270.3 | 14.036 | 0.81 | 0.00 |
| 1160 | 280.1 | 14.068 | 0.80 | 0.01 |
| 1200 | 296.5 | 14.230 | 0.79 | 0.00 |
| 1240 | 312.6 | 14.132 | 0.76 | 0.01 |
| 1280 | 328.3 | 14.151 | 0.75 | 0.01 |
| 1320 | 339.6 | 14.259 | 0.74 | 0.01 |
| 1360 | 336.1 | 14.152 | 0.75 | 0.01 |
| 1400 | 353.4 | 14.296 | 0.73 | 0.02 |
| 1440 | 354.8 | 14.277 | 0.73 | 0.01 |
| 1480 | 393.0 | 14.269 | 0.70 | 0.01 |
| 1520 | 435.1 | 14.610 | 0.62 | 0.05 |
| 1560 | 432.9 | 14.575 | 0.62 | 0.04 |
| 1600 | 453.5 | 14.709 | 0.57 | 0.07 |
| 1640 | 469.0 | 14.668 | 0.59 | 0.05 |
| 1680 | 475.7 | 14.645 | 0.61 | 0.05 |
| 1720 | 494.9 | 14.905 | 0.55 | 0.08 |
| 1760 | 510.0 | 14.807 | 0.52 | 0.08 |
| 1800 | 515.0 | 14.912 | 0.55 | 0.10 |
| 1840 | 549.3 | 15.078 | 0.48 | 0.14 |
| 1880 | 584.8 | 15.719 | 0.20 | 0.84 |
| 1920 | 645.7 | 16.119 | 0.05 | 2.78 |
| 1960 | 619.5 | 16.161 | 0.00 | 5.22 |
| 2000 | 660.1 | 16.312 | 0.01 | 6.76 |
| 2040 | 676.4 | 17.060 | 0.01 | 7.44 |
| 2080 | 684.0 | 17.126 | 0.01 | 7.39 |

Read in the same way, the runs give:

| Run | Order lost (K) | Flows (K) |
| --- | --- | --- |
| 1 | 1880 | 1880 |
| 2 | 1840 | 1840 |
| 3 | 1880 | 1920 |

Over 3 independent heating runs the order was lost at 1867 ± 20 K. That error is the runs' scatter, and leaves out the potential's own. It is the standard error of the mean, or half the step between rows if that is larger.

### The crystal beside its own melt

A second copy of the box was melted, and cooled to 1360 K. That melt and the crystal were each followed there for 8 ps at zero pressure. The enthalpy is from the crystal at rest. Errors are from five blocks, and are doubled, since blocks so short are correlated.

|  | Enthalpy (meV/atom) | V (Å³/atom) |
| --- | --- | --- |
| Crystal | 386.5 ± 5.1 | 14.319 ± 0.113 |
| Melt | 473.4 ± 8.1 | 15.841 ± 0.221 |

So the heat of melting at that temperature is 473.4 − 386.5 = 87 ± 10 meV per atom, and the volume changes by 15.841/14.319 − 1 = 11%. A melt that is thick at that temperature may not have had time to settle, which those errors leave out.

A surface takes away the barrier to melting, so such a melt was stacked on a slab of the crystal 33.1 Å thick, cut across the a axis where that leaves the least dipole. That gave 810 atoms, 53.0 Å long, with two interfaces of 234 Å². Copies settled for 4 ps at each temperature and then ran for 40 ps at zero pressure. Melting takes up heat and freezing gives it out, so the enthalpy shows which side grows. The table has it in meV per atom, from the mean of each run's first three values.

| Time (ps) | 1080 K | 1210 K | 1340 K | 1480 K | 1610 K | 1750 K |
| --- | --- | --- | --- | --- | --- | --- |
| 1 | -1.1 | -3.3 | 3.0 | -1.5 | -11.1 | -20.8 |
| 3 | -0.6 | -4.9 | -3.0 | -5.1 | -5.0 | 11.7 |
| 5 | 1.7 | 8.1 | 0.0 | 6.6 | 16.2 | 9.1 |
| 7 | -5.4 | 3.9 | 4.5 | 1.4 | 20.9 | 21.5 |
| 9 | -12.9 | -2.5 | 7.5 | 1.8 | 29.7 | 25.5 |
| 11 | -6.5 | -5.4 | 8.2 | -2.8 | 34.4 | 17.3 |
| 13 | -3.6 | -2.9 | -0.3 | 2.8 | 15.1 | 27.6 |
| 15 | -0.3 | 9.3 | 2.3 | 6.2 | 27.2 | 22.8 |
| 17 | 0.6 | 0.9 | 12.8 | -3.7 | 21.9 | 4.3 |
| 19 | -6.3 | 3.7 | 2.5 | 4.8 | 32.0 | 18.0 |
| 21 | -12.1 | -7.7 | 3.3 | 14.9 | 22.6 | 25.0 |
| 23 | -14.2 | -6.4 | -6.2 | 19.1 | 24.6 | 24.5 |
| 25 | -7.9 | -8.0 | -2.6 | 17.8 | 29.2 | 4.8 |
| 27 | -6.3 | -4.7 | -5.4 | 16.8 | 31.1 | 14.2 |
| 29 | 1.8 | 2.8 | -0.9 | 23.9 | 29.2 | 23.9 |
| 31 | -5.8 | -3.9 | -0.4 | 20.3 | 29.6 | 8.2 |
| 33 | -6.4 | -0.4 | 9.1 | 24.9 | 34.5 | 13.5 |
| 35 | -7.9 | -7.2 | 6.5 | 33.5 | 31.8 | 19.2 |
| 37 | -17.9 | -2.0 | 7.0 | 29.7 | 37.1 | 14.9 |
| 39 | -13.6 | -9.5 | 0.9 | 29.8 | 35.4 | 19.6 |

The mean of the last three values, over the heat of melting of 87 meV per atom, is the run's rise, which is about the share of the box that melted between those times. It misses what melted sooner, so it can be small in a hot run whose slab has gone. Its error is from the scatter between successive values, taken 1.6 times since they are correlated. The table also gives the share of each element's atoms in the slab that ended within 1.5 Å of where they began, and the share of the melt's atoms within 0.7 Å of the crystal's lattice, carried on beyond its faces, at the start and at the end. A run melts if its rise is over 6% and over twice its error. If instead no element kept 30% of its places, its slab counts as gone, by melting while it settled, provided that a colder run melted. Otherwise it has only left its places, as sliding would do too. It grows if half the melt ends on the lattice, or if the enthalpy fell by 6% and the share on the lattice rose by 10 points, since a cold melt also gives out heat by relaxing.

| T (K) | Rise (%) | Sm kept (%) | Sc kept (%) | F kept (%) | Mg kept (%) | In kept (%) | Melt on the lattice (%) | Verdict |
| --- | --- | --- | --- | --- | --- | --- | --- | --- |
| 1080 | -15 ± 6 | 100 | 97 | 73 | 94 | 89 | 7 to 7 | steady |
| 1210 | -7 ± 7 | 100 | 92 | 57 | 94 | 97 | 10 to 13 | steady |
| 1340 | 6 ± 6 | 86 | 86 | 32 | 86 | 86 | 6 to 12 | steady |
| 1480 | 36 ± 6 | 44 | 44 | 8 | 31 | 47 | 7 to 5 | melts |
| 1610 | 40 ± 9 | 0 | 3 | 1 | 0 | 0 | 5 to 4 | melts |
| 1750 | 21 ± 13 | 0 | 0 | 1 | 0 | 0 | 5 to 3 | slab gone |

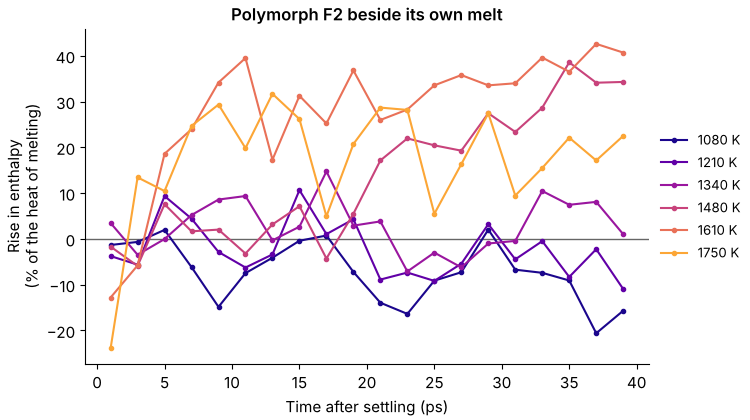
The enthalpy of a box of polymorph F2 and its melt against time, at 6 temperatures, from each run's start and as a share of the heat of melting. A rising line is melting, and a falling one is growth or a relaxing melt. A level line is a slab that neither melts nor grows, or one that has already gone. At 1750 K the slab had gone, but any rise from the run's start to its end is too small or too uncertain to show by itself that it melted.

Beside its own melt it melted from 1480 K, and at 1340 K did not clearly melt in 40 ps. It was never seen to grow, so the melting point may be well below 1480 K, and below runs in which the slab stood. A complex crystal grows far more slowly than it melts, and a slab this thin can melt a little below the bulk. This is melting to a liquid of the same composition, and a real sample may first split into other compounds, which takes longer than any of these runs.

### Runs at fixed temperatures

Independent runs began from the crystal at rest. Each settled for 10 ps and was measured for 20 ps at zero pressure, and then ran for 20 ps in its mean cell with a weak thermostat, so that the vibrations are undisturbed. The temperatures were chosen from the runs above. The enthalpy is measured from the crystal at rest, and errors are from five blocks.

| T set (K) | T found (K) | Enthalpy (meV/atom) | V (Å³/atom) | a (Å) | b (Å) | c (Å) | α (°) | β (°) | γ (°) |
| --- | --- | --- | --- | --- | --- | --- | --- | --- | --- |
| 300 | 298 | 78.1 ± 0.6 | 13.673 ± 0.007 | 5.461 ± 0.005 | 6.785 ± 0.004 | 16.667 ± 0.013 | 89.88 ± 0.12 | 85.14 ± 0.02 | 89.60 ± 0.10 |
| 550 | 539 | 142.8 ± 2.7 | 13.767 ± 0.007 | 5.463 ± 0.009 | 6.819 ± 0.002 | 16.685 ± 0.025 | 90.11 ± 0.25 | 85.37 ± 0.05 | 90.06 ± 0.19 |
| 825 | 824 | 220.8 ± 1.2 | 13.792 ± 0.011 | 5.418 ± 0.009 | 6.829 ± 0.011 | 16.813 ± 0.030 | 90.21 ± 0.25 | 86.30 ± 0.10 | 89.91 ± 0.21 |
| 1100 | 1105 | 301.4 ± 3.1 | 14.026 ± 0.019 | 5.485 ± 0.015 | 6.855 ± 0.010 | 16.825 ± 0.061 | 89.38 ± 0.14 | 86.51 ± 0.11 | 89.34 ± 0.18 |
| 1350 | 1355 | 382.3 ± 2.4 | 14.237 ± 0.027 | 5.512 ± 0.009 | 6.883 ± 0.013 | 16.911 ± 0.043 | 89.82 ± 0.23 | 87.80 ± 0.21 | 90.88 ± 0.43 |

A run that is still changing shows a drift. These are successive tenths of each measured stretch, as the enthalpy in meV per atom and V in Å³ per atom.

| Tenth | 300 K | 550 K | 825 K | 1100 K | 1350 K |
| --- | --- | --- | --- | --- | --- |
| 1 | 76.6, 13.671 | 138.9, 13.758 | 224.3, 13.823 | 317.1, 14.088 | 386.7, 14.203 |
| 2 | 77.5, 13.693 | 143.3, 13.757 | 218.4, 13.737 | 303.9, 14.046 | 368.7, 14.131 |
| 3 | 80.0, 13.687 | 150.1, 13.793 | 228.5, 13.800 | 300.0, 13.993 | 389.4, 14.239 |
| 4 | 77.1, 13.610 | 143.5, 13.793 | 220.1, 13.759 | 285.9, 13.948 | 391.6, 14.393 |
| 5 | 77.1, 13.684 | 135.3, 13.820 | 219.4, 13.805 | 295.4, 13.995 | 381.9, 14.278 |
| 6 | 77.7, 13.703 | 133.6, 13.712 | 215.6, 13.850 | 298.3, 13.999 | 385.3, 14.244 |
| 7 | 80.1, 13.695 | 140.1, 13.756 | 224.3, 13.736 | 307.5, 14.043 | 385.3, 14.256 |
| 8 | 80.4, 13.651 | 142.3, 13.752 | 220.2, 13.798 | 304.6, 14.017 | 379.4, 14.260 |
| 9 | 77.6, 13.653 | 151.1, 13.760 | 212.3, 13.761 | 293.8, 13.989 | 370.3, 14.218 |
| 10 | 77.0, 13.685 | 149.5, 13.765 | 225.3, 13.856 | 307.0, 14.145 | 384.5, 14.151 |

Straight lines were put through the runs at 300, 550 and 825 K. They take the two coldest runs, and further ones for as long as the framework stands, no element diffuses and the relaxed frame stays within 3 meV per atom of the coldest's (below). A line's slope is Σ (T − T̄) y / Σ (T − T̄)², where T is the temperature found and Σ (T − T̄)² = 138661 K². With y = ln V, the volume's expansion is 2.245/138661 = 16 ± 6 × 10⁻⁶/K. The same for a, b and c gives -15 ± 9, 12 ± 5 and 17 ± 6 × 10⁻⁶/K. With y the enthalpy in meV, the heat capacity is 37628/138661 = 0.2714 meV/K per atom, or 3.15 ± 0.03 k. The errors are from the blocks' errors, or from the points' scatter about the line where that is larger. These are means over that range with classical nuclei, and a classical harmonic crystal has exactly 3 k.

### Whether it survives

The last frame of each run was relaxed at 0 K, cell and all. A crystal that only vibrated returns to its starting energy, one that gathered defects ends above it, and an end below it is a lower structure or distortion that this box can hold. The framework counts as standing if the order's mean over the atoms is over 0.2 and some element's is over 0.3.

| T (K) | Sm order | Sc order | F order | Mg order | In order | Mean order | Relaxed energy (meV/atom) | Relaxed V (Å³/atom) | Atoms off their sites |
| --- | --- | --- | --- | --- | --- | --- | --- | --- | --- |
| 300 | 0.99 | 0.99 | 0.93 | 0.99 | 0.99 | 0.95 | 0.0 | 13.564 | 0 |
| 550 | 0.98 | 0.98 | 0.87 | 0.98 | 0.98 | 0.90 | 0.0 | 13.562 | 0 |
| 825 | 0.91 | 0.97 | 0.77 | 0.96 | 0.97 | 0.82 | 2.4 | 13.401 | 21 F |
| 1100 | 0.92 | 0.95 | 0.73 | 0.94 | 0.95 | 0.79 | -0.4 | 13.358 | 19 F |
| 1350 | 0.90 | 0.92 | 0.66 | 0.90 | 0.92 | 0.72 | 2.1 | 13.486 | 22 F |

The framework stood for 50 ps at 300, 550, 825, 1100 and 1350 K. Relaxed at 0 K, the last frame from 300 and 550 K returned to the starting structure. That from 825 K ended 2.4 meV per atom above the starting structure, with 21 atoms more than 0.7 Å from any starting site of their element, and 1350 K gave a higher state too. That from 1100 K ended level with the starting structure, with 19 atoms more than 0.7 Å from any starting site of their element. F diffused through the standing framework at 1100 and 1350 K, with D = 3.7 × 10⁻⁶ cm²/s at 1350 K. F changed place at 825 K without travelling far, whether by hops, by groups that turn or by a part that slid.

### Thermal motion

The atoms' paths were followed over the last 40 ps of each run.

The mean squared displacement of Sm, in Å²:

| Time (ps) | 300 K | 550 K | 825 K | 1100 K | 1350 K |
| --- | --- | --- | --- | --- | --- |
| 0.05 | 0.010 | 0.019 | 0.031 | 0.040 | 0.049 |
| 0.10 | 0.027 | 0.052 | 0.086 | 0.112 | 0.138 |
| 0.15 | 0.039 | 0.074 | 0.132 | 0.169 | 0.216 |
| 0.25 | 0.043 | 0.086 | 0.171 | 0.216 | 0.302 |
| 0.45 | 0.035 | 0.075 | 0.162 | 0.203 | 0.325 |
| 0.75 | 0.030 | 0.063 | 0.148 | 0.187 | 0.297 |
| 1.35 | 0.034 | 0.073 | 0.162 | 0.202 | 0.323 |
| 2.30 | 0.036 | 0.074 | 0.174 | 0.203 | 0.311 |
| 4.00 | 0.033 | 0.066 | 0.188 | 0.205 | 0.300 |
| 6.00 | 0.031 | 0.071 | 0.185 | 0.213 | 0.330 |
| 8.00 | 0.031 | 0.070 | 0.196 | 0.210 | 0.309 |
| 10.00 | 0.033 | 0.069 | 0.198 | 0.214 | 0.291 |
| 12.00 | 0.031 | 0.073 | 0.199 | 0.219 | 0.304 |
| 14.00 | 0.032 | 0.073 | 0.190 | 0.197 | 0.310 |
| 16.00 | 0.032 | 0.063 | 0.201 | 0.210 | 0.326 |

The mean squared displacement of Sc, in Å²:

| Time (ps) | 300 K | 550 K | 825 K | 1100 K | 1350 K |
| --- | --- | --- | --- | --- | --- |
| 0.05 | 0.020 | 0.037 | 0.059 | 0.080 | 0.099 |
| 0.10 | 0.027 | 0.052 | 0.087 | 0.125 | 0.165 |
| 0.15 | 0.031 | 0.058 | 0.100 | 0.145 | 0.200 |
| 0.25 | 0.032 | 0.063 | 0.110 | 0.160 | 0.231 |
| 0.45 | 0.028 | 0.057 | 0.099 | 0.143 | 0.222 |
| 0.75 | 0.025 | 0.050 | 0.087 | 0.129 | 0.209 |
| 1.35 | 0.028 | 0.053 | 0.094 | 0.133 | 0.219 |
| 2.30 | 0.029 | 0.057 | 0.099 | 0.138 | 0.217 |
| 4.00 | 0.027 | 0.050 | 0.099 | 0.139 | 0.225 |
| 6.00 | 0.029 | 0.055 | 0.099 | 0.140 | 0.220 |
| 8.00 | 0.028 | 0.053 | 0.096 | 0.149 | 0.222 |
| 10.00 | 0.027 | 0.057 | 0.095 | 0.133 | 0.230 |
| 12.00 | 0.028 | 0.054 | 0.100 | 0.158 | 0.224 |
| 14.00 | 0.029 | 0.057 | 0.098 | 0.141 | 0.227 |
| 16.00 | 0.027 | 0.053 | 0.099 | 0.152 | 0.237 |

The mean squared displacement of F, in Å²:

| Time (ps) | 300 K | 550 K | 825 K | 1100 K | 1350 K |
| --- | --- | --- | --- | --- | --- |
| 0.05 | 0.053 | 0.098 | 0.150 | 0.203 | 0.252 |
| 0.10 | 0.098 | 0.183 | 0.274 | 0.378 | 0.479 |
| 0.15 | 0.111 | 0.208 | 0.310 | 0.436 | 0.573 |
| 0.25 | 0.106 | 0.205 | 0.309 | 0.446 | 0.628 |
| 0.45 | 0.099 | 0.209 | 0.320 | 0.466 | 0.704 |
| 0.75 | 0.098 | 0.208 | 0.329 | 0.496 | 0.794 |
| 1.35 | 0.101 | 0.221 | 0.372 | 0.577 | 0.993 |
| 2.30 | 0.101 | 0.231 | 0.431 | 0.685 | 1.282 |
| 4.00 | 0.099 | 0.218 | 0.527 | 0.844 | 1.777 |
| 6.00 | 0.098 | 0.227 | 0.614 | 1.018 | 2.339 |
| 8.00 | 0.097 | 0.230 | 0.729 | 1.175 | 2.791 |
| 10.00 | 0.097 | 0.225 | 0.807 | 1.292 | 3.281 |
| 12.00 | 0.095 | 0.226 | 0.882 | 1.483 | 3.703 |
| 14.00 | 0.099 | 0.216 | 0.971 | 1.657 | 4.092 |
| 16.00 | 0.101 | 0.232 | 1.017 | 1.802 | 4.398 |

The mean squared displacement of Mg, in Å²:

| Time (ps) | 300 K | 550 K | 825 K | 1100 K | 1350 K |
| --- | --- | --- | --- | --- | --- |
| 0.05 | 0.032 | 0.060 | 0.097 | 0.135 | 0.173 |
| 0.10 | 0.032 | 0.063 | 0.113 | 0.171 | 0.248 |
| 0.15 | 0.035 | 0.070 | 0.126 | 0.193 | 0.298 |
| 0.25 | 0.037 | 0.073 | 0.132 | 0.198 | 0.323 |
| 0.45 | 0.034 | 0.069 | 0.127 | 0.195 | 0.325 |
| 0.75 | 0.032 | 0.063 | 0.114 | 0.176 | 0.301 |
| 1.35 | 0.033 | 0.066 | 0.120 | 0.180 | 0.315 |
| 2.30 | 0.034 | 0.069 | 0.126 | 0.182 | 0.314 |
| 4.00 | 0.033 | 0.066 | 0.127 | 0.172 | 0.315 |
| 6.00 | 0.036 | 0.066 | 0.124 | 0.177 | 0.297 |
| 8.00 | 0.034 | 0.068 | 0.128 | 0.189 | 0.311 |
| 10.00 | 0.033 | 0.064 | 0.123 | 0.180 | 0.304 |
| 12.00 | 0.032 | 0.074 | 0.132 | 0.190 | 0.310 |
| 14.00 | 0.034 | 0.069 | 0.135 | 0.177 | 0.276 |
| 16.00 | 0.035 | 0.067 | 0.139 | 0.181 | 0.331 |

The mean squared displacement of In, in Å²:

| Time (ps) | 300 K | 550 K | 825 K | 1100 K | 1350 K |
| --- | --- | --- | --- | --- | --- |
| 0.05 | 0.012 | 0.023 | 0.035 | 0.047 | 0.058 |
| 0.10 | 0.028 | 0.053 | 0.085 | 0.117 | 0.149 |
| 0.15 | 0.036 | 0.067 | 0.113 | 0.158 | 0.214 |
| 0.25 | 0.035 | 0.067 | 0.121 | 0.176 | 0.266 |
| 0.45 | 0.028 | 0.056 | 0.100 | 0.148 | 0.242 |
| 0.75 | 0.026 | 0.050 | 0.092 | 0.135 | 0.221 |
| 1.35 | 0.028 | 0.054 | 0.098 | 0.141 | 0.239 |
| 2.30 | 0.031 | 0.059 | 0.105 | 0.143 | 0.240 |
| 4.00 | 0.027 | 0.055 | 0.107 | 0.143 | 0.248 |
| 6.00 | 0.029 | 0.060 | 0.105 | 0.149 | 0.245 |
| 8.00 | 0.028 | 0.059 | 0.107 | 0.138 | 0.247 |
| 10.00 | 0.028 | 0.055 | 0.112 | 0.151 | 0.248 |
| 12.00 | 0.026 | 0.058 | 0.119 | 0.156 | 0.239 |
| 14.00 | 0.029 | 0.059 | 0.102 | 0.143 | 0.257 |
| 16.00 | 0.032 | 0.053 | 0.113 | 0.127 | 0.228 |

U is the variance of an atom's position along one direction, for the atoms that kept to one site, with their mean position over each picosecond within 1 Å of it, and B = 8π²U is the thermal factor that diffraction would measure. Their errors are from the scatter among copies of one site, and from how far the run was off its temperature, and are doubled, since the copies don't move independently. The counts and the furthest move compare an atom's mean position in the last picosecond with that in the first, so they leave out vibration and fast turning. D is a sixth of the slope of the mean squared displacement, between a tenth and four tenths of the run. It is resolved if it's over three times its error, from resampling the atoms, and ten atoms went beyond 2 Å, or if it's over twice its error and five went beyond 6 Å. The element then diffuses if two went beyond 6 Å, and otherwise D is an upper limit. Short of that, it changes place if any atom went beyond 2 Å, and strays if over a quarter of its atoms didn't keep to one site. Otherwise it vibrates, off its site if half its atoms ended over 0.5 Å from any.

| T (K) | Element | Atoms | Kept one site | Median from a site (Å) | U (Å²) | B (Å²) | Over 2 Å | Over 6 Å | Furthest (Å) | D (cm²/s) | Verdict |
| --- | --- | --- | --- | --- | --- | --- | --- | --- | --- | --- | --- |
| 300 | Sm | 18 | 18 | 0.04 | 0.0055 ± 0.0001 | 0.43 ± 0.01 | 0 | 0 | 0.1 | not resolved | vibrates |
| 300 | Sc | 18 | 18 | 0.02 | 0.0046 ± 0.0001 | 0.36 ± 0.01 | 0 | 0 | 0.1 | not resolved | vibrates |
| 300 | F | 198 | 198 | 0.05 | 0.0164 ± 0.0003 | 1.30 ± 0.03 | 0 | 0 | 0.8 | not resolved | vibrates |
| 300 | Mg | 18 | 18 | 0.03 | 0.0055 ± 0.0001 | 0.44 ± 0.01 | 0 | 0 | 0.0 | not resolved | vibrates |
| 300 | In | 18 | 18 | 0.02 | 0.0047 ± 0.0001 | 0.37 ± 0.01 | 0 | 0 | 0.1 | not resolved | vibrates |
| 550 | Sm | 18 | 18 | 0.04 | 0.0115 ± 0.0005 | 0.91 ± 0.04 | 0 | 0 | 0.1 | not resolved | vibrates |
| 550 | Sc | 18 | 18 | 0.03 | 0.0090 ± 0.0004 | 0.71 ± 0.03 | 0 | 0 | 0.1 | not resolved | vibrates |
| 550 | F | 198 | 190 | 0.08 | 0.0349 ± 0.0014 | 2.76 ± 0.11 | 0 | 0 | 0.7 | not resolved | vibrates |
| 550 | Mg | 18 | 18 | 0.03 | 0.0111 ± 0.0005 | 0.87 ± 0.04 | 0 | 0 | 0.1 | not resolved | vibrates |
| 550 | In | 18 | 18 | 0.02 | 0.0092 ± 0.0004 | 0.72 ± 0.03 | 0 | 0 | 0.0 | not resolved | vibrates |
| 825 | Sm | 18 | 18 | 0.22 | 0.0313 ± 0.0012 | 2.47 ± 0.10 | 0 | 0 | 0.5 | not resolved | vibrates |
| 825 | Sc | 18 | 18 | 0.08 | 0.0165 ± 0.0002 | 1.30 ± 0.02 | 0 | 0 | 0.2 | not resolved | vibrates |
| 825 | F | 198 | 159 | 0.14 | 0.0444 ± 0.0004 | 3.50 ± 0.03 | 24 | 0 | 5.8 | at most 6.95e-7 ± 1.50e-7 | changes place |
| 825 | Mg | 18 | 18 | 0.11 | 0.0206 ± 0.0004 | 1.63 ± 0.03 | 0 | 0 | 0.2 | not resolved | vibrates |
| 825 | In | 18 | 18 | 0.07 | 0.0171 ± 0.0003 | 1.35 ± 0.02 | 0 | 0 | 0.2 | not resolved | vibrates |
| 1100 | Sm | 18 | 18 | 0.18 | 0.0345 ± 0.0011 | 2.73 ± 0.09 | 0 | 0 | 0.5 | not resolved | vibrates |
| 1100 | Sc | 18 | 18 | 0.07 | 0.0233 ± 0.0005 | 1.84 ± 0.04 | 0 | 0 | 0.2 | not resolved | vibrates |
| 1100 | F | 198 | 148 | 0.11 | 0.0612 ± 0.0008 | 4.84 ± 0.06 | 41 | 4 | 7.5 | 1.33e-6 ± 2.36e-7 | diffuses |
| 1100 | Mg | 18 | 18 | 0.09 | 0.0308 ± 0.0009 | 2.43 ± 0.07 | 0 | 0 | 0.3 | not resolved | vibrates |
| 1100 | In | 18 | 18 | 0.07 | 0.0240 ± 0.0005 | 1.90 ± 0.04 | 0 | 0 | 0.3 | not resolved | vibrates |
| 1350 | Sm | 18 | 18 | 0.11 | 0.0535 ± 0.0018 | 4.23 ± 0.14 | 0 | 0 | 0.6 | not resolved | vibrates |
| 1350 | Sc | 18 | 18 | 0.11 | 0.0368 ± 0.0006 | 2.91 ± 0.05 | 0 | 0 | 0.3 | not resolved | vibrates |
| 1350 | F | 198 | 77 | 0.19 | 0.0880 ± 0.0015 | 6.95 ± 0.12 | 104 | 11 | 8.8 | 3.65e-6 ± 4.90e-7 | diffuses |
| 1350 | Mg | 18 | 18 | 0.08 | 0.0528 ± 0.0019 | 4.17 ± 0.15 | 0 | 0 | 0.4 | not resolved | vibrates |
| 1350 | In | 18 | 18 | 0.09 | 0.0403 ± 0.0009 | 3.18 ± 0.07 | 0 | 0 | 0.4 | not resolved | vibrates |

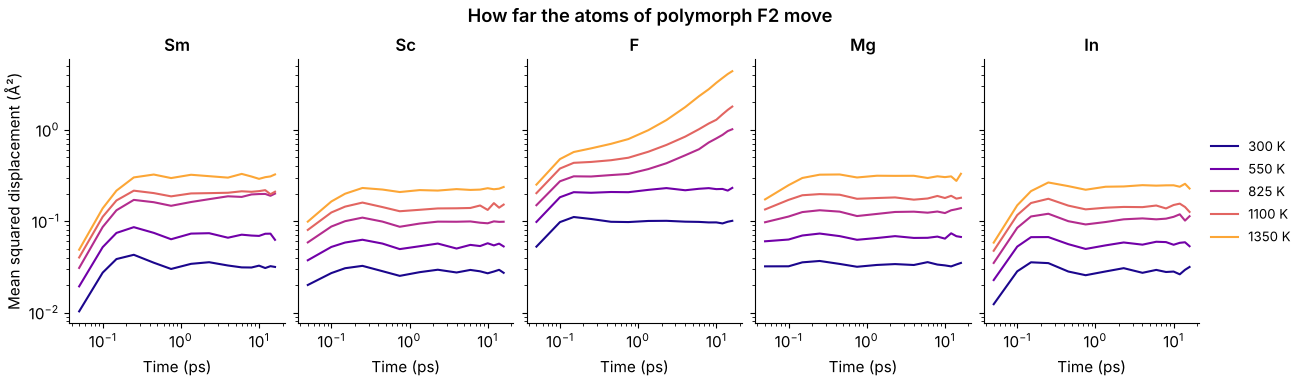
Each element's mean squared displacement against time in polymorph F2, with no defects put in. A level line is bounded motion, such as vibration or a group's turning, and one that keeps rising is hopping, diffusion or the sliding of layers or chains.

### Radial distributions

g(r) is the density of one element's atoms at a distance r from another's, over their mean density. It was gathered in the mean cell in steps of 0.05 Å, and is printed in steps of 0.1 Å from the first that isn't empty.

At 300 K:

| r (Å) | Sm–Sm | Sm–Sc | Sm–F | Sm–Mg | Sm–In | Sc–Sc | Sc–F | Sc–Mg | Sc–In | F–F | F–Mg | F–In | Mg–Mg | Mg–In | In–In |
| --- | --- | --- | --- | --- | --- | --- | --- | --- | --- | --- | --- | --- | --- | --- | --- |
| 1.75 | 0 | 0 | 0 | 0 | 0 | 0 | 0 | 0 | 0 | 0 | 0.03 | 0 | 0 | 0 | 0 |
| 1.85 | 0 | 0 | 0 | 0 | 0 | 0 | 0.34 | 0 | 0 | 0 | 2.23 | 0 | 0 | 0 | 0 |
| 1.95 | 0 | 0 | 0 | 0 | 0 | 0 | 5.51 | 0 | 0 | 0 | 9.77 | 2.09 | 0 | 0 | 0 |
| 2.05 | 0 | 0 | 0.12 | 0 | 0 | 0 | 7.99 | 0 | 0 | 0 | 7.70 | 8.50 | 0 | 0 | 0 |
| 2.15 | 0 | 0 | 2.50 | 0 | 0 | 0 | 6.62 | 0 | 0 | 0.01 | 2.17 | 7.42 | 0 | 0 | 0 |
| 2.25 | 0 | 0 | 6.59 | 0 | 0 | 0 | 2.85 | 0 | 0 | 0.12 | 0.32 | 4.04 | 0 | 0 | 0 |
| 2.35 | 0 | 0 | 6.55 | 0 | 0 | 0 | 0.50 | 0 | 0 | 0.74 | 0.02 | 0.87 | 0 | 0 | 0 |
| 2.45 | 0 | 0 | 3.84 | 0 | 0 | 0 | 0.06 | 0 | 0 | 1.36 | 0.01 | 0.09 | 0 | 0 | 0 |
| 2.55 | 0 | 0 | 1.51 | 0 | 0 | 0 | 0.01 | 0 | 0 | 1.54 | 0 | 0.02 | 0 | 0 | 0 |
| 2.65 | 0 | 0 | 0.47 | 0 | 0 | 0 | 0 | 0 | 0 | 1.92 | 0 | 0 | 0 | 0 | 0 |
| 2.75 | 0 | 0 | 0.09 | 0 | 0 | 0 | 0 | 0 | 0 | 2.29 | 0 | 0 | 0 | 0 | 0 |
| 2.85 | 0 | 0 | 0.02 | 0 | 0 | 0 | 0 | 0 | 0 | 2.36 | 0 | 0 | 0 | 0 | 0 |
| 2.95 | 0 | 0 | 0.01 | 0 | 0 | 0 | 0 | 0 | 0 | 2.09 | 0.01 | 0 | 0 | 0 | 0 |
| 3.05 | 0 | 0 | 0 | 0 | 0 | 0 | 0 | 0 | 0 | 1.71 | 0.05 | 0 | 0 | 0 | 0 |
| 3.15 | 0 | 0 | 0 | 0 | 0 | 0 | 0 | 0.04 | 0 | 1.26 | 0.16 | 0 | 0 | 0.13 | 0 |
| 3.25 | 0 | 0 | 0 | 0 | 0 | 0 | 0 | 1.21 | 0 | 0.88 | 0.42 | 0 | 0 | 1.77 | 0 |
| 3.35 | 0 | 0 | 0 | 0 | 0 | 0 | 0.01 | 4.16 | 0 | 0.63 | 0.65 | 0.02 | 0 | 4.38 | 0 |
| 3.45 | 0 | 0 | 0 | 0.59 | 0 | 0 | 0.04 | 3.33 | 0.35 | 0.54 | 0.66 | 0.05 | 0 | 2.81 | 0 |
| 3.55 | 0 | 0.01 | 0.03 | 2.36 | 0.01 | 0 | 0.10 | 0.70 | 4.41 | 0.53 | 0.45 | 0.13 | 0 | 0.45 | 0 |
| 3.65 | 0 | 0.82 | 0.11 | 3.52 | 0.80 | 0 | 0.15 | 0.12 | 8.77 | 0.54 | 0.26 | 0.18 | 0 | 0.15 | 0 |
| 3.75 | 0.08 | 4.48 | 0.22 | 1.56 | 3.55 | 0 | 0.22 | 2.02 | 2.75 | 0.65 | 0.26 | 0.18 | 0 | 1.19 | 0 |
| 3.85 | 3.11 | 4.71 | 0.45 | 0.29 | 4.95 | 0.85 | 0.27 | 8.73 | 0.15 | 0.94 | 0.42 | 0.34 | 0 | 6.70 | 0.24 |
| 3.95 | 11.34 | 1.18 | 0.65 | 1.00 | 1.74 | 5.70 | 0.55 | 11.42 | 1.06 | 1.41 | 0.75 | 0.68 | 0 | 12.64 | 3.05 |
| 4.05 | 10.88 | 0.13 | 0.78 | 3.18 | 0.31 | 6.04 | 1.40 | 4.84 | 3.90 | 1.55 | 1.14 | 1.42 | 0 | 5.94 | 7.39 |
| 4.15 | 4.30 | 1.12 | 0.98 | 2.13 | 1.15 | 0.94 | 2.32 | 1.04 | 1.58 | 1.22 | 1.57 | 2.35 | 0 | 1.16 | 2.50 |
| 4.25 | 2.92 | 1.61 | 1.27 | 0.17 | 1.40 | 0.06 | 2.75 | 0.05 | 0.07 | 0.94 | 2.57 | 2.60 | 0 | 0.17 | 0.12 |
| 4.35 | 2.43 | 0.24 | 1.68 | 0 | 0.33 | 0 | 2.81 | 0 | 0 | 0.79 | 3.59 | 2.48 | 0 | 0 | 0 |
| 4.45 | 3.01 | 0 | 2.29 | 0 | 0 | 0 | 2.67 | 0 | 0 | 0.69 | 3.25 | 2.41 | 0 | 0 | 0 |
| 4.55 | 0.83 | 0 | 2.74 | 0 | 0 | 0 | 2.53 | 0 | 0 | 0.66 | 2.21 | 2.54 | 0 | 0 | 0 |
| 4.65 | 0.03 | 0 | 2.43 | 0 | 0 | 0 | 2.19 | 0 | 0.07 | 0.64 | 1.47 | 2.39 | 0 | 0 | 0 |
| 4.75 | 0 | 0 | 1.90 | 0 | 0 | 0 | 1.61 | 0 | 0.38 | 0.66 | 1.17 | 1.63 | 0 | 0 | 0 |
| 4.85 | 0 | 0 | 1.37 | 0 | 0.02 | 0 | 0.79 | 0 | 0.99 | 0.75 | 0.78 | 0.78 | 0 | 0 | 0 |
| 4.95 | 0 | 0.10 | 0.99 | 0 | 0.10 | 0 | 0.37 | 0 | 0.68 | 0.85 | 0.42 | 0.48 | 0 | 0 | 0 |
| 5.05 | 0 | 0.40 | 0.93 | 0 | 0.43 | 0.01 | 0.43 | 0.01 | 0.16 | 0.91 | 0.23 | 0.55 | 0.04 | 0.01 | 0 |
| 5.15 | 0.15 | 0.83 | 0.74 | 0 | 0.66 | 0.01 | 0.46 | 0.18 | 0.06 | 0.98 | 0.16 | 0.50 | 0.15 | 0.10 | 0.03 |
| 5.25 | 0.72 | 0.56 | 0.61 | 0 | 0.72 | 0.90 | 0.36 | 0.83 | 0.54 | 1.14 | 0.23 | 0.38 | 1.50 | 0.59 | 0.86 |
| 5.35 | 2.75 | 0.18 | 0.64 | 0 | 0.25 | 4.12 | 0.38 | 2.35 | 1.94 | 1.33 | 0.44 | 0.41 | 6.24 | 2.61 | 4.02 |
| 5.45 | 5.42 | 0.38 | 0.56 | 0.03 | 0.97 | 7.03 | 0.49 | 4.06 | 2.97 | 1.40 | 0.56 | 0.46 | 9.15 | 4.47 | 6.92 |
| 5.55 | 6.32 | 1.45 | 0.40 | 0.15 | 2.24 | 4.99 | 0.52 | 4.20 | 2.36 | 1.23 | 0.62 | 0.46 | 6.37 | 3.67 | 5.04 |
| 5.65 | 5.13 | 2.37 | 0.34 | 0.94 | 2.35 | 1.15 | 0.49 | 2.21 | 2.53 | 0.98 | 0.90 | 0.46 | 1.91 | 2.13 | 1.29 |
| 5.75 | 3.21 | 2.30 | 0.51 | 2.02 | 1.35 | 0.03 | 0.75 | 0.54 | 2.63 | 0.87 | 1.24 | 0.69 | 0.22 | 0.71 | 0.08 |
| 5.85 | 0.83 | 1.49 | 0.85 | 2.14 | 1.34 | 0 | 1.32 | 0.05 | 1.48 | 0.90 | 1.32 | 1.17 | 0.01 | 0.12 | 0 |
| 5.95 | 0.14 | 1.32 | 1.08 | 1.52 | 1.85 | 0 | 1.36 | 0 | 0.78 | 1.03 | 1.33 | 1.43 | 0 | 0 | 0 |

At 550 K:

| r (Å) | Sm–Sm | Sm–Sc | Sm–F | Sm–Mg | Sm–In | Sc–Sc | Sc–F | Sc–Mg | Sc–In | F–F | F–Mg | F–In | Mg–Mg | Mg–In | In–In |
| --- | --- | --- | --- | --- | --- | --- | --- | --- | --- | --- | --- | --- | --- | --- | --- |
| 1.75 | 0 | 0 | 0 | 0 | 0 | 0 | 0.01 | 0 | 0 | 0 | 0.26 | 0 | 0 | 0 | 0 |
| 1.85 | 0 | 0 | 0 | 0 | 0 | 0 | 0.69 | 0 | 0 | 0 | 3.14 | 0.09 | 0 | 0 | 0 |
| 1.95 | 0 | 0 | 0 | 0 | 0 | 0 | 5.47 | 0 | 0 | 0 | 8.03 | 2.55 | 0 | 0 | 0 |
| 2.05 | 0 | 0 | 0.36 | 0 | 0 | 0 | 7.62 | 0 | 0 | 0 | 6.70 | 7.85 | 0 | 0 | 0 |
| 2.15 | 0 | 0 | 3.01 | 0 | 0 | 0 | 5.79 | 0 | 0 | 0.02 | 2.97 | 6.82 | 0 | 0 | 0 |
| 2.25 | 0 | 0 | 5.95 | 0 | 0 | 0 | 2.89 | 0 | 0 | 0.25 | 0.84 | 3.76 | 0 | 0 | 0 |
| 2.35 | 0 | 0 | 5.79 | 0 | 0 | 0 | 1.02 | 0 | 0 | 0.79 | 0.19 | 1.37 | 0 | 0 | 0 |
| 2.45 | 0 | 0 | 3.64 | 0 | 0 | 0 | 0.30 | 0 | 0 | 1.29 | 0.05 | 0.42 | 0 | 0 | 0 |
| 2.55 | 0 | 0 | 1.77 | 0 | 0 | 0 | 0.07 | 0 | 0 | 1.62 | 0.01 | 0.10 | 0 | 0 | 0 |
| 2.65 | 0 | 0 | 0.72 | 0 | 0 | 0 | 0.01 | 0 | 0 | 1.88 | 0 | 0.03 | 0 | 0 | 0 |
| 2.75 | 0 | 0 | 0.26 | 0 | 0 | 0 | 0 | 0 | 0 | 2.14 | 0.01 | 0.01 | 0 | 0 | 0 |
| 2.85 | 0 | 0 | 0.11 | 0 | 0 | 0 | 0 | 0 | 0 | 2.16 | 0.03 | 0 | 0 | 0 | 0 |
| 2.95 | 0 | 0 | 0.04 | 0 | 0 | 0 | 0 | 0 | 0 | 1.99 | 0.05 | 0 | 0 | 0 | 0 |
| 3.05 | 0 | 0 | 0.02 | 0 | 0 | 0 | 0.01 | 0.02 | 0 | 1.74 | 0.12 | 0.01 | 0 | 0.02 | 0 |
| 3.15 | 0 | 0 | 0.01 | 0 | 0 | 0 | 0 | 0.26 | 0 | 1.36 | 0.20 | 0 | 0 | 0.29 | 0 |
| 3.25 | 0 | 0 | 0.01 | 0 | 0 | 0 | 0.01 | 1.27 | 0 | 0.97 | 0.37 | 0.01 | 0 | 1.87 | 0 |
| 3.35 | 0 | 0 | 0.02 | 0.10 | 0 | 0 | 0.03 | 3.23 | 0.08 | 0.76 | 0.51 | 0.04 | 0 | 3.63 | 0 |
| 3.45 | 0 | 0 | 0.03 | 0.69 | 0.02 | 0 | 0.05 | 3.14 | 0.70 | 0.59 | 0.46 | 0.07 | 0 | 2.55 | 0 |
| 3.55 | 0 | 0.23 | 0.09 | 2.40 | 0.04 | 0 | 0.11 | 1.21 | 3.61 | 0.54 | 0.48 | 0.13 | 0 | 1.07 | 0 |
| 3.65 | 0 | 1.17 | 0.17 | 2.59 | 0.94 | 0 | 0.15 | 0.78 | 6.60 | 0.57 | 0.39 | 0.19 | 0 | 0.52 | 0 |
| 3.75 | 0.41 | 3.34 | 0.29 | 1.77 | 2.91 | 0.13 | 0.24 | 2.79 | 4.17 | 0.66 | 0.38 | 0.24 | 0 | 2.30 | 0.10 |
| 3.85 | 3.19 | 4.16 | 0.50 | 0.90 | 4.05 | 1.49 | 0.41 | 7.84 | 1.17 | 0.94 | 0.56 | 0.44 | 0 | 6.63 | 0.71 |
| 3.95 | 8.34 | 1.99 | 0.61 | 1.75 | 2.46 | 5.00 | 0.82 | 8.76 | 1.63 | 1.25 | 0.83 | 0.78 | 0 | 8.97 | 3.62 |
| 4.05 | 10.32 | 0.75 | 0.81 | 2.61 | 1.13 | 5.21 | 1.43 | 5.62 | 2.95 | 1.36 | 1.24 | 1.39 | 0 | 6.30 | 5.34 |
| 4.15 | 5.93 | 0.98 | 0.97 | 1.56 | 1.13 | 1.58 | 2.11 | 1.95 | 1.67 | 1.19 | 1.71 | 2.02 | 0 | 2.38 | 2.89 |
| 4.25 | 3.97 | 1.24 | 1.25 | 0.50 | 1.05 | 0.24 | 2.49 | 0.74 | 0.37 | 0.98 | 2.40 | 2.42 | 0 | 0.78 | 0.67 |
| 4.35 | 3.12 | 0.41 | 1.58 | 0.04 | 0.41 | 0 | 2.60 | 0.06 | 0.04 | 0.84 | 2.94 | 2.44 | 0 | 0.19 | 0.06 |
| 4.45 | 2.42 | 0.07 | 2.02 | 0 | 0.08 | 0 | 2.59 | 0.02 | 0 | 0.76 | 2.87 | 2.48 | 0 | 0.02 | 0 |
| 4.55 | 0.90 | 0.01 | 2.36 | 0 | 0.01 | 0 | 2.34 | 0 | 0.04 | 0.70 | 2.35 | 2.41 | 0 | 0.01 | 0 |
| 4.65 | 0.22 | 0 | 2.40 | 0 | 0 | 0 | 2.02 | 0 | 0.15 | 0.68 | 1.68 | 2.17 | 0 | 0 | 0 |
| 4.75 | 0.03 | 0 | 1.98 | 0 | 0 | 0 | 1.55 | 0 | 0.48 | 0.71 | 1.20 | 1.69 | 0 | 0 | 0 |
| 4.85 | 0 | 0.03 | 1.58 | 0 | 0.02 | 0 | 1.09 | 0 | 0.61 | 0.77 | 0.87 | 1.07 | 0 | 0 | 0 |
| 4.95 | 0 | 0.08 | 1.19 | 0 | 0.19 | 0 | 0.65 | 0 | 0.64 | 0.87 | 0.58 | 0.66 | 0.06 | 0.01 | 0 |
| 5.05 | 0.03 | 0.44 | 0.98 | 0 | 0.53 | 0.03 | 0.52 | 0.09 | 0.29 | 0.92 | 0.31 | 0.56 | 0.17 | 0.05 | 0.03 |
| 5.15 | 0.45 | 0.74 | 0.74 | 0 | 0.52 | 0.29 | 0.48 | 0.36 | 0.38 | 1.03 | 0.23 | 0.52 | 0.82 | 0.32 | 0.51 |
| 5.25 | 1.10 | 0.41 | 0.64 | 0 | 0.67 | 1.60 | 0.40 | 1.04 | 0.73 | 1.12 | 0.27 | 0.44 | 2.18 | 1.02 | 1.44 |
| 5.35 | 2.87 | 0.49 | 0.59 | 0.02 | 0.55 | 3.78 | 0.42 | 2.42 | 1.63 | 1.25 | 0.39 | 0.40 | 5.48 | 2.42 | 3.91 |
| 5.45 | 5.31 | 0.90 | 0.51 | 0.14 | 1.02 | 5.24 | 0.43 | 3.28 | 2.53 | 1.27 | 0.55 | 0.43 | 6.48 | 3.51 | 5.06 |
| 5.55 | 5.49 | 1.34 | 0.44 | 0.37 | 1.62 | 4.88 | 0.46 | 3.27 | 2.75 | 1.18 | 0.61 | 0.43 | 5.78 | 3.31 | 4.58 |
| 5.65 | 4.52 | 1.91 | 0.40 | 1.09 | 1.73 | 1.87 | 0.56 | 2.55 | 2.34 | 1.05 | 0.82 | 0.52 | 3.36 | 2.31 | 2.16 |
| 5.75 | 2.87 | 2.13 | 0.57 | 1.61 | 1.75 | 0.60 | 0.82 | 1.03 | 2.45 | 0.95 | 1.10 | 0.74 | 1.06 | 1.06 | 0.59 |
| 5.85 | 1.63 | 1.68 | 0.82 | 1.82 | 1.75 | 0.04 | 1.15 | 0.35 | 1.50 | 0.95 | 1.31 | 1.07 | 0.23 | 0.35 | 0.04 |
| 5.95 | 0.48 | 1.41 | 1.01 | 1.73 | 1.39 | 0.03 | 1.30 | 0.07 | 0.96 | 1.04 | 1.28 | 1.23 | 0.04 | 0.09 | 0.03 |

At 825 K:

| r (Å) | Sm–Sm | Sm–Sc | Sm–F | Sm–Mg | Sm–In | Sc–Sc | Sc–F | Sc–Mg | Sc–In | F–F | F–Mg | F–In | Mg–Mg | Mg–In | In–In |
| --- | --- | --- | --- | --- | --- | --- | --- | --- | --- | --- | --- | --- | --- | --- | --- |
| 1.65 | 0 | 0 | 0 | 0 | 0 | 0 | 0 | 0 | 0 | 0 | 0.01 | 0 | 0 | 0 | 0 |
| 1.75 | 0 | 0 | 0 | 0 | 0 | 0 | 0.05 | 0 | 0 | 0 | 0.62 | 0.01 | 0 | 0 | 0 |
| 1.85 | 0 | 0 | 0 | 0 | 0 | 0 | 1.42 | 0 | 0 | 0 | 3.77 | 0.20 | 0 | 0 | 0 |
| 1.95 | 0 | 0 | 0.02 | 0 | 0 | 0 | 5.57 | 0 | 0 | 0 | 6.76 | 3.43 | 0 | 0 | 0 |
| 2.05 | 0 | 0 | 0.63 | 0 | 0 | 0 | 6.63 | 0 | 0 | 0 | 5.63 | 7.27 | 0 | 0 | 0 |
| 2.15 | 0 | 0 | 3.20 | 0 | 0 | 0 | 5.25 | 0 | 0 | 0.03 | 3.08 | 5.93 | 0 | 0 | 0 |
| 2.25 | 0 | 0 | 5.65 | 0 | 0 | 0 | 2.76 | 0 | 0 | 0.23 | 1.25 | 3.31 | 0 | 0 | 0 |
| 2.35 | 0 | 0 | 4.85 | 0 | 0 | 0 | 1.17 | 0 | 0 | 0.66 | 0.49 | 1.42 | 0 | 0 | 0 |
| 2.45 | 0 | 0 | 3.34 | 0 | 0 | 0 | 0.48 | 0 | 0 | 1.26 | 0.22 | 0.74 | 0 | 0 | 0 |
| 2.55 | 0 | 0 | 1.68 | 0 | 0 | 0 | 0.23 | 0 | 0 | 1.73 | 0.07 | 0.26 | 0 | 0 | 0 |
| 2.65 | 0 | 0 | 0.95 | 0 | 0 | 0 | 0.08 | 0 | 0 | 1.98 | 0.05 | 0.10 | 0 | 0 | 0 |
| 2.75 | 0 | 0 | 0.49 | 0 | 0 | 0 | 0.05 | 0 | 0 | 2.16 | 0.06 | 0.04 | 0 | 0 | 0 |
| 2.85 | 0 | 0 | 0.25 | 0 | 0 | 0 | 0.02 | 0 | 0 | 2.15 | 0.07 | 0.04 | 0 | 0.02 | 0 |
| 2.95 | 0 | 0 | 0.18 | 0 | 0 | 0 | 0.01 | 0 | 0 | 1.96 | 0.08 | 0.02 | 0 | 0.04 | 0 |
| 3.05 | 0 | 0 | 0.11 | 0 | 0 | 0 | 0.02 | 0.15 | 0 | 1.68 | 0.16 | 0.02 | 0 | 0.06 | 0 |
| 3.15 | 0 | 0 | 0.09 | 0 | 0 | 0 | 0.02 | 0.51 | 0 | 1.33 | 0.26 | 0.02 | 0 | 0.68 | 0 |
| 3.25 | 0 | 0 | 0.09 | 0.03 | 0 | 0 | 0.05 | 1.33 | 0.03 | 1.08 | 0.35 | 0.04 | 0 | 1.62 | 0 |
| 3.35 | 0 | 0.02 | 0.12 | 0.33 | 0 | 0 | 0.06 | 2.73 | 0.23 | 0.80 | 0.36 | 0.08 | 0 | 2.48 | 0 |
| 3.45 | 0 | 0.08 | 0.14 | 0.80 | 0.11 | 0 | 0.08 | 2.20 | 1.22 | 0.64 | 0.42 | 0.13 | 0 | 2.51 | 0 |
| 3.55 | 0.26 | 0.36 | 0.21 | 1.76 | 0.29 | 0 | 0.14 | 1.90 | 3.45 | 0.59 | 0.46 | 0.19 | 0 | 2.02 | 0 |
| 3.65 | 0.77 | 1.23 | 0.30 | 2.02 | 1.11 | 0.05 | 0.24 | 1.88 | 4.81 | 0.58 | 0.48 | 0.26 | 0 | 1.47 | 0.03 |
| 3.75 | 2.49 | 2.45 | 0.37 | 1.85 | 2.19 | 0.39 | 0.37 | 3.88 | 4.25 | 0.68 | 0.58 | 0.42 | 0 | 3.44 | 0.23 |
| 3.85 | 3.72 | 2.98 | 0.52 | 1.41 | 2.65 | 2.43 | 0.64 | 6.50 | 2.19 | 0.89 | 0.69 | 0.67 | 0 | 5.97 | 1.38 |
| 3.95 | 5.62 | 2.37 | 0.70 | 1.78 | 2.38 | 4.43 | 1.05 | 7.18 | 2.06 | 1.09 | 1.03 | 0.97 | 0 | 7.21 | 3.37 |
| 4.05 | 6.34 | 1.68 | 0.86 | 2.05 | 1.92 | 4.07 | 1.49 | 5.01 | 2.41 | 1.17 | 1.31 | 1.45 | 0 | 5.52 | 4.44 |
| 4.15 | 6.10 | 1.45 | 1.05 | 1.57 | 1.53 | 1.66 | 1.98 | 2.55 | 1.74 | 1.08 | 1.77 | 1.93 | 0 | 2.57 | 3.07 |
| 4.25 | 4.92 | 1.04 | 1.19 | 0.81 | 1.24 | 0.63 | 2.21 | 1.29 | 0.46 | 0.99 | 2.23 | 2.18 | 0 | 1.24 | 0.77 |
| 4.35 | 3.89 | 0.36 | 1.43 | 0.29 | 0.49 | 0.06 | 2.41 | 0.39 | 0.12 | 0.90 | 2.44 | 2.20 | 0 | 0.51 | 0.17 |
| 4.45 | 2.72 | 0.17 | 1.65 | 0.07 | 0.09 | 0.02 | 2.30 | 0.09 | 0.02 | 0.81 | 2.54 | 2.26 | 0 | 0.18 | 0 |
| 4.55 | 1.29 | 0.03 | 1.90 | 0.01 | 0.05 | 0 | 2.18 | 0.04 | 0.08 | 0.77 | 2.26 | 2.19 | 0 | 0.08 | 0 |
| 4.65 | 0.66 | 0 | 1.91 | 0 | 0.01 | 0 | 1.87 | 0.01 | 0.21 | 0.74 | 1.76 | 1.97 | 0 | 0 | 0 |
| 4.75 | 0.42 | 0.01 | 1.87 | 0 | 0.03 | 0 | 1.54 | 0 | 0.42 | 0.76 | 1.32 | 1.56 | 0.03 | 0.02 | 0 |
| 4.85 | 0.53 | 0.04 | 1.73 | 0 | 0.05 | 0.03 | 1.16 | 0 | 0.45 | 0.82 | 0.88 | 1.18 | 0.02 | 0.03 | 0.03 |
| 4.95 | 0.78 | 0.09 | 1.37 | 0.01 | 0.13 | 0.12 | 0.78 | 0.10 | 0.63 | 0.91 | 0.64 | 0.85 | 0.22 | 0.06 | 0.12 |
| 5.05 | 1.21 | 0.31 | 1.15 | 0 | 0.22 | 0.37 | 0.61 | 0.27 | 0.53 | 0.97 | 0.42 | 0.67 | 0.83 | 0.22 | 0.40 |
| 5.15 | 1.59 | 0.39 | 0.94 | 0.02 | 0.41 | 1.02 | 0.53 | 0.76 | 0.68 | 1.06 | 0.28 | 0.59 | 1.65 | 0.67 | 1.05 |
| 5.25 | 2.56 | 0.51 | 0.75 | 0.07 | 0.71 | 2.21 | 0.46 | 1.35 | 1.16 | 1.15 | 0.34 | 0.50 | 3.01 | 1.57 | 2.57 |
| 5.35 | 3.64 | 0.81 | 0.63 | 0.19 | 0.77 | 3.80 | 0.50 | 2.27 | 1.86 | 1.21 | 0.39 | 0.44 | 4.38 | 2.22 | 3.61 |
| 5.45 | 3.36 | 0.87 | 0.57 | 0.38 | 1.09 | 4.28 | 0.46 | 3.04 | 2.22 | 1.20 | 0.54 | 0.45 | 4.88 | 2.80 | 4.24 |
| 5.55 | 3.48 | 1.26 | 0.52 | 0.74 | 1.23 | 3.37 | 0.47 | 2.70 | 2.59 | 1.16 | 0.67 | 0.47 | 4.44 | 2.69 | 3.37 |
| 5.65 | 3.24 | 1.34 | 0.49 | 1.02 | 1.53 | 2.03 | 0.62 | 2.18 | 2.43 | 1.07 | 0.82 | 0.59 | 3.18 | 2.06 | 2.04 |
| 5.75 | 2.42 | 1.79 | 0.57 | 1.28 | 1.57 | 0.95 | 0.89 | 1.05 | 1.81 | 1.01 | 1.02 | 0.76 | 1.68 | 1.30 | 0.89 |
| 5.85 | 1.34 | 1.80 | 0.75 | 1.43 | 1.63 | 0.29 | 1.04 | 0.58 | 1.26 | 1.02 | 1.21 | 0.96 | 0.98 | 0.60 | 0.21 |
| 5.95 | 0.72 | 1.60 | 0.89 | 1.40 | 1.43 | 0.06 | 1.13 | 0.21 | 0.85 | 1.03 | 1.19 | 1.14 | 0.36 | 0.22 | 0.10 |

At 1100 K:

| r (Å) | Sm–Sm | Sm–Sc | Sm–F | Sm–Mg | Sm–In | Sc–Sc | Sc–F | Sc–Mg | Sc–In | F–F | F–Mg | F–In | Mg–Mg | Mg–In | In–In |
| --- | --- | --- | --- | --- | --- | --- | --- | --- | --- | --- | --- | --- | --- | --- | --- |
| 1.65 | 0 | 0 | 0 | 0 | 0 | 0 | 0.01 | 0 | 0 | 0 | 0.05 | 0 | 0 | 0 | 0 |
| 1.75 | 0 | 0 | 0 | 0 | 0 | 0 | 0.08 | 0 | 0 | 0 | 0.87 | 0 | 0 | 0 | 0 |
| 1.85 | 0 | 0 | 0 | 0 | 0 | 0 | 1.77 | 0 | 0 | 0 | 3.79 | 0.50 | 0 | 0 | 0 |
| 1.95 | 0 | 0 | 0.10 | 0 | 0 | 0 | 5.19 | 0 | 0 | 0 | 5.81 | 3.45 | 0 | 0 | 0 |
| 2.05 | 0 | 0 | 0.95 | 0 | 0 | 0 | 6.41 | 0 | 0 | 0.01 | 5.16 | 6.67 | 0 | 0 | 0 |
| 2.15 | 0 | 0 | 3.52 | 0 | 0 | 0 | 4.74 | 0 | 0 | 0.07 | 3.14 | 5.94 | 0 | 0 | 0 |
| 2.25 | 0 | 0 | 5.14 | 0 | 0 | 0 | 2.72 | 0 | 0 | 0.26 | 1.55 | 3.13 | 0 | 0 | 0 |
| 2.35 | 0 | 0 | 4.60 | 0 | 0 | 0 | 1.39 | 0 | 0 | 0.73 | 0.83 | 1.57 | 0 | 0 | 0 |
| 2.45 | 0 | 0 | 3.06 | 0 | 0 | 0 | 0.67 | 0 | 0 | 1.25 | 0.38 | 0.78 | 0 | 0 | 0 |
| 2.55 | 0 | 0 | 1.78 | 0 | 0 | 0 | 0.39 | 0 | 0 | 1.64 | 0.16 | 0.42 | 0 | 0 | 0 |
| 2.65 | 0 | 0 | 1.00 | 0 | 0 | 0 | 0.19 | 0 | 0 | 1.99 | 0.12 | 0.21 | 0 | 0 | 0 |
| 2.75 | 0 | 0 | 0.64 | 0 | 0 | 0 | 0.10 | 0 | 0 | 2.06 | 0.13 | 0.12 | 0 | 0 | 0 |
| 2.85 | 0 | 0 | 0.36 | 0 | 0 | 0 | 0.05 | 0 | 0 | 1.98 | 0.13 | 0.05 | 0 | 0 | 0 |
| 2.95 | 0 | 0 | 0.23 | 0 | 0 | 0 | 0.01 | 0 | 0 | 1.88 | 0.17 | 0.06 | 0 | 0.02 | 0 |
| 3.05 | 0 | 0 | 0.17 | 0 | 0 | 0 | 0.03 | 0.10 | 0 | 1.61 | 0.20 | 0.03 | 0 | 0.06 | 0 |
| 3.15 | 0 | 0 | 0.11 | 0 | 0 | 0 | 0.02 | 0.37 | 0 | 1.39 | 0.19 | 0.03 | 0 | 0.41 | 0 |
| 3.25 | 0 | 0 | 0.12 | 0.12 | 0 | 0 | 0.04 | 1.02 | 0.07 | 1.12 | 0.29 | 0.05 | 0 | 1.04 | 0 |
| 3.35 | 0 | 0.02 | 0.13 | 0.49 | 0.02 | 0 | 0.05 | 2.07 | 0.30 | 0.88 | 0.35 | 0.06 | 0 | 2.10 | 0 |
| 3.45 | 0.06 | 0.08 | 0.16 | 0.62 | 0.06 | 0 | 0.09 | 1.81 | 1.13 | 0.76 | 0.36 | 0.12 | 0 | 2.29 | 0.03 |
| 3.55 | 0.38 | 0.41 | 0.20 | 1.33 | 0.53 | 0 | 0.16 | 2.50 | 2.80 | 0.68 | 0.40 | 0.18 | 0 | 2.17 | 0 |
| 3.65 | 0.86 | 1.18 | 0.28 | 2.07 | 1.10 | 0.14 | 0.28 | 3.06 | 4.09 | 0.66 | 0.50 | 0.33 | 0 | 2.50 | 0.14 |
| 3.75 | 2.12 | 2.02 | 0.33 | 1.60 | 1.90 | 0.69 | 0.44 | 4.20 | 3.80 | 0.71 | 0.59 | 0.47 | 0 | 3.68 | 0.63 |
| 3.85 | 4.18 | 2.61 | 0.50 | 1.72 | 2.42 | 2.45 | 0.71 | 5.85 | 2.92 | 0.87 | 0.77 | 0.68 | 0 | 5.64 | 1.25 |
| 3.95 | 5.74 | 2.13 | 0.66 | 1.92 | 2.23 | 3.83 | 1.04 | 6.04 | 2.64 | 0.99 | 1.01 | 1.02 | 0 | 6.61 | 2.96 |
| 4.05 | 5.92 | 1.79 | 0.88 | 1.91 | 1.93 | 4.10 | 1.44 | 4.89 | 2.42 | 1.10 | 1.34 | 1.34 | 0 | 4.61 | 3.85 |
| 4.15 | 5.94 | 1.84 | 1.03 | 1.64 | 1.88 | 1.95 | 1.80 | 2.93 | 1.49 | 1.06 | 1.72 | 1.62 | 0 | 3.28 | 2.90 |
| 4.25 | 4.52 | 1.11 | 1.20 | 0.83 | 1.05 | 0.56 | 2.09 | 1.76 | 0.87 | 1.00 | 2.01 | 2.02 | 0 | 1.87 | 1.28 |
| 4.35 | 4.05 | 0.72 | 1.44 | 0.43 | 0.71 | 0.24 | 2.22 | 0.70 | 0.29 | 0.89 | 2.29 | 2.12 | 0 | 0.68 | 0.42 |
| 4.45 | 2.71 | 0.26 | 1.69 | 0.14 | 0.23 | 0.02 | 2.23 | 0.30 | 0.14 | 0.83 | 2.33 | 2.23 | 0 | 0.37 | 0.13 |
| 4.55 | 1.62 | 0.05 | 1.87 | 0.05 | 0.13 | 0 | 2.09 | 0.13 | 0.12 | 0.79 | 2.20 | 2.13 | 0 | 0.16 | 0.04 |
| 4.65 | 0.78 | 0.01 | 2.06 | 0.02 | 0.01 | 0 | 1.88 | 0.03 | 0.12 | 0.82 | 1.80 | 1.98 | 0.02 | 0.08 | 0 |
| 4.75 | 0.48 | 0.02 | 1.78 | 0 | 0.07 | 0 | 1.62 | 0.02 | 0.33 | 0.82 | 1.39 | 1.59 | 0.05 | 0.03 | 0 |
| 4.85 | 0.36 | 0.02 | 1.62 | 0 | 0.09 | 0.02 | 1.25 | 0.04 | 0.43 | 0.83 | 1.04 | 1.29 | 0.06 | 0.06 | 0.03 |
| 4.95 | 0.62 | 0.21 | 1.39 | 0 | 0.20 | 0.26 | 0.91 | 0.17 | 0.62 | 0.89 | 0.77 | 0.98 | 0.32 | 0.10 | 0.14 |
| 5.05 | 0.74 | 0.29 | 1.13 | 0.04 | 0.27 | 0.39 | 0.70 | 0.42 | 0.63 | 0.94 | 0.55 | 0.76 | 0.70 | 0.38 | 0.61 |
| 5.15 | 1.44 | 0.30 | 0.94 | 0.04 | 0.52 | 0.85 | 0.57 | 0.83 | 0.76 | 1.01 | 0.41 | 0.66 | 1.79 | 0.76 | 0.83 |
| 5.25 | 2.35 | 0.64 | 0.77 | 0.11 | 0.53 | 1.96 | 0.50 | 1.36 | 1.30 | 1.11 | 0.38 | 0.51 | 2.47 | 1.20 | 1.77 |
| 5.35 | 2.78 | 0.76 | 0.66 | 0.25 | 0.86 | 2.94 | 0.46 | 1.74 | 1.72 | 1.13 | 0.46 | 0.45 | 3.49 | 1.89 | 3.03 |
| 5.45 | 3.34 | 0.99 | 0.56 | 0.41 | 0.93 | 3.42 | 0.46 | 2.24 | 2.10 | 1.14 | 0.54 | 0.46 | 4.19 | 2.34 | 3.48 |
| 5.55 | 3.69 | 1.41 | 0.53 | 0.64 | 1.25 | 3.29 | 0.53 | 2.36 | 2.52 | 1.14 | 0.69 | 0.51 | 4.27 | 2.41 | 3.18 |
| 5.65 | 3.36 | 1.50 | 0.57 | 1.07 | 1.47 | 2.53 | 0.64 | 2.27 | 2.26 | 1.11 | 0.81 | 0.60 | 3.58 | 2.16 | 2.47 |
| 5.75 | 2.49 | 1.71 | 0.66 | 1.25 | 1.56 | 1.50 | 0.81 | 1.47 | 1.78 | 1.08 | 0.95 | 0.76 | 2.44 | 1.49 | 1.76 |
| 5.85 | 1.83 | 1.60 | 0.74 | 1.49 | 1.67 | 0.95 | 1.01 | 0.97 | 1.23 | 1.06 | 1.11 | 0.96 | 1.43 | 0.98 | 0.80 |
| 5.95 | 1.39 | 1.44 | 0.87 | 1.29 | 1.37 | 0.40 | 1.09 | 0.48 | 1.17 | 1.08 | 1.07 | 1.03 | 0.65 | 0.47 | 0.36 |

At 1350 K:

| r (Å) | Sm–Sm | Sm–Sc | Sm–F | Sm–Mg | Sm–In | Sc–Sc | Sc–F | Sc–Mg | Sc–In | F–F | F–Mg | F–In | Mg–Mg | Mg–In | In–In |
| --- | --- | --- | --- | --- | --- | --- | --- | --- | --- | --- | --- | --- | --- | --- | --- |
| 1.65 | 0 | 0 | 0 | 0 | 0 | 0 | 0 | 0 | 0 | 0 | 0.14 | 0 | 0 | 0 | 0 |
| 1.75 | 0 | 0 | 0 | 0 | 0 | 0 | 0.21 | 0 | 0 | 0 | 1.42 | 0.02 | 0 | 0 | 0 |
| 1.85 | 0 | 0 | 0.01 | 0 | 0 | 0 | 2.07 | 0 | 0 | 0 | 3.77 | 0.64 | 0 | 0 | 0 |
| 1.95 | 0 | 0 | 0.16 | 0 | 0 | 0 | 5.57 | 0 | 0 | 0 | 5.56 | 3.93 | 0 | 0 | 0 |
| 2.05 | 0 | 0 | 1.20 | 0 | 0 | 0 | 6.25 | 0 | 0 | 0.01 | 4.25 | 6.40 | 0 | 0 | 0 |
| 2.15 | 0 | 0 | 3.62 | 0 | 0 | 0 | 4.17 | 0 | 0 | 0.07 | 2.74 | 5.01 | 0 | 0 | 0 |
| 2.25 | 0 | 0 | 4.92 | 0 | 0 | 0 | 2.41 | 0 | 0 | 0.31 | 1.60 | 2.99 | 0 | 0 | 0 |
| 2.35 | 0 | 0 | 4.24 | 0 | 0 | 0 | 1.33 | 0 | 0 | 0.76 | 1.02 | 1.70 | 0 | 0 | 0 |
| 2.45 | 0 | 0 | 2.85 | 0 | 0 | 0 | 0.71 | 0 | 0 | 1.24 | 0.57 | 0.80 | 0 | 0 | 0 |
| 2.55 | 0 | 0 | 1.76 | 0 | 0 | 0 | 0.42 | 0 | 0 | 1.59 | 0.37 | 0.49 | 0 | 0 | 0 |
| 2.65 | 0 | 0 | 1.06 | 0 | 0 | 0 | 0.22 | 0 | 0 | 1.91 | 0.30 | 0.35 | 0 | 0 | 0 |
| 2.75 | 0 | 0 | 0.60 | 0 | 0 | 0 | 0.20 | 0 | 0 | 2.04 | 0.22 | 0.17 | 0 | 0 | 0 |
| 2.85 | 0 | 0 | 0.41 | 0 | 0 | 0 | 0.09 | 0 | 0 | 1.96 | 0.23 | 0.15 | 0 | 0 | 0 |
| 2.95 | 0 | 0 | 0.24 | 0 | 0 | 0 | 0.09 | 0 | 0 | 1.79 | 0.17 | 0.12 | 0 | 0.04 | 0 |
| 3.05 | 0 | 0 | 0.22 | 0 | 0 | 0 | 0.07 | 0.06 | 0 | 1.59 | 0.19 | 0.09 | 0 | 0.06 | 0 |
| 3.15 | 0 | 0 | 0.17 | 0.06 | 0 | 0 | 0.06 | 0.23 | 0.04 | 1.38 | 0.24 | 0.09 | 0 | 0.46 | 0 |
| 3.25 | 0.04 | 0 | 0.19 | 0.07 | 0 | 0 | 0.10 | 0.59 | 0.13 | 1.11 | 0.28 | 0.09 | 0 | 0.86 | 0.04 |
| 3.35 | 0 | 0.03 | 0.15 | 0.32 | 0.03 | 0 | 0.08 | 1.19 | 0.39 | 0.95 | 0.33 | 0.12 | 0 | 1.58 | 0.14 |
| 3.45 | 0 | 0.19 | 0.20 | 0.66 | 0.11 | 0.06 | 0.14 | 1.79 | 1.06 | 0.82 | 0.33 | 0.20 | 0 | 2.13 | 0.19 |
| 3.55 | 0.33 | 0.55 | 0.21 | 0.94 | 0.28 | 0.12 | 0.23 | 3.12 | 2.12 | 0.77 | 0.42 | 0.22 | 0 | 2.64 | 0.45 |
| 3.65 | 0.85 | 1.09 | 0.33 | 1.37 | 0.73 | 0.20 | 0.34 | 3.69 | 3.04 | 0.75 | 0.50 | 0.37 | 0 | 3.50 | 0.54 |
| 3.75 | 1.77 | 1.81 | 0.43 | 1.34 | 1.41 | 1.15 | 0.49 | 5.40 | 3.07 | 0.78 | 0.69 | 0.54 | 0 | 4.50 | 1.00 |
| 3.85 | 3.85 | 2.33 | 0.54 | 1.92 | 1.71 | 2.56 | 0.76 | 6.18 | 3.53 | 0.86 | 0.84 | 0.79 | 0 | 5.46 | 1.68 |
| 3.95 | 5.69 | 2.19 | 0.65 | 2.29 | 1.74 | 3.34 | 1.10 | 4.79 | 2.80 | 0.98 | 1.05 | 0.97 | 0 | 5.27 | 2.75 |
| 4.05 | 5.30 | 2.14 | 0.90 | 2.07 | 1.78 | 3.09 | 1.32 | 4.10 | 3.20 | 0.98 | 1.36 | 1.30 | 0 | 3.96 | 2.95 |
| 4.15 | 5.66 | 1.66 | 1.02 | 1.79 | 2.12 | 2.09 | 1.67 | 2.49 | 1.55 | 0.98 | 1.66 | 1.60 | 0 | 2.74 | 2.18 |
| 4.25 | 5.21 | 1.24 | 1.26 | 1.08 | 1.47 | 1.05 | 1.91 | 1.53 | 1.02 | 0.93 | 1.93 | 1.83 | 0 | 1.96 | 1.19 |
| 4.35 | 4.45 | 0.68 | 1.44 | 0.53 | 1.20 | 0.40 | 2.09 | 1.05 | 0.59 | 0.90 | 2.09 | 2.05 | 0 | 1.13 | 0.68 |
| 4.45 | 2.63 | 0.28 | 1.61 | 0.18 | 0.76 | 0.04 | 2.21 | 0.67 | 0.22 | 0.85 | 2.11 | 2.04 | 0 | 0.68 | 0.23 |
| 4.55 | 1.87 | 0.12 | 1.76 | 0.05 | 0.31 | 0.05 | 2.06 | 0.48 | 0.10 | 0.83 | 1.99 | 1.97 | 0.04 | 0.39 | 0.07 |
| 4.65 | 1.14 | 0.06 | 1.76 | 0.04 | 0.12 | 0.05 | 1.80 | 0.29 | 0.21 | 0.83 | 1.76 | 1.93 | 0.07 | 0.28 | 0.03 |
| 4.75 | 0.82 | 0.05 | 1.76 | 0.03 | 0.09 | 0.02 | 1.58 | 0.19 | 0.31 | 0.83 | 1.42 | 1.63 | 0.20 | 0.18 | 0.10 |
| 4.85 | 0.74 | 0.06 | 1.56 | 0.02 | 0.09 | 0.05 | 1.28 | 0.20 | 0.47 | 0.87 | 1.12 | 1.29 | 0.27 | 0.22 | 0.18 |
| 4.95 | 0.83 | 0.22 | 1.44 | 0.04 | 0.27 | 0.29 | 0.94 | 0.25 | 0.49 | 0.92 | 0.87 | 1.03 | 0.69 | 0.38 | 0.40 |
| 5.05 | 1.30 | 0.23 | 1.17 | 0.08 | 0.41 | 0.68 | 0.76 | 0.53 | 0.84 | 0.97 | 0.68 | 0.83 | 1.02 | 0.51 | 0.95 |
| 5.15 | 1.28 | 0.43 | 0.96 | 0.13 | 0.61 | 1.13 | 0.64 | 0.85 | 1.10 | 1.02 | 0.56 | 0.66 | 1.92 | 0.85 | 1.11 |
| 5.25 | 1.86 | 0.60 | 0.81 | 0.17 | 0.68 | 1.85 | 0.53 | 1.45 | 1.51 | 1.04 | 0.52 | 0.58 | 2.33 | 1.29 | 1.48 |
| 5.35 | 2.34 | 0.88 | 0.67 | 0.30 | 0.99 | 2.43 | 0.50 | 1.64 | 1.81 | 1.07 | 0.52 | 0.50 | 3.26 | 1.64 | 2.37 |
| 5.45 | 3.24 | 1.08 | 0.63 | 0.44 | 1.03 | 3.03 | 0.50 | 2.05 | 2.15 | 1.11 | 0.62 | 0.57 | 3.37 | 2.03 | 2.73 |
| 5.55 | 2.71 | 1.30 | 0.61 | 0.56 | 1.20 | 2.76 | 0.61 | 1.97 | 2.00 | 1.11 | 0.65 | 0.55 | 3.73 | 1.93 | 2.78 |
| 5.65 | 2.93 | 1.29 | 0.61 | 0.95 | 1.28 | 2.33 | 0.69 | 1.91 | 2.04 | 1.11 | 0.78 | 0.66 | 3.32 | 1.81 | 2.45 |
| 5.75 | 2.58 | 1.83 | 0.66 | 1.07 | 1.43 | 1.79 | 0.82 | 1.43 | 1.65 | 1.10 | 0.93 | 0.78 | 2.22 | 1.54 | 1.83 |
| 5.85 | 2.05 | 1.33 | 0.78 | 1.15 | 1.35 | 1.34 | 0.94 | 1.04 | 1.28 | 1.09 | 0.96 | 0.90 | 1.72 | 0.98 | 1.19 |
| 5.95 | 1.40 | 1.37 | 0.82 | 1.13 | 1.20 | 0.66 | 1.03 | 0.67 | 1.06 | 1.10 | 1.03 | 0.93 | 1.27 | 0.69 | 0.68 |

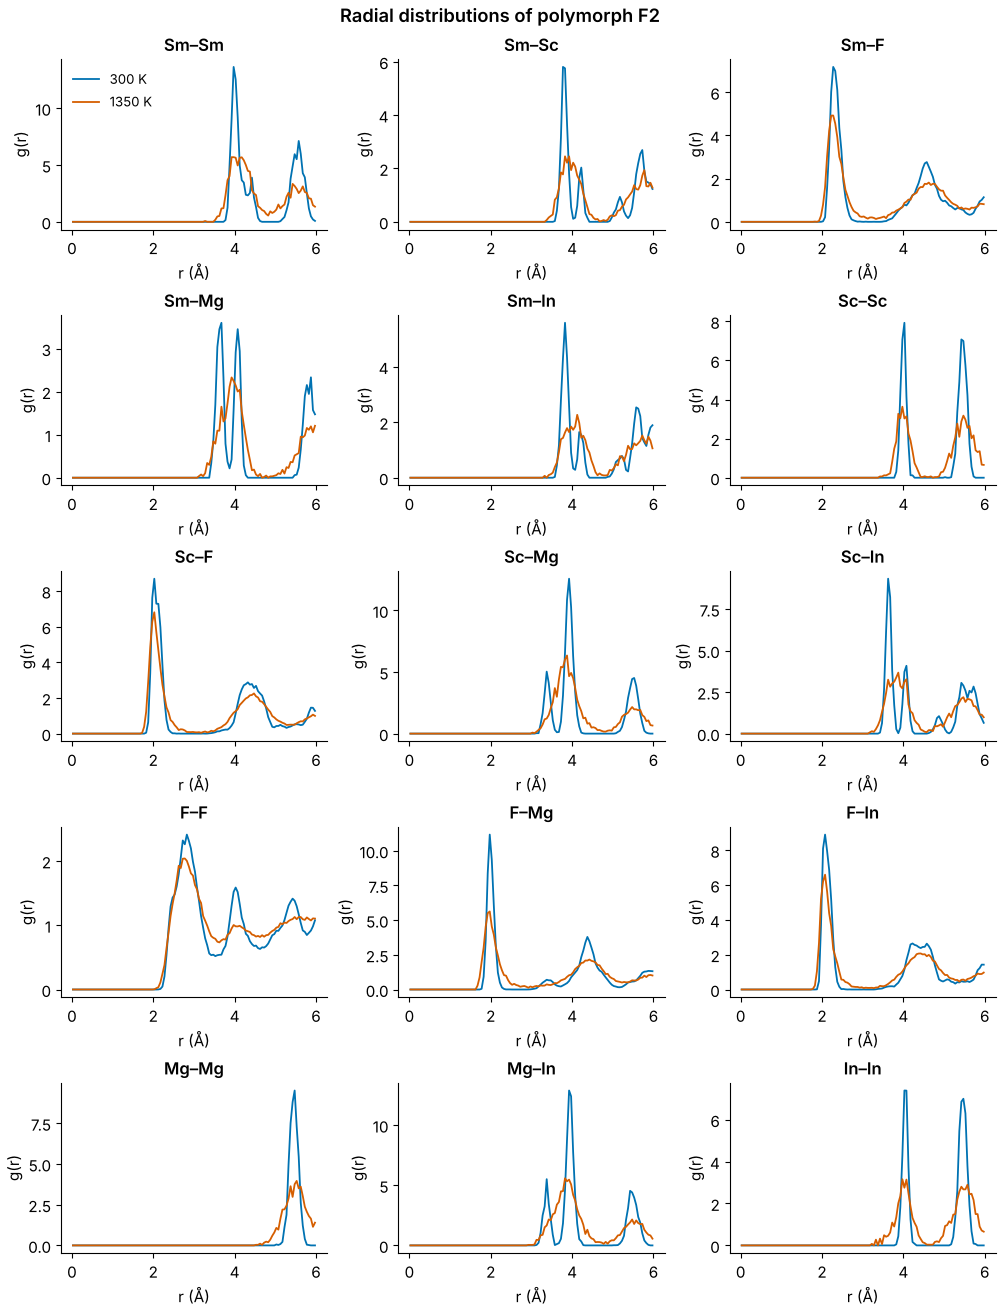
The radial distribution of each pair of elements in polymorph F2, at 300 and 1350 K.

The number of neighbours is the integral of 4πr²ρ g(r) out to the minimum after the first peak, on the finer steps. A peak under 0.8 doesn't count, and a pair is left out unless g(r), smoothed, then falls to under 1 and under 0.6 of the peak within the range gathered.

| T (K) | Pair | Peak (Å) | Height | Minimum (Å) | Of the second round the first | Of the first round the second |
| --- | --- | --- | --- | --- | --- | --- |
| 300 | Sm–Sm | 3.98 | 13.6 | 4.80 | 4.00 | 4.00 |
| 550 | Sm–Sm | 4.03 | 11.6 | 4.90 | 4.00 | 4.00 |
| 825 | Sm–Sm | 4.03 | 6.4 | 4.80 | 4.05 | 4.05 |
| 1100 | Sm–Sm | 4.08 | 6.3 | 4.85 | 4.03 | 4.03 |
| 1350 | Sm–Sm | 3.98 | 5.7 | 4.85 | 4.06 | 4.06 |
| 300 | Sm–Sc | 3.78 | 5.8 | 4.10 | 1.01 | 1.01 |
| 550 | Sm–Sc | 3.83 | 4.8 | 4.70 | 1.33 | 1.33 |
| 825 | Sm–Sc | 3.88 | 3.1 | 4.75 | 1.33 | 1.33 |
| 1100 | Sm–Sc | 3.88 | 2.7 | 4.70 | 1.33 | 1.33 |
| 1350 | Sm–Sc | 3.83 | 2.5 | 4.75 | 1.33 | 1.33 |
| 300 | Sm–F | 2.27 | 7.2 | 3.25 | 8.00 | 0.73 |
| 550 | Sm–F | 2.27 | 6.5 | 3.25 | 8.00 | 0.73 |
| 825 | Sm–F | 2.27 | 5.9 | 3.20 | 8.01 | 0.73 |
| 1100 | Sm–F | 2.27 | 5.6 | 3.25 | 8.02 | 0.73 |
| 1350 | Sm–F | 2.27 | 4.9 | 3.35 | 7.97 | 0.72 |
| 300 | Sm–Mg | 3.68 | 3.6 | 3.90 | 0.67 | 0.67 |
| 1100 | Sm–Mg | 4.03 | 2.1 | 4.80 | 1.33 | 1.33 |
| 1350 | Sm–Mg | 3.93 | 2.3 | 4.85 | 1.33 | 1.33 |
| 300 | Sm–In | 3.83 | 5.6 | 4.10 | 1.02 | 1.02 |
| 550 | Sm–In | 3.88 | 4.1 | 4.70 | 1.33 | 1.33 |
| 825 | Sm–In | 3.88 | 2.8 | 4.70 | 1.33 | 1.33 |
| 1100 | Sm–In | 3.88 | 2.7 | 4.70 | 1.33 | 1.33 |
| 1350 | Sm–In | 4.12 | 2.3 | 4.80 | 1.35 | 1.35 |
| 300 | Sc–Sc | 4.03 | 7.9 | 4.40 | 1.33 | 1.33 |
| 550 | Sc–Sc | 3.98 | 5.8 | 4.45 | 1.33 | 1.33 |
| 825 | Sc–Sc | 4.03 | 4.8 | 4.60 | 1.33 | 1.33 |
| 1100 | Sc–Sc | 4.03 | 5.4 | 4.60 | 1.33 | 1.33 |
| 1350 | Sc–Sc | 3.98 | 3.6 | 4.75 | 1.34 | 1.34 |
| 300 | Sc–F | 2.02 | 8.7 | 2.80 | 7.00 | 0.64 |
| 550 | Sc–F | 2.02 | 7.9 | 2.95 | 7.00 | 0.64 |
| 825 | Sc–F | 2.02 | 7.1 | 2.95 | 6.96 | 0.63 |
| 1100 | Sc–F | 2.08 | 6.5 | 3.05 | 6.94 | 0.63 |
| 1350 | Sc–F | 2.02 | 6.8 | 3.15 | 6.90 | 0.63 |
| 300 | Sc–Mg | 3.38 | 5.0 | 3.65 | 0.67 | 0.67 |
| 550 | Sc–Mg | 3.43 | 3.7 | 3.65 | 0.67 | 0.67 |
| 1100 | Sc–Mg | 3.93 | 6.7 | 4.75 | 3.33 | 3.33 |
| 1350 | Sc–Mg | 3.88 | 6.3 | 4.85 | 3.34 | 3.34 |
| 300 | Sc–In | 3.62 | 9.3 | 3.90 | 1.33 | 1.33 |
| 825 | Sc–In | 3.73 | 4.9 | 4.50 | 2.00 | 2.00 |
| 1100 | Sc–In | 3.68 | 4.2 | 4.60 | 2.01 | 2.01 |
| 1350 | Sc–In | 3.88 | 3.7 | 4.60 | 2.00 | 2.00 |
| 300 | F–F | 2.83 | 2.4 | 3.55 | 9.80 | 9.80 |
| 550 | F–F | 2.78 | 2.2 | 3.60 | 10.08 | 10.08 |
| 825 | F–F | 2.78 | 2.2 | 3.65 | 10.47 | 10.47 |
| 1100 | F–F | 2.73 | 2.1 | 3.65 | 10.40 | 10.40 |
| 1350 | F–F | 2.78 | 2.0 | 3.65 | 10.31 | 10.31 |
| 300 | F–Mg | 1.98 | 11.2 | 2.65 | 0.55 | 6.00 |
| 550 | F–Mg | 1.98 | 8.4 | 2.70 | 0.55 | 6.00 |
| 825 | F–Mg | 1.93 | 6.8 | 2.70 | 0.54 | 5.98 |
| 1100 | F–Mg | 1.98 | 6.1 | 2.80 | 0.55 | 6.02 |
| 1350 | F–Mg | 1.98 | 5.6 | 2.95 | 0.56 | 6.16 |
| 300 | F–In | 2.08 | 8.9 | 2.85 | 0.64 | 7.00 |
| 550 | F–In | 2.08 | 8.0 | 2.95 | 0.64 | 7.00 |
| 825 | F–In | 2.08 | 7.3 | 3.00 | 0.63 | 6.94 |
| 1100 | F–In | 2.08 | 6.7 | 3.15 | 0.63 | 6.96 |
| 1350 | F–In | 2.08 | 6.6 | 3.20 | 0.63 | 6.95 |
| 300 | Mg–In | 3.38 | 5.5 | 3.65 | 0.67 | 0.67 |
| 550 | Mg–In | 3.33 | 3.8 | 3.65 | 0.67 | 0.67 |
| 1100 | Mg–In | 3.93 | 7.1 | 4.80 | 3.33 | 3.33 |
| 1350 | Mg–In | 3.83 | 5.6 | 4.80 | 3.32 | 3.32 |
| 300 | In–In | 4.03 | 7.4 | 4.45 | 1.33 | 1.33 |
| 550 | In–In | 4.03 | 5.4 | 4.55 | 1.33 | 1.33 |
| 825 | In–In | 4.03 | 4.7 | 4.55 | 1.33 | 1.33 |
| 1100 | In–In | 4.08 | 4.2 | 4.75 | 1.33 | 1.33 |
| 1350 | In–In | 3.98 | 3.2 | 4.65 | 1.33 | 1.33 |

### Vibrational spectra

Each element's spectrum is the power of the Fourier transform of its velocities, in overlapping windows of 4 ps, with the frequencies corrected for the time step. For comparison the 810 harmonic modes of the same box were found at 0 K by finite displacements, up to 19.8 THz, and none is imaginary beyond 0.3i THz. The difference between the two is from expansion and anharmonic motion.

The spectrum of Sm in 1/THz, smoothed by a Gaussian of σ = 0.30 THz, up to 22.8 THz and without the empty rows:

| THz | Harmonic | 300 K | 550 K | 825 K | 1100 K | 1350 K |
| --- | --- | --- | --- | --- | --- | --- |
| 0.25 | 0.015 | 0.002 | 0.004 | 0.012 | 0.011 | 0.017 |
| 0.75 | 0.022 | 0.025 | 0.033 | 0.054 | 0.050 | 0.070 |
| 1.25 | 0.085 | 0.091 | 0.094 | 0.126 | 0.128 | 0.154 |
| 1.75 | 0.129 | 0.152 | 0.154 | 0.197 | 0.194 | 0.215 |
| 2.25 | 0.186 | 0.202 | 0.216 | 0.242 | 0.211 | 0.217 |
| 2.75 | 0.212 | 0.226 | 0.223 | 0.216 | 0.200 | 0.197 |
| 3.25 | 0.200 | 0.225 | 0.204 | 0.182 | 0.197 | 0.184 |
| 3.75 | 0.196 | 0.194 | 0.184 | 0.170 | 0.187 | 0.167 |
| 4.25 | 0.179 | 0.163 | 0.172 | 0.160 | 0.163 | 0.137 |
| 4.75 | 0.159 | 0.136 | 0.135 | 0.120 | 0.127 | 0.111 |
| 5.25 | 0.110 | 0.107 | 0.108 | 0.086 | 0.098 | 0.091 |
| 5.75 | 0.088 | 0.087 | 0.092 | 0.071 | 0.074 | 0.074 |
| 6.25 | 0.084 | 0.071 | 0.071 | 0.057 | 0.056 | 0.054 |
| 6.75 | 0.058 | 0.052 | 0.051 | 0.045 | 0.043 | 0.044 |
| 7.25 | 0.041 | 0.043 | 0.040 | 0.037 | 0.036 | 0.036 |
| 7.75 | 0.036 | 0.036 | 0.034 | 0.031 | 0.029 | 0.030 |
| 8.25 | 0.031 | 0.032 | 0.028 | 0.029 | 0.026 | 0.026 |
| 8.75 | 0.030 | 0.027 | 0.024 | 0.026 | 0.023 | 0.024 |
| 9.25 | 0.019 | 0.018 | 0.019 | 0.020 | 0.021 | 0.021 |
| 9.75 | 0.011 | 0.014 | 0.015 | 0.017 | 0.017 | 0.018 |
| 10.25 | 0.011 | 0.012 | 0.012 | 0.015 | 0.015 | 0.016 |
| 10.75 | 0.010 | 0.011 | 0.011 | 0.013 | 0.014 | 0.014 |
| 11.25 | 0.011 | 0.012 | 0.011 | 0.011 | 0.012 | 0.012 |
| 11.75 | 0.011 | 0.010 | 0.009 | 0.010 | 0.010 | 0.010 |
| 12.25 | 0.007 | 0.008 | 0.008 | 0.008 | 0.008 | 0.009 |
| 12.75 | 0.006 | 0.007 | 0.007 | 0.006 | 0.007 | 0.008 |
| 13.25 | 0.006 | 0.006 | 0.005 | 0.005 | 0.006 | 0.007 |
| 13.75 | 0.004 | 0.004 | 0.004 | 0.004 | 0.005 | 0.005 |
| 14.25 | 0.004 | 0.004 | 0.004 | 0.004 | 0.004 | 0.004 |
| 14.75 | 0.005 | 0.004 | 0.004 | 0.003 | 0.004 | 0.004 |
| 15.25 | 0.004 | 0.004 | 0.003 | 0.003 | 0.003 | 0.004 |
| 15.75 | 0.002 | 0.003 | 0.003 | 0.003 | 0.003 | 0.003 |
| 16.25 | 0.002 | 0.003 | 0.003 | 0.002 | 0.003 | 0.003 |
| 16.75 | 0.003 | 0.003 | 0.003 | 0.002 | 0.003 | 0.002 |
| 17.25 | 0.002 | 0.002 | 0.002 | 0.002 | 0.002 | 0.002 |
| 17.75 | 0.002 | 0.002 | 0.002 | 0.002 | 0.002 | 0.002 |
| 18.25 | 0.001 | 0.001 | 0.001 | 0.001 | 0.001 | 0.001 |
| 18.75 | 0.001 | 0.001 | 0.001 | 0.001 | 0.001 | 0.001 |
| 19.25 | 0.000 | 0.000 | 0.001 | 0.001 | 0.001 | 0.001 |
| 19.75 | 0.000 | 0.000 | 0.000 | 0.001 | 0.001 | 0.001 |
| 20.25 | 0.000 | 0.000 | 0.000 | 0.000 | 0.001 | 0.001 |
| 20.75 | 0.000 | 0.000 | 0.000 | 0.000 | 0.000 | 0.001 |

The spectrum of Sc in 1/THz, smoothed by a Gaussian of σ = 0.30 THz, up to 22.8 THz and without the empty rows:

| THz | Harmonic | 300 K | 550 K | 825 K | 1100 K | 1350 K |
| --- | --- | --- | --- | --- | --- | --- |
| 0.25 | 0.004 | 0.000 | 0.000 | 0.001 | 0.001 | 0.002 |
| 0.75 | 0.003 | 0.003 | 0.004 | 0.005 | 0.006 | 0.010 |
| 1.25 | 0.014 | 0.016 | 0.015 | 0.018 | 0.023 | 0.027 |
| 1.75 | 0.023 | 0.027 | 0.024 | 0.030 | 0.035 | 0.044 |
| 2.25 | 0.027 | 0.032 | 0.032 | 0.040 | 0.044 | 0.054 |
| 2.75 | 0.040 | 0.042 | 0.043 | 0.047 | 0.055 | 0.061 |
| 3.25 | 0.043 | 0.047 | 0.050 | 0.050 | 0.060 | 0.064 |
| 3.75 | 0.045 | 0.047 | 0.053 | 0.058 | 0.059 | 0.067 |
| 4.25 | 0.047 | 0.048 | 0.055 | 0.059 | 0.061 | 0.068 |
| 4.75 | 0.047 | 0.048 | 0.057 | 0.062 | 0.066 | 0.068 |
| 5.25 | 0.050 | 0.056 | 0.065 | 0.072 | 0.076 | 0.074 |
| 5.75 | 0.060 | 0.069 | 0.080 | 0.082 | 0.082 | 0.083 |
| 6.25 | 0.084 | 0.092 | 0.093 | 0.096 | 0.090 | 0.085 |
| 6.75 | 0.111 | 0.104 | 0.097 | 0.101 | 0.095 | 0.086 |
| 7.25 | 0.092 | 0.093 | 0.092 | 0.093 | 0.093 | 0.081 |
| 7.75 | 0.080 | 0.085 | 0.084 | 0.090 | 0.084 | 0.081 |
| 8.25 | 0.089 | 0.097 | 0.085 | 0.092 | 0.085 | 0.082 |
| 8.75 | 0.102 | 0.102 | 0.089 | 0.085 | 0.078 | 0.079 |
| 9.25 | 0.088 | 0.091 | 0.089 | 0.073 | 0.073 | 0.076 |
| 9.75 | 0.089 | 0.089 | 0.082 | 0.073 | 0.069 | 0.069 |
| 10.25 | 0.088 | 0.078 | 0.072 | 0.073 | 0.067 | 0.067 |
| 10.75 | 0.069 | 0.072 | 0.074 | 0.073 | 0.068 | 0.066 |
| 11.25 | 0.082 | 0.077 | 0.078 | 0.077 | 0.070 | 0.059 |
| 11.75 | 0.085 | 0.082 | 0.076 | 0.074 | 0.069 | 0.056 |
| 12.25 | 0.087 | 0.081 | 0.072 | 0.066 | 0.063 | 0.056 |
| 12.75 | 0.088 | 0.066 | 0.061 | 0.053 | 0.054 | 0.050 |
| 13.25 | 0.058 | 0.047 | 0.049 | 0.043 | 0.046 | 0.048 |
| 13.75 | 0.030 | 0.034 | 0.044 | 0.037 | 0.041 | 0.044 |
| 14.25 | 0.031 | 0.033 | 0.039 | 0.033 | 0.036 | 0.037 |
| 14.75 | 0.032 | 0.029 | 0.031 | 0.030 | 0.031 | 0.032 |
| 15.25 | 0.021 | 0.028 | 0.028 | 0.027 | 0.029 | 0.029 |
| 15.75 | 0.026 | 0.030 | 0.027 | 0.025 | 0.029 | 0.026 |
| 16.25 | 0.024 | 0.023 | 0.024 | 0.023 | 0.026 | 0.025 |
| 16.75 | 0.015 | 0.023 | 0.025 | 0.023 | 0.023 | 0.024 |
| 17.25 | 0.027 | 0.027 | 0.027 | 0.021 | 0.020 | 0.021 |
| 17.75 | 0.032 | 0.023 | 0.021 | 0.019 | 0.017 | 0.018 |
| 18.25 | 0.020 | 0.019 | 0.016 | 0.016 | 0.015 | 0.015 |
| 18.75 | 0.018 | 0.014 | 0.012 | 0.013 | 0.011 | 0.012 |
| 19.25 | 0.011 | 0.009 | 0.009 | 0.010 | 0.009 | 0.010 |
| 19.75 | 0.010 | 0.006 | 0.006 | 0.007 | 0.007 | 0.007 |
| 20.25 | 0.002 | 0.003 | 0.004 | 0.005 | 0.005 | 0.005 |
| 20.75 | 0.000 | 0.002 | 0.003 | 0.003 | 0.004 | 0.004 |
| 21.25 | 0.000 | 0.001 | 0.002 | 0.003 | 0.003 | 0.003 |
| 21.75 | 0.000 | 0.001 | 0.002 | 0.002 | 0.003 | 0.003 |
| 22.25 | 0.000 | 0.001 | 0.001 | 0.002 | 0.002 | 0.002 |
| 22.75 | 0.000 | 0.001 | 0.001 | 0.002 | 0.002 | 0.002 |

The spectrum of F in 1/THz, smoothed by a Gaussian of σ = 0.30 THz, up to 22.8 THz and without the empty rows:

| THz | Harmonic | 300 K | 550 K | 825 K | 1100 K | 1350 K |
| --- | --- | --- | --- | --- | --- | --- |
| 0.25 | 0.002 | 0.001 | 0.002 | 0.003 | 0.003 | 0.007 |
| 0.75 | 0.004 | 0.006 | 0.008 | 0.009 | 0.009 | 0.014 |
| 1.25 | 0.016 | 0.017 | 0.019 | 0.019 | 0.022 | 0.027 |
| 1.75 | 0.034 | 0.038 | 0.034 | 0.034 | 0.036 | 0.043 |
| 2.25 | 0.055 | 0.055 | 0.052 | 0.052 | 0.053 | 0.061 |
| 2.75 | 0.074 | 0.076 | 0.073 | 0.071 | 0.075 | 0.077 |
| 3.25 | 0.087 | 0.094 | 0.089 | 0.086 | 0.090 | 0.089 |
| 3.75 | 0.095 | 0.096 | 0.096 | 0.094 | 0.093 | 0.094 |
| 4.25 | 0.099 | 0.092 | 0.097 | 0.099 | 0.096 | 0.096 |
| 4.75 | 0.092 | 0.091 | 0.097 | 0.099 | 0.099 | 0.097 |
| 5.25 | 0.085 | 0.087 | 0.093 | 0.095 | 0.097 | 0.095 |
| 5.75 | 0.080 | 0.081 | 0.085 | 0.091 | 0.091 | 0.092 |
| 6.25 | 0.081 | 0.081 | 0.084 | 0.089 | 0.088 | 0.087 |
| 6.75 | 0.083 | 0.082 | 0.085 | 0.085 | 0.085 | 0.085 |
| 7.25 | 0.078 | 0.081 | 0.080 | 0.080 | 0.080 | 0.078 |
| 7.75 | 0.079 | 0.074 | 0.072 | 0.074 | 0.072 | 0.069 |
| 8.25 | 0.061 | 0.063 | 0.061 | 0.065 | 0.064 | 0.063 |
| 8.75 | 0.053 | 0.054 | 0.052 | 0.057 | 0.056 | 0.057 |
| 9.25 | 0.045 | 0.046 | 0.045 | 0.050 | 0.051 | 0.053 |
| 9.75 | 0.042 | 0.043 | 0.043 | 0.050 | 0.051 | 0.051 |
| 10.25 | 0.039 | 0.044 | 0.045 | 0.050 | 0.050 | 0.051 |
| 10.75 | 0.047 | 0.048 | 0.049 | 0.050 | 0.049 | 0.050 |
| 11.25 | 0.055 | 0.050 | 0.051 | 0.052 | 0.049 | 0.048 |
| 11.75 | 0.051 | 0.047 | 0.049 | 0.051 | 0.049 | 0.045 |
| 12.25 | 0.042 | 0.047 | 0.048 | 0.048 | 0.049 | 0.043 |
| 12.75 | 0.051 | 0.051 | 0.050 | 0.046 | 0.047 | 0.042 |
| 13.25 | 0.060 | 0.054 | 0.050 | 0.043 | 0.043 | 0.040 |
| 13.75 | 0.049 | 0.051 | 0.049 | 0.041 | 0.040 | 0.038 |
| 14.25 | 0.046 | 0.049 | 0.044 | 0.039 | 0.037 | 0.034 |
| 14.75 | 0.052 | 0.042 | 0.037 | 0.035 | 0.034 | 0.032 |
| 15.25 | 0.040 | 0.035 | 0.033 | 0.031 | 0.031 | 0.030 |
| 15.75 | 0.028 | 0.033 | 0.032 | 0.029 | 0.030 | 0.029 |
| 16.25 | 0.026 | 0.033 | 0.032 | 0.028 | 0.028 | 0.028 |
| 16.75 | 0.036 | 0.034 | 0.033 | 0.027 | 0.027 | 0.026 |
| 17.25 | 0.033 | 0.031 | 0.031 | 0.025 | 0.024 | 0.023 |
| 17.75 | 0.028 | 0.027 | 0.026 | 0.023 | 0.021 | 0.019 |
| 18.25 | 0.027 | 0.023 | 0.020 | 0.019 | 0.017 | 0.016 |
| 18.75 | 0.024 | 0.016 | 0.014 | 0.015 | 0.012 | 0.013 |
| 19.25 | 0.012 | 0.010 | 0.010 | 0.011 | 0.010 | 0.010 |
| 19.75 | 0.007 | 0.006 | 0.007 | 0.007 | 0.008 | 0.008 |
| 20.25 | 0.001 | 0.003 | 0.005 | 0.005 | 0.006 | 0.006 |
| 20.75 | 0.000 | 0.002 | 0.003 | 0.004 | 0.005 | 0.005 |
| 21.25 | 0.000 | 0.001 | 0.002 | 0.003 | 0.004 | 0.004 |
| 21.75 | 0.000 | 0.001 | 0.002 | 0.002 | 0.003 | 0.003 |
| 22.25 | 0.000 | 0.001 | 0.002 | 0.002 | 0.002 | 0.003 |
| 22.75 | 0.000 | 0.001 | 0.001 | 0.002 | 0.002 | 0.002 |

The spectrum of Mg in 1/THz, smoothed by a Gaussian of σ = 0.30 THz, up to 22.8 THz and without the empty rows:

| THz | Harmonic | 300 K | 550 K | 825 K | 1100 K | 1350 K |
| --- | --- | --- | --- | --- | --- | --- |
| 0.25 | 0.002 | 0.000 | 0.000 | 0.000 | 0.001 | 0.002 |
| 0.75 | 0.002 | 0.002 | 0.002 | 0.003 | 0.004 | 0.007 |
| 1.25 | 0.007 | 0.008 | 0.007 | 0.010 | 0.012 | 0.018 |
| 1.75 | 0.011 | 0.012 | 0.012 | 0.015 | 0.018 | 0.028 |
| 2.25 | 0.013 | 0.013 | 0.014 | 0.018 | 0.022 | 0.036 |
| 2.75 | 0.015 | 0.017 | 0.019 | 0.024 | 0.032 | 0.046 |
| 3.25 | 0.023 | 0.026 | 0.029 | 0.034 | 0.046 | 0.052 |
| 3.75 | 0.031 | 0.033 | 0.036 | 0.043 | 0.052 | 0.053 |
| 4.25 | 0.028 | 0.029 | 0.035 | 0.044 | 0.053 | 0.055 |
| 4.75 | 0.026 | 0.028 | 0.034 | 0.046 | 0.057 | 0.062 |
| 5.25 | 0.024 | 0.033 | 0.040 | 0.057 | 0.064 | 0.069 |
| 5.75 | 0.034 | 0.047 | 0.059 | 0.069 | 0.070 | 0.073 |
| 6.25 | 0.064 | 0.075 | 0.086 | 0.079 | 0.078 | 0.076 |
| 6.75 | 0.094 | 0.099 | 0.103 | 0.082 | 0.081 | 0.080 |
| 7.25 | 0.109 | 0.096 | 0.092 | 0.077 | 0.082 | 0.081 |
| 7.75 | 0.077 | 0.077 | 0.074 | 0.071 | 0.081 | 0.077 |
| 8.25 | 0.057 | 0.064 | 0.069 | 0.075 | 0.078 | 0.080 |
| 8.75 | 0.057 | 0.063 | 0.068 | 0.084 | 0.081 | 0.087 |
| 9.25 | 0.046 | 0.068 | 0.076 | 0.093 | 0.092 | 0.090 |
| 9.75 | 0.068 | 0.088 | 0.095 | 0.109 | 0.105 | 0.093 |
| 10.25 | 0.098 | 0.117 | 0.122 | 0.120 | 0.112 | 0.105 |
| 10.75 | 0.166 | 0.161 | 0.147 | 0.129 | 0.118 | 0.107 |
| 11.25 | 0.225 | 0.192 | 0.156 | 0.132 | 0.112 | 0.095 |
| 11.75 | 0.200 | 0.162 | 0.136 | 0.112 | 0.096 | 0.077 |
| 12.25 | 0.136 | 0.110 | 0.101 | 0.084 | 0.075 | 0.063 |
| 12.75 | 0.083 | 0.069 | 0.069 | 0.063 | 0.055 | 0.052 |
| 13.25 | 0.049 | 0.047 | 0.047 | 0.046 | 0.041 | 0.044 |
| 13.75 | 0.032 | 0.036 | 0.038 | 0.036 | 0.034 | 0.035 |
| 14.25 | 0.028 | 0.032 | 0.030 | 0.030 | 0.028 | 0.028 |
| 14.75 | 0.032 | 0.027 | 0.024 | 0.025 | 0.025 | 0.024 |
| 15.25 | 0.024 | 0.020 | 0.021 | 0.023 | 0.023 | 0.022 |
| 15.75 | 0.012 | 0.018 | 0.021 | 0.023 | 0.021 | 0.021 |
| 16.25 | 0.014 | 0.024 | 0.022 | 0.021 | 0.019 | 0.020 |
| 16.75 | 0.033 | 0.023 | 0.021 | 0.018 | 0.018 | 0.019 |
| 17.25 | 0.021 | 0.017 | 0.017 | 0.016 | 0.017 | 0.016 |
| 17.75 | 0.013 | 0.015 | 0.015 | 0.015 | 0.015 | 0.014 |
| 18.25 | 0.014 | 0.013 | 0.013 | 0.013 | 0.013 | 0.013 |
| 18.75 | 0.011 | 0.010 | 0.011 | 0.011 | 0.010 | 0.012 |
| 19.25 | 0.009 | 0.008 | 0.009 | 0.009 | 0.009 | 0.010 |
| 19.75 | 0.008 | 0.006 | 0.007 | 0.007 | 0.007 | 0.008 |
| 20.25 | 0.002 | 0.003 | 0.005 | 0.006 | 0.006 | 0.007 |
| 20.75 | 0.000 | 0.002 | 0.004 | 0.005 | 0.005 | 0.005 |
| 21.25 | 0.000 | 0.002 | 0.003 | 0.003 | 0.004 | 0.005 |
| 21.75 | 0.000 | 0.001 | 0.002 | 0.003 | 0.003 | 0.004 |
| 22.25 | 0.000 | 0.001 | 0.002 | 0.002 | 0.003 | 0.003 |
| 22.75 | 0.000 | 0.001 | 0.002 | 0.002 | 0.002 | 0.003 |

The spectrum of In in 1/THz, smoothed by a Gaussian of σ = 0.30 THz, up to 22.8 THz and without the empty rows:

| THz | Harmonic | 300 K | 550 K | 825 K | 1100 K | 1350 K |
| --- | --- | --- | --- | --- | --- | --- |
| 0.25 | 0.011 | 0.001 | 0.001 | 0.002 | 0.003 | 0.008 |
| 0.75 | 0.009 | 0.010 | 0.011 | 0.017 | 0.021 | 0.036 |
| 1.25 | 0.043 | 0.047 | 0.045 | 0.061 | 0.073 | 0.098 |
| 1.75 | 0.075 | 0.088 | 0.087 | 0.112 | 0.125 | 0.155 |
| 2.25 | 0.117 | 0.126 | 0.138 | 0.158 | 0.158 | 0.173 |
| 2.75 | 0.158 | 0.162 | 0.164 | 0.169 | 0.174 | 0.176 |
| 3.25 | 0.143 | 0.164 | 0.166 | 0.172 | 0.178 | 0.165 |
| 3.75 | 0.156 | 0.163 | 0.173 | 0.168 | 0.158 | 0.140 |
| 4.25 | 0.181 | 0.160 | 0.169 | 0.152 | 0.140 | 0.128 |
| 4.75 | 0.178 | 0.152 | 0.154 | 0.137 | 0.137 | 0.125 |
| 5.25 | 0.117 | 0.120 | 0.125 | 0.118 | 0.119 | 0.113 |
| 5.75 | 0.092 | 0.102 | 0.103 | 0.104 | 0.099 | 0.098 |
| 6.25 | 0.078 | 0.093 | 0.091 | 0.087 | 0.084 | 0.080 |
| 6.75 | 0.080 | 0.080 | 0.079 | 0.068 | 0.070 | 0.066 |
| 7.25 | 0.070 | 0.071 | 0.068 | 0.057 | 0.057 | 0.051 |
| 7.75 | 0.070 | 0.075 | 0.060 | 0.053 | 0.048 | 0.042 |
| 8.25 | 0.078 | 0.067 | 0.052 | 0.048 | 0.043 | 0.038 |
| 8.75 | 0.062 | 0.049 | 0.042 | 0.042 | 0.036 | 0.034 |
| 9.25 | 0.033 | 0.033 | 0.034 | 0.033 | 0.031 | 0.028 |
| 9.75 | 0.028 | 0.028 | 0.027 | 0.027 | 0.027 | 0.024 |
| 10.25 | 0.026 | 0.024 | 0.022 | 0.022 | 0.023 | 0.022 |
| 10.75 | 0.017 | 0.019 | 0.020 | 0.019 | 0.019 | 0.020 |
| 11.25 | 0.020 | 0.020 | 0.018 | 0.018 | 0.017 | 0.017 |
| 11.75 | 0.020 | 0.017 | 0.016 | 0.016 | 0.016 | 0.014 |
| 12.25 | 0.014 | 0.014 | 0.013 | 0.013 | 0.013 | 0.014 |
| 12.75 | 0.011 | 0.011 | 0.011 | 0.011 | 0.012 | 0.013 |
| 13.25 | 0.009 | 0.008 | 0.009 | 0.010 | 0.011 | 0.011 |
| 13.75 | 0.005 | 0.007 | 0.008 | 0.009 | 0.010 | 0.011 |
| 14.25 | 0.004 | 0.007 | 0.008 | 0.009 | 0.010 | 0.010 |
| 14.75 | 0.007 | 0.007 | 0.008 | 0.008 | 0.009 | 0.010 |
| 15.25 | 0.009 | 0.008 | 0.008 | 0.008 | 0.009 | 0.009 |
| 15.75 | 0.008 | 0.008 | 0.008 | 0.009 | 0.009 | 0.009 |
| 16.25 | 0.007 | 0.009 | 0.009 | 0.009 | 0.009 | 0.009 |
| 16.75 | 0.010 | 0.011 | 0.010 | 0.009 | 0.008 | 0.009 |
| 17.25 | 0.010 | 0.010 | 0.010 | 0.008 | 0.008 | 0.008 |
| 17.75 | 0.010 | 0.009 | 0.008 | 0.007 | 0.007 | 0.006 |
| 18.25 | 0.009 | 0.007 | 0.006 | 0.006 | 0.005 | 0.005 |
| 18.75 | 0.007 | 0.005 | 0.005 | 0.005 | 0.004 | 0.004 |
| 19.25 | 0.004 | 0.003 | 0.003 | 0.003 | 0.003 | 0.003 |
| 19.75 | 0.002 | 0.002 | 0.002 | 0.003 | 0.003 | 0.003 |
| 20.25 | 0.000 | 0.001 | 0.002 | 0.002 | 0.002 | 0.002 |
| 20.75 | 0.000 | 0.001 | 0.001 | 0.001 | 0.002 | 0.002 |
| 21.25 | 0.000 | 0.001 | 0.001 | 0.001 | 0.001 | 0.001 |
| 21.75 | 0.000 | 0.000 | 0.001 | 0.001 | 0.001 | 0.001 |
| 22.25 | 0.000 | 0.000 | 0.001 | 0.001 | 0.001 | 0.001 |
| 22.75 | 0.000 | 0.000 | 0.000 | 0.001 | 0.001 | 0.001 |

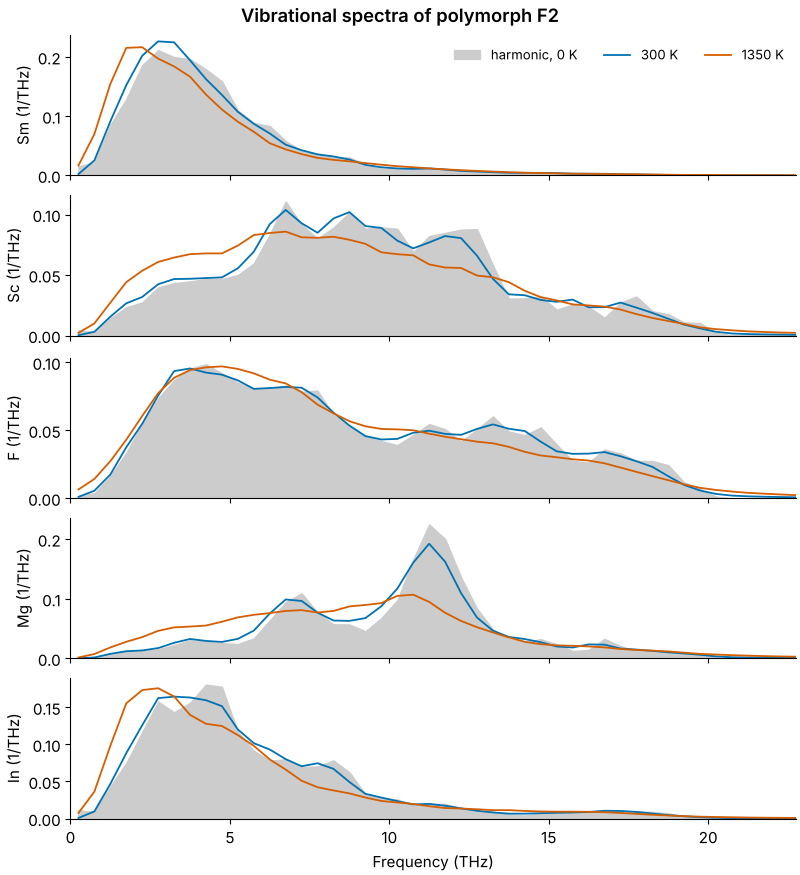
Each element's vibrational spectrum in polymorph F2, from its velocities at 300 and 1350 K, over the harmonic spectrum of the same box at 0 K (grey). Each curve has an area of 1.

Each element's mean frequency is the first moment of its spectrum before smoothing, from 0.2 THz to a quarter above the highest harmonic mode. Broad tails count in it, so it can rise while the peaks fall. The table has it in THz, with the error from the scatter between parts of the run, and its change from the harmonic one.

| Element | Harmonic | 300 K | 550 K | 825 K | 1100 K | 1350 K |
| --- | --- | --- | --- | --- | --- | --- |
| Sm | 4.41 | 4.38 ± 0.06 (−0.7%) | 4.36 ± 0.03 (−1.2%) | 4.15 ± 0.06 (−5.9%) | 4.23 ± 0.05 (−4.2%) | 4.14 ± 0.07 (−6.3%) |
| Sc | 9.43 | 9.31 ± 0.06 (−1.3%) | 9.24 ± 0.02 (−2.0%) | 9.01 ± 0.02 (−4.5%) | 8.92 ± 0.09 (−5.4%) | 8.76 ± 0.09 (−7.1%) |
| F | 8.75 | 8.69 ± 0.03 (−0.7%) | 8.64 ± 0.06 (−1.3%) | 8.51 ± 0.02 (−2.7%) | 8.45 ± 0.03 (−3.5%) | 8.30 ± 0.05 (−5.2%) |
| Mg | 10.23 | 10.06 ± 0.03 (−1.6%) | 9.92 ± 0.06 (−3.0%) | 9.70 ± 0.03 (−5.2%) | 9.41 ± 0.03 (−8.0%) | 9.15 ± 0.03 (−10.5%) |
| In | 5.71 | 5.69 ± 0.04 (−0.4%) | 5.60 ± 0.03 (−1.9%) | 5.47 ± 0.03 (−4.4%) | 5.40 ± 0.06 (−5.5%) | 5.24 ± 0.10 (−8.3%) |

## Core-level photoemission of SmMgScInF11, polymorph F2

A core electron's binding energy is the cost of taking it out, and has two parts. The first is the depth of its level in the ground state, which follows the electrostatic potential at the atom. The second is the energy that the other electrons gain as they screen the hole. The second's change between crystals can outweigh the first's, so both are calculated. What the hole adds to the depth is E(hole) − E(ground) + the level in that supercell + the images' correction, or in a metal less the Fermi level in place of that correction. Softer PAW files move the zero of all levels, so a supercell's level differs from that in the crystal's own cell.

The depths come from the crystal's own cell, in r²SCAN at a cutoff of 500 eV, on the structure that r²SCAN+rVV10 relaxed. They are repeated in LAK, a meta-GGA of another design, for an error bar. A level includes exchange and correlation, and feels the potential over its own shell, so its shifts differ from shell to shell, and from those of the electrostatic potential at the core. The holes are made one at a time in supercells, in the same functional at 450 eV with the atoms held, and with softer PAW files for the atoms that only screen. They are made on sites that are picked to differ in depth and in neighbours, and each other site takes the screening of the one that is most like it in both.

Every energy with a hole holds a constant of that atom's PAW file, so the sums below aren't binding energies, and only their differences between crystals or sites have meaning. Each crystal's energies are counted from its own valence top, or from its Fermi level if it has no gap. A spectrometer counts from the Fermi level, whose place in a gap depends on the sample, so a measurement would shift all of one insulator's lines together, and their spacings are the safer test. Spin–orbit partners, multiplets and satellites aren't calculated.

Ordering of polymorph F2: F2-67, P1, 45 atoms, standing for orderings with 94% of the polymorph's weight at 300 K. The 4f shell of Sm is frozen in the core, without spin.

For reference, ScF3, SmF3, InF3 and MgF2 are relaxed in the same way and put through the same calculation. They made up the lowest mixture of competing phases at 0 K in the learned potential of the structure search. DFT may favour another mixture, so a sample that split could hold other phases, with other spectra.

### SmMgScInF11, polymorph F2, ordering F2-67

Within 0.02 Å its space group is P1, and its cell of 45 atoms has these vectors in Å, which fix x, y and z: a₁ = (5.4447, 0.0009, -0.0024); a₂ = (0.0969, 6.7566, -0.0008); a₃ = (1.5487, 0.1040, 16.5124). Each atom's number in VASP's tables for this cell (a supercell has its own), its site and its fractional coordinates are:

(This output is printed above, under “Field gradients at the nuclei of SmMgScInF11, polymorph F2”.)

(This table is printed above, under “Field gradients at the nuclei of SmMgScInF11, polymorph F2”.)

The ground state in r²SCAN, on a 4×4×2 mesh, where the highest filled level is at -1.4536 and the lowest empty one at 4.6415 eV. Its core levels, by atom, are:

```
       N       E                     dE             d eps       ncg     rms          rms(c)
DAV:  10    -0.484984946355E+03   -0.44976E-05   -0.61061E-05  9216   0.915E-02
   1 F= -.48498495E+03 E0= -.48498495E+03  d E =-.407128E-24

the core state eigenenergies are
   1-  1s   -667.1693
   2-  1s   -666.7953
   3-  1s   -667.9805
   4-  1s   -668.0526
   5-  1s   -667.7891
   6-  1s   -667.7267
   7-  1s   -667.6789
   8-  1s   -667.5109
   9-  1s   -667.6126
  10-  1s   -667.4431
  11-  1s   -667.5145
  12-  1s   -667.3790
  13-  1s   -666.9848
  14-  1s   -668.0027
  15-  1s   -667.9930
  16-  1s   -667.7943
  17-  1s   -667.7673
  18-  1s   -667.8065
  19-  1s   -667.3321
  20-  1s   -667.8026
  21-  1s   -667.9478
  22-  1s   -667.9463
  23-  1s   -667.3624
  24-  1s   -667.8884
  25-  1s   -667.9678
  26-  1s   -667.9201
  27-  1s   -668.0076
  28-  1s   -668.0147
  29-  1s   -667.4872
  30-  1s   -667.7916
  31-  1s   -667.3841
  32-  1s   -667.9739
  33-  1s   -667.4935
  34-  1s  -1273.9011  2s    -78.1731  2p    -44.2983
  35-  1s  -1273.8357  2s    -78.1065  2p    -44.2316
  36-  1s  -1274.1926  2s    -78.4224  2p    -44.5471
  37-  1s  -4432.6846  2s   -480.6883  2p   -395.0601
  38-  1s  -4432.7676  2s   -480.7577  2p   -395.1308
  39-  1s  -4432.8533  2s   -480.8433  2p   -395.2165
  40-  1s -27856.4694  2s  -4189.6921  2p  -3765.8519  3s   -800.3182  3p   -660.2919
       3d   -442.9178  4s   -120.2406  4p    -78.0636
  41-  1s -27856.5398  2s  -4189.7586  2p  -3765.9190  3s   -800.3782  3p   -660.3519
       3d   -442.9783  4s   -120.2877  4p    -78.1088
  42-  1s -27856.4635  2s  -4189.6841  2p  -3765.8441  3s   -800.3086  3p   -660.2823
       3d   -442.9082  4s   -120.2279  4p    -78.0504
  43-  1s -46816.9542  2s  -7681.7920  2p  -6859.4678  3s  -1696.4259  3p  -1438.1939
       3d  -1089.2649  4s   -343.2819  4p   -257.5783  4d   -136.8061  4f     -5.8589
  44-  1s -46817.0858  2s  -7681.9226  2p  -6859.5985  3s  -1696.5537  3p  -1438.3218
       3d  -1089.3931  4s   -343.4055  4p   -257.7014  4d   -136.9286  4f     -5.9763
  45-  1s -46816.9901  2s  -7681.8334  2p  -6859.5085  3s  -1696.4742  3p  -1438.2422
       3d  -1089.3125  4s   -343.3415  4p   -257.6389  4d   -136.8687  4f     -5.9309
```

The ground state in LAK, on a 4×4×2 mesh, where the highest filled level is at -1.4279 and the lowest empty one at 4.7756 eV. Its core levels, by atom, are:

```
       N       E                     dE             d eps       ncg     rms          rms(c)
DAV:  14    -0.916782475427E+01    0.46467E-05   -0.60715E-06  6880   0.417E-02
   1 F= -.91678248E+01 E0= -.91678248E+01  d E =-.674506E-27

the core state eigenenergies are
   1-  1s   -668.1138
   2-  1s   -667.7567
   3-  1s   -668.8616
   4-  1s   -668.9291
   5-  1s   -668.6777
   6-  1s   -668.6548
   7-  1s   -668.5972
   8-  1s   -668.4283
   9-  1s   -668.5514
  10-  1s   -668.3411
  11-  1s   -668.3969
  12-  1s   -668.3356
  13-  1s   -667.9519
  14-  1s   -668.9216
  15-  1s   -668.9052
  16-  1s   -668.6961
  17-  1s   -668.6747
  18-  1s   -668.7119
  19-  1s   -668.2820
  20-  1s   -668.7152
  21-  1s   -668.8680
  22-  1s   -668.8728
  23-  1s   -668.3065
  24-  1s   -668.8168
  25-  1s   -668.8881
  26-  1s   -668.7906
  27-  1s   -668.9236
  28-  1s   -668.9347
  29-  1s   -668.3938
  30-  1s   -668.7430
  31-  1s   -668.3493
  32-  1s   -668.8926
  33-  1s   -668.4133
  34-  1s  -1275.6336  2s    -79.8171  2p    -45.5067
  35-  1s  -1275.5664  2s    -79.7490  2p    -45.4384
  36-  1s  -1275.9194  2s    -80.0663  2p    -45.7546
  37-  1s  -4440.2485  2s   -484.2592  2p   -398.8806
  38-  1s  -4440.3418  2s   -484.3386  2p   -398.9614
  39-  1s  -4440.4323  2s   -484.4286  2p   -399.0515
  40-  1s -27878.2370  2s  -4201.6005  2p  -3778.8448  3s   -804.9238  3p   -664.9671
       3d   -447.9940  4s   -122.1168  4p    -79.8286
  41-  1s -27878.3188  2s  -4201.6784  2p  -3778.9232  3s   -804.9948  3p   -665.0381
       3d   -448.0655  4s   -122.1732  4p    -79.8826
  42-  1s -27878.2382  2s  -4201.5995  2p  -3778.8440  3s   -804.9206  3p   -664.9639
       3d   -447.9909  4s   -122.1088  4p    -79.8197
  43-  1s -46845.3021  2s  -7698.2090  2p  -6877.2635  3s  -1702.9396  3p  -1445.0333
       3d  -1097.2600  4s   -346.6737  4p   -260.9091  4d   -139.8213  4f     -7.5018
  44-  1s -46845.4371  2s  -7698.3426  2p  -6877.3974  3s  -1703.0702  3p  -1445.1640
       3d  -1097.3911  4s   -346.7996  4p   -261.0346  4d   -139.9460  4f     -7.6208
  45-  1s -46845.3317  2s  -7698.2447  2p  -6877.2985  3s  -1702.9830  3p  -1445.0767
       3d  -1097.3026  4s   -346.7297  4p   -260.9663  4d   -139.8807  4f     -7.5712
```

A level's depth is the highest filled level less its own energy:

| Site | Shell | Depth in r²SCAN (eV) | Depth in LAK (eV) |
| --- | --- | --- | --- |
| F1 | 1s | 665.716 | 666.686 |
| F2 | 1s | 665.342 | 666.329 |
| F3 | 1s | 666.527 | 667.434 |
| F4 | 1s | 666.599 | 667.501 |
| F5 | 1s | 666.335 | 667.250 |
| F6 | 1s | 666.273 | 667.227 |
| F7 | 1s | 666.225 | 667.169 |
| F8 | 1s | 666.057 | 667.000 |
| F9 | 1s | 666.159 | 667.123 |
| F10 | 1s | 665.989 | 666.913 |
| F11 | 1s | 666.061 | 666.969 |
| F12 | 1s | 665.925 | 666.908 |
| F13 | 1s | 665.531 | 666.524 |
| F14 | 1s | 666.549 | 667.494 |
| F15 | 1s | 666.539 | 667.477 |
| F16 | 1s | 666.341 | 667.268 |
| F17 | 1s | 666.314 | 667.247 |
| F18 | 1s | 666.353 | 667.284 |
| F19 | 1s | 665.878 | 666.854 |
| F20 | 1s | 666.349 | 667.287 |
| F21 | 1s | 666.494 | 667.440 |
| F22 | 1s | 666.493 | 667.445 |
| F23 | 1s | 665.909 | 666.879 |
| F24 | 1s | 666.435 | 667.389 |
| F25 | 1s | 666.514 | 667.460 |
| F26 | 1s | 666.466 | 667.363 |
| F27 | 1s | 666.554 | 667.496 |
| F28 | 1s | 666.561 | 667.507 |
| F29 | 1s | 666.034 | 666.966 |
| F30 | 1s | 666.338 | 667.315 |
| F31 | 1s | 665.930 | 666.921 |
| F32 | 1s | 666.520 | 667.465 |
| F33 | 1s | 666.040 | 666.985 |
| Mg1 | 2p | 42.845 | 44.079 |
| Mg2 | 2p | 42.778 | 44.011 |
| Mg3 | 2p | 43.093 | 44.327 |
| Sc1 | 2p | 393.606 | 397.453 |
| Sc2 | 2p | 393.677 | 397.534 |
| Sc3 | 2p | 393.763 | 397.624 |
| In1 | 3d | 441.464 | 446.566 |
| In2 | 3d | 441.525 | 446.638 |
| In3 | 3d | 441.455 | 446.563 |
| Sm1 | 3d | 1087.811 | 1095.832 |
| Sm2 | 3d | 1087.939 | 1095.963 |
| Sm3 | 3d | 1087.859 | 1095.875 |

Its holes are made in a supercell of 90 atoms, in which a hole's images lie at least 8.6 Å away. The electron leaves the cell, whose charge a uniform background cancels.

The charge's images are screened by the electrons' permittivity, which r²SCAN gives, for independent particles and at zero frequency, as:

```
  frequency dependent      REAL DIELECTRIC FUNCTION (independent particle, no local field effects) density-density
     E(ev)        X           Y           Z
  ------------------------------------------------
    0.000000    2.234847    2.216790    2.254052
```

Only the diagonal is shown and used.

With it, Ewald's sum for a point charge in this supercell gives 0.713 eV, which the images have taken off the hole's energy and is added back.

A hole in F2's 1s shell, on a 2×2×1 mesh. The settings with the hole are below, and then the last cycles without it and with it.

```
ENCUT = 450
LREAL = Auto
NBANDS = 326
ISMEAR = 0
SIGMA = 0.03
METAGGA = R2SCAN
ICORELEVEL = 2
CLNT = 1
CLN = 1
CLL = 0
CLZ = 1
NELECT = 624.0

       N       E                     dE             d eps       ncg     rms          rms(c)
DAV:   7    -0.954473755614E+03    0.17235E-03   -0.26967E-04  1704   0.809E-02    0.458E-02
DAV:   8    -0.954473693076E+03    0.62538E-04   -0.65623E-04  2800   0.986E-02
   1 F= -.95447369E+03 E0= -.95447369E+03  d E =-.325474E-22
the core state eigenenergies are
   1-  1s   -667.8794

       N       E                     dE             d eps       ncg     rms          rms(c)
DAV:  17    -0.113171952546E+04    0.20136E-03   -0.36314E-04  2008   0.153E-01    0.409E-02
DAV:  18    -0.113171957206E+04   -0.46600E-04   -0.83708E-04  2936   0.755E-02
   1 F= -.11317196E+04 E0= -.11317196E+04  d E =-.224901E-17
```

VASP's list of core levels for the supercell without the hole has it at -667.8794 eV. So the hole adds (-1131.720) − (-954.474) + (-667.879) + 0.713 = -844.412 eV to the level's depth.

A hole in F4's 1s shell, on a 2×2×1 mesh. The settings with the hole are below, and then the last cycles without it and with it.

```
ENCUT = 450
LREAL = Auto
NBANDS = 326
ISMEAR = 0
SIGMA = 0.03
METAGGA = R2SCAN
ICORELEVEL = 2
CLNT = 1
CLN = 1
CLL = 0
CLZ = 1
NELECT = 624.0

       N       E                     dE             d eps       ncg     rms          rms(c)
DAV:   7    -0.954472386530E+03    0.18142E-03   -0.24768E-04  1664   0.894E-02    0.518E-02
DAV:   8    -0.954472312787E+03    0.73743E-04   -0.79962E-04  2968   0.105E-01
   1 F= -.95447231E+03 E0= -.95447231E+03  d E =-.100671E-22
the core state eigenenergies are
   1-  1s   -669.1459

       N       E                     dE             d eps       ncg     rms          rms(c)
DAV:  19    -0.113077861398E+04    0.81845E-04   -0.12738E-03  3024   0.114E-01    0.393E-02
DAV:  20    -0.113077859131E+04    0.22662E-04   -0.14158E-04  1616   0.527E-02
   1 F= -.11307786E+04 E0= -.11307786E+04  d E =-.173042E-23
```

VASP's list of core levels for the supercell without the hole has it at -669.1459 eV. So the hole adds (-1130.779) − (-954.472) + (-669.146) + 0.713 = -844.739 eV to the level's depth.

A hole in F5's 1s shell, on a 2×2×1 mesh. The settings with the hole are below, and then the last cycles without it and with it.

```
ENCUT = 450
LREAL = Auto
NBANDS = 326
ISMEAR = 0
SIGMA = 0.03
METAGGA = R2SCAN
ICORELEVEL = 2
CLNT = 1
CLN = 1
CLL = 0
CLZ = 1
NELECT = 624.0

       N       E                     dE             d eps       ncg     rms          rms(c)
DAV:   7    -0.954472732906E+03    0.17107E-03   -0.22482E-04  1608   0.946E-02    0.533E-02
DAV:   8    -0.954472653589E+03    0.79317E-04   -0.89023E-04  3064   0.117E-01
   1 F= -.95447265E+03 E0= -.95447265E+03  d E =-.148589E-25
the core state eigenenergies are
   1-  1s   -668.8821

       N       E                     dE             d eps       ncg     rms          rms(c)
DAV:  17    -0.113099382515E+04   -0.56807E-04   -0.40159E-03  3472   0.181E-01    0.659E-02
DAV:  18    -0.113099377048E+04    0.54671E-04   -0.37894E-04  2016   0.734E-02
   1 F= -.11309938E+04 E0= -.11309938E+04  d E =-.114039E-10
```

VASP's list of core levels for the supercell without the hole has it at -668.8821 eV. So the hole adds (-1130.994) − (-954.473) + (-668.882) + 0.713 = -844.690 eV to the level's depth.

A hole in F7's 1s shell, on a 2×2×1 mesh. The settings with the hole are below, and then the last cycles without it and with it.

```
ENCUT = 450
LREAL = Auto
NBANDS = 326
ISMEAR = 0
SIGMA = 0.03
METAGGA = R2SCAN
ICORELEVEL = 2
CLNT = 1
CLN = 1
CLL = 0
CLZ = 1
NELECT = 624.0

       N       E                     dE             d eps       ncg     rms          rms(c)
DAV:   7    -0.954470690663E+03    0.17307E-03   -0.22473E-04  1656   0.888E-02    0.500E-02
DAV:   8    -0.954470619764E+03    0.70899E-04   -0.80213E-04  3024   0.107E-01
   1 F= -.95447062E+03 E0= -.95447062E+03  d E =-.611882E-27
the core state eigenenergies are
   1-  1s   -668.7761

       N       E                     dE             d eps       ncg     rms          rms(c)
DAV:  18    -0.113111702195E+04   -0.27295E-04   -0.11843E-03  2896   0.908E-02    0.721E-02
DAV:  19    -0.113111696153E+04    0.60420E-04   -0.36071E-04  2104   0.721E-02
   1 F= -.11311170E+04 E0= -.11311170E+04  d E =-.558148E-14
```

VASP's list of core levels for the supercell without the hole has it at -668.7761 eV. So the hole adds (-1131.117) − (-954.471) + (-668.776) + 0.713 = -844.709 eV to the level's depth.

A hole in F10's 1s shell, on a 2×2×1 mesh. The settings with the hole are below, and then the last cycles without it and with it.

```
ENCUT = 450
LREAL = Auto
NBANDS = 326
ISMEAR = 0
SIGMA = 0.03
METAGGA = R2SCAN
ICORELEVEL = 2
CLNT = 1
CLN = 1
CLL = 0
CLZ = 1
NELECT = 624.0

       N       E                     dE             d eps       ncg     rms          rms(c)
DAV:   7    -0.954472436975E+03    0.18317E-03   -0.26861E-04  1696   0.852E-02    0.502E-02
DAV:   8    -0.954472365486E+03    0.71489E-04   -0.80653E-04  2992   0.106E-01
   1 F= -.95447237E+03 E0= -.95447237E+03  d E =-.871302E-26
the core state eigenenergies are
   1-  1s   -668.5257

       N       E                     dE             d eps       ncg     rms          rms(c)
DAV:  18    -0.113137134394E+04   -0.75724E-04   -0.11130E-03  3176   0.948E-02    0.364E-02
DAV:  19    -0.113137133179E+04    0.12150E-04   -0.10863E-04  1504   0.549E-02
   1 F= -.11313713E+04 E0= -.11313713E+04  d E =-.193471E-41
```

VASP's list of core levels for the supercell without the hole has it at -668.5257 eV. So the hole adds (-1131.371) − (-954.472) + (-668.526) + 0.713 = -844.711 eV to the level's depth.

A hole in F12's 1s shell, on a 2×2×1 mesh. The settings with the hole are below, and then the last cycles without it and with it.

```
ENCUT = 450
LREAL = Auto
NBANDS = 326
ISMEAR = 0
SIGMA = 0.03
METAGGA = R2SCAN
ICORELEVEL = 2
CLNT = 1
CLN = 1
CLL = 0
CLZ = 1
NELECT = 624.0

       N       E                     dE             d eps       ncg     rms          rms(c)
DAV:  11    -0.954473862416E+03    0.15528E-04   -0.64664E-05  1472   0.562E-02    0.172E-02
DAV:  12    -0.954473867672E+03   -0.52561E-05   -0.10840E-04  1472   0.606E-02
   1 F= -.95447387E+03 E0= -.95447387E+03  d E =-.219146E-24
the core state eigenenergies are
   1-  1s   -668.4427

       N       E                     dE             d eps       ncg     rms          rms(c)
DAV:  19    -0.113119608111E+04   -0.78184E-04   -0.16162E-03  3224   0.151E-01    0.566E-02
DAV:  20    -0.113119604692E+04    0.34194E-04   -0.44849E-04  2280   0.825E-02
   1 F= -.11311960E+04 E0= -.11311960E+04  d E =-.417944E-15
```

VASP's list of core levels for the supercell without the hole has it at -668.4427 eV. So the hole adds (-1131.196) − (-954.474) + (-668.443) + 0.713 = -844.452 eV to the level's depth.

A hole in F16's 1s shell, on a 2×2×1 mesh. The settings with the hole are below, and then the last cycles without it and with it.

```
ENCUT = 450
LREAL = Auto
NBANDS = 326
ISMEAR = 0
SIGMA = 0.03
METAGGA = R2SCAN
ICORELEVEL = 2
CLNT = 1
CLN = 1
CLL = 0
CLZ = 1
NELECT = 624.0

       N       E                     dE             d eps       ncg     rms          rms(c)
DAV:   7    -0.954474680817E+03    0.17927E-03   -0.26384E-04  1752   0.899E-02    0.457E-02
DAV:   8    -0.954474619420E+03    0.61397E-04   -0.60363E-04  2672   0.954E-02
   1 F= -.95447462E+03 E0= -.95447462E+03  d E =-.270224E-25
the core state eigenenergies are
   1-  1s   -668.8644

       N       E                     dE             d eps       ncg     rms          rms(c)
DAV:  17    -0.113103531837E+04    0.37385E-03   -0.15661E-03  3360   0.188E-01    0.586E-02
DAV:  18    -0.113103532935E+04   -0.10979E-04   -0.53989E-04  2408   0.687E-02
   1 F= -.11310353E+04 E0= -.11310353E+04  d E =-.124966E-47
```

VASP's list of core levels for the supercell without the hole has it at -668.8644 eV. So the hole adds (-1131.035) − (-954.475) + (-668.864) + 0.713 = -844.712 eV to the level's depth.

A hole in F18's 1s shell, on a 2×2×1 mesh. The settings with the hole are below, and then the last cycles without it and with it.

```
ENCUT = 450
LREAL = Auto
NBANDS = 326
ISMEAR = 0
SIGMA = 0.03
METAGGA = R2SCAN
ICORELEVEL = 2
CLNT = 1
CLN = 1
CLL = 0
CLZ = 1
NELECT = 624.0

       N       E                     dE             d eps       ncg     rms          rms(c)
DAV:  11    -0.954471936691E+03    0.16267E-04   -0.94107E-05  1480   0.700E-02    0.167E-02
DAV:  12    -0.954471948338E+03   -0.11647E-04   -0.13209E-04  1472   0.637E-02
   1 F= -.95447195E+03 E0= -.95447195E+03  d E =-.265956E-22
the core state eigenenergies are
   1-  1s   -668.8798

       N       E                     dE             d eps       ncg     rms          rms(c)
DAV:  17    -0.113085972521E+04   -0.49353E-04   -0.13475E-03  3304   0.110E-01    0.672E-02
DAV:  18    -0.113085969293E+04    0.32278E-04   -0.10037E-04  1504   0.419E-02
   1 F= -.11308597E+04 E0= -.11308597E+04  d E =-.277256E-48
```

VASP's list of core levels for the supercell without the hole has it at -668.8798 eV. So the hole adds (-1130.860) − (-954.472) + (-668.880) + 0.713 = -844.554 eV to the level's depth.

A hole in F19's 1s shell, on a 2×2×1 mesh. The settings with the hole are below, and then the last cycles without it and with it.

```
ENCUT = 450
LREAL = Auto
NBANDS = 326
ISMEAR = 0
SIGMA = 0.03
METAGGA = R2SCAN
ICORELEVEL = 2
CLNT = 1
CLN = 1
CLL = 0
CLZ = 1
NELECT = 624.0

       N       E                     dE             d eps       ncg     rms          rms(c)
DAV:   7    -0.954474536217E+03    0.16747E-03   -0.25325E-04  1712   0.833E-02    0.452E-02
DAV:   8    -0.954474471568E+03    0.64649E-04   -0.59532E-04  2656   0.968E-02
   1 F= -.95447447E+03 E0= -.95447447E+03  d E =-.243007E-23
the core state eigenenergies are
   1-  1s   -668.4247

       N       E                     dE             d eps       ncg     rms          rms(c)
DAV:  17    -0.113121110295E+04    0.44799E-03   -0.85917E-04  2688   0.189E-01    0.469E-02
DAV:  18    -0.113121113115E+04   -0.28206E-04   -0.81424E-04  2936   0.881E-02
   1 F= -.11312111E+04 E0= -.11312111E+04  d E =-.100964E-21
```

VASP's list of core levels for the supercell without the hole has it at -668.4247 eV. So the hole adds (-1131.211) − (-954.474) + (-668.425) + 0.713 = -844.448 eV to the level's depth.

A hole in F22's 1s shell, on a 2×2×1 mesh. The settings with the hole are below, and then the last cycles without it and with it.

```
ENCUT = 450
LREAL = Auto
NBANDS = 326
ISMEAR = 0
SIGMA = 0.03
METAGGA = R2SCAN
ICORELEVEL = 2
CLNT = 1
CLN = 1
CLL = 0
CLZ = 1
NELECT = 624.0

       N       E                     dE             d eps       ncg     rms          rms(c)
DAV:   7    -0.954472687691E+03    0.17872E-03   -0.24444E-04  1664   0.886E-02    0.513E-02
DAV:   8    -0.954472618734E+03    0.68957E-04   -0.77460E-04  2968   0.104E-01
   1 F= -.95447262E+03 E0= -.95447262E+03  d E =-.148397E-22
the core state eigenenergies are
   1-  1s   -669.0354

       N       E                     dE             d eps       ncg     rms          rms(c)
DAV:  18    -0.113070992499E+04    0.16473E-03   -0.88198E-04  3144   0.130E-01    0.622E-02
DAV:  19    -0.113070990106E+04    0.23931E-04   -0.17743E-04  1632   0.548E-02
   1 F= -.11307099E+04 E0= -.11307099E+04  d E =-.582234E-16
```

VASP's list of core levels for the supercell without the hole has it at -669.0354 eV. So the hole adds (-1130.710) − (-954.473) + (-669.035) + 0.713 = -844.559 eV to the level's depth.

A hole in F29's 1s shell, on a 2×2×1 mesh. The settings with the hole are below, and then the last cycles without it and with it.

```
ENCUT = 450
LREAL = Auto
NBANDS = 326
ISMEAR = 0
SIGMA = 0.03
METAGGA = R2SCAN
ICORELEVEL = 2
CLNT = 1
CLN = 1
CLL = 0
CLZ = 1
NELECT = 624.0

       N       E                     dE             d eps       ncg     rms          rms(c)
DAV:  11    -0.954469878270E+03    0.14715E-04   -0.62563E-05  1472   0.563E-02    0.152E-02
DAV:  12    -0.954469885053E+03   -0.67825E-05   -0.10475E-04  1472   0.618E-02
   1 F= -.95446989E+03 E0= -.95446989E+03  d E =-.755805E-21
the core state eigenenergies are
   1-  1s   -668.5469

       N       E                     dE             d eps       ncg     rms          rms(c)
DAV:  18    -0.113129073761E+04    0.10382E-03   -0.12430E-03  2920   0.146E-01    0.336E-02
DAV:  19    -0.113129072362E+04    0.13984E-04   -0.26152E-04  1704   0.504E-02
   1 F= -.11312907E+04 E0= -.11312907E+04  d E =-.143283E-23
```

VASP's list of core levels for the supercell without the hole has it at -668.5469 eV. So the hole adds (-1131.291) − (-954.470) + (-668.547) + 0.713 = -844.655 eV to the level's depth.

A hole in F33's 1s shell, on a 2×2×1 mesh. The settings with the hole are below, and then the last cycles without it and with it.

```
ENCUT = 450
LREAL = Auto
NBANDS = 326
ISMEAR = 0
SIGMA = 0.03
METAGGA = R2SCAN
ICORELEVEL = 2
CLNT = 1
CLN = 1
CLL = 0
CLZ = 1
NELECT = 624.0

       N       E                     dE             d eps       ncg     rms          rms(c)
DAV:  11    -0.954471093419E+03    0.16612E-04   -0.70390E-05  1472   0.559E-02    0.199E-02
DAV:  12    -0.954471096343E+03   -0.29231E-05   -0.10393E-04  1472   0.661E-02
   1 F= -.95447110E+03 E0= -.95447110E+03  d E =-.181543E-20
the core state eigenenergies are
   1-  1s   -668.5781

       N       E                     dE             d eps       ncg     rms          rms(c)
DAV:  18    -0.113109291148E+04   -0.20347E-04   -0.11962E-03  2968   0.120E-01    0.710E-02
DAV:  19    -0.113109285063E+04    0.60853E-04   -0.17583E-04  1512   0.626E-02
   1 F= -.11310929E+04 E0= -.11310929E+04  d E =-.709152E-41
```

VASP's list of core levels for the supercell without the hole has it at -668.5781 eV. So the hole adds (-1131.093) − (-954.471) + (-668.578) + 0.713 = -844.487 eV to the level's depth.

A hole in Mg2's 2p shell, on a 2×2×1 mesh. The settings with the hole are below, and then the last cycles without it and with it.

```
ENCUT = 450
LREAL = Auto
NBANDS = 326
ISMEAR = 0
SIGMA = 0.03
METAGGA = R2SCAN
ICORELEVEL = 2
CLNT = 2
CLN = 2
CLL = 1
CLZ = 1
NELECT = 624.0

       N       E                     dE             d eps       ncg     rms          rms(c)
DAV:   7    -0.954517790816E+03    0.15843E-03   -0.18037E-04  1568   0.839E-02    0.444E-02
DAV:   8    -0.954517737015E+03    0.53801E-04   -0.74193E-04  3032   0.109E-01
   1 F= -.95451774E+03 E0= -.95451774E+03  d E =-.295527E-17
the core state eigenenergies are
  67-  1s  -1274.6397  2s    -78.9130  2p    -45.0381

       N       E                     dE             d eps       ncg     rms          rms(c)
DAV:  39    -0.946033164832E+03   -0.42286E-03   -0.10421E-03  1908   0.401E-02    0.564E-02
DAV:  40    -0.946033227050E+03   -0.62218E-04   -0.26426E-05  1544   0.124E-02
   1 F= -.94603323E+03 E0= -.94603323E+03  d E =-.106916E-24
```

VASP's list of core levels for the supercell without the hole has it at -45.0381 eV. So the hole adds (-946.033) − (-954.518) + (-45.038) + 0.713 = -35.840 eV to the level's depth.

A hole in Mg3's 2p shell, on a 2×2×1 mesh. The settings with the hole are below, and then the last cycles without it and with it.

```
ENCUT = 450
LREAL = Auto
NBANDS = 326
ISMEAR = 0
SIGMA = 0.03
METAGGA = R2SCAN
ICORELEVEL = 2
CLNT = 2
CLN = 2
CLL = 1
CLZ = 1
NELECT = 624.0

       N       E                     dE             d eps       ncg     rms          rms(c)
DAV:   7    -0.954516910664E+03    0.16180E-03   -0.18283E-04  1576   0.829E-02    0.446E-02
DAV:   8    -0.954516855693E+03    0.54971E-04   -0.75687E-04  2992   0.108E-01
   1 F= -.95451686E+03 E0= -.95451686E+03  d E =-.555527E-23
the core state eigenenergies are
  67-  1s  -1274.9932  2s    -79.2254  2p    -45.3501

       N       E                     dE             d eps       ncg     rms          rms(c)
DAV:  37    -0.945710036868E+03    0.59518E-03   -0.44558E-04  1800   0.258E-02    0.630E-02
DAV:  38    -0.945710068262E+03   -0.31394E-04   -0.13194E-05  1480   0.946E-03
   1 F= -.94571007E+03 E0= -.94571007E+03  d E =-.270601E-36
```

VASP's list of core levels for the supercell without the hole has it at -45.3501 eV. So the hole adds (-945.710) − (-954.517) + (-45.350) + 0.713 = -35.830 eV to the level's depth.

A hole in Sc1's 2p shell, on a 2×2×1 mesh. The settings with the hole are below, and then the last cycles without it and with it.

```
ENCUT = 450
LREAL = Auto
NBANDS = 326
ISMEAR = 0
SIGMA = 0.03
METAGGA = R2SCAN
ICORELEVEL = 2
CLNT = 3
CLN = 2
CLL = 1
CLZ = 1
NELECT = 624.0

       N       E                     dE             d eps       ncg     rms          rms(c)
DAV:   8    -0.957061738230E+03    0.14411E-03   -0.75106E-04  3010   0.131E-01    0.309E-02
DAV:   9    -0.957061695157E+03    0.43073E-04   -0.46776E-04  2368   0.109E-01
   1 F= -.95706170E+03 E0= -.95706170E+03  d E =-.749560E-29
the core state eigenenergies are
  73-  1s  -4433.4031  2s   -481.4273  2p   -395.7968

       N       E                     dE             d eps       ncg     rms          rms(c)
DAV:  14    -0.115815559497E+04    0.32778E-04   -0.29170E-03  3386   0.201E-01    0.133E-01
DAV:  15    -0.115815554759E+04    0.47383E-04   -0.61712E-04  2784   0.894E-02
   1 F= -.11581555E+04 E0= -.11581555E+04  d E =-.423178E-47
```

VASP's list of core levels for the supercell without the hole has it at -395.7968 eV. So the hole adds (-1158.156) − (-957.062) + (-395.797) + 0.713 = -596.177 eV to the level's depth.

A hole in Sc3's 2p shell, on a 2×2×1 mesh. The settings with the hole are below, and then the last cycles without it and with it.

```
ENCUT = 450
LREAL = Auto
NBANDS = 326
ISMEAR = 0
SIGMA = 0.03
METAGGA = R2SCAN
ICORELEVEL = 2
CLNT = 3
CLN = 2
CLL = 1
CLZ = 1
NELECT = 624.0

       N       E                     dE             d eps       ncg     rms          rms(c)
DAV:   7    -0.957055962337E+03    0.20588E-03   -0.76160E-04  3156   0.121E-01    0.499E-02
DAV:   8    -0.957055881391E+03    0.80946E-04   -0.33383E-04  1944   0.102E-01
   1 F= -.95705588E+03 E0= -.95705588E+03  d E =-.126513E-22
the core state eigenenergies are
  73-  1s  -4433.5708  2s   -481.5824  2p   -395.9531

       N       E                     dE             d eps       ncg     rms          rms(c)
DAV:  17    -0.115796662947E+04    0.14616E-03   -0.97217E-04  3024   0.117E-01    0.458E-02
DAV:  18    -0.115796658510E+04    0.44372E-04   -0.17602E-04  1544   0.646E-02
   1 F= -.11579666E+04 E0= -.11579666E+04  d E =-.484276E-20
```

VASP's list of core levels for the supercell without the hole has it at -395.9531 eV. So the hole adds (-1157.967) − (-957.056) + (-395.953) + 0.713 = -596.151 eV to the level's depth.

A hole in In1's 3d shell, on a 2×2×1 mesh. The settings with the hole are below, and then the last cycles without it and with it.

```
ENCUT = 450
LREAL = Auto
NBANDS = 331
ISMEAR = 0
SIGMA = 0.03
NELECT = 634.0
METAGGA = R2SCAN
ICORELEVEL = 2
CLNT = 4
CLN = 3
CLL = 2
CLZ = 1

       N       E                     dE             d eps       ncg     rms          rms(c)
DAV:   7    -0.954487103663E+03    0.15563E-03   -0.17356E-03  4592   0.159E-01    0.501E-02
DAV:   8    -0.954487074495E+03    0.29168E-04   -0.11965E-04  1632   0.754E-02
   1 F= -.95448707E+03 E0= -.95448707E+03  d E =-.625873E-44
the core state eigenenergies are
  79-  1s -27857.2455  2s  -4190.4715  2p  -3766.6306  3s   -801.1085  3p   -661.0822
       3d   -443.7070  4s   -121.0466  4p    -78.8707

       N       E                     dE             d eps       ncg     rms          rms(c)
DAV:  19    -0.117350207189E+04    0.18008E-04   -0.43297E-03  4192   0.185E-01    0.134E-01
DAV:  20    -0.117350198598E+04    0.85902E-04   -0.31863E-04  2072   0.825E-02
   1 F= -.11735020E+04 E0= -.11735020E+04  d E =-.133699E-12
```

VASP's list of core levels for the supercell without the hole has it at -443.7070 eV. So the hole adds (-1173.502) − (-954.487) + (-443.707) + 0.713 = -662.009 eV to the level's depth.

A hole in Sm1's 3d shell, on a 2×2×1 mesh. The settings with the hole are below, and then the last cycles without it and with it.

```
ENCUT = 450
LREAL = Auto
NBANDS = 326
ISMEAR = 0
SIGMA = 0.03
METAGGA = R2SCAN
ICORELEVEL = 2
CLNT = 5
CLN = 3
CLL = 2
CLZ = 1
NELECT = 624.0

       N       E                     dE             d eps       ncg     rms          rms(c)
DAV:   7    -0.954502089285E+03    0.16403E-03   -0.18171E-04  1560   0.845E-02    0.435E-02
DAV:   8    -0.954502033855E+03    0.55430E-04   -0.74839E-04  2992   0.110E-01
   1 F= -.95450203E+03 E0= -.95450203E+03  d E =-.393829E-22
the core state eigenenergies are
  85-  1s -46817.7574  2s  -7682.5951  2p  -6860.2709  3s  -1697.2290  3p  -1438.9971
       3d  -1090.0681  4s   -344.0852  4p   -258.3816  4d   -137.6094  4f     -6.6624

       N       E                     dE             d eps       ncg     rms          rms(c)
DAV:  18    -0.999110145870E+03    0.59899E-04   -0.13061E-03  3240   0.111E-01    0.662E-02
DAV:  19    -0.999110121963E+03    0.23907E-04   -0.10356E-04  1536   0.430E-02
   1 F= -.99911012E+03 E0= -.99911012E+03  d E =-.624799E-38
```

VASP's list of core levels for the supercell without the hole has it at -1090.0681 eV. So the hole adds (-999.110) − (-954.502) + (-1090.068) + 0.713 = -1133.963 eV to the level's depth.

A hole in Sm2's 3d shell, on a 2×2×1 mesh. The settings with the hole are below, and then the last cycles without it and with it.

```
ENCUT = 450
LREAL = Auto
NBANDS = 326
ISMEAR = 0
SIGMA = 0.03
METAGGA = R2SCAN
ICORELEVEL = 2
CLNT = 5
CLN = 3
CLL = 2
CLZ = 1
NELECT = 624.0

       N       E                     dE             d eps       ncg     rms          rms(c)
DAV:   7    -0.954502089272E+03    0.16403E-03   -0.18171E-04  1560   0.845E-02    0.435E-02
DAV:   8    -0.954502033842E+03    0.55431E-04   -0.74839E-04  2992   0.110E-01
   1 F= -.95450203E+03 E0= -.95450203E+03  d E =-.393829E-22
the core state eigenenergies are
  85-  1s -46817.8852  2s  -7682.7220  2p  -6860.3979  3s  -1697.3532  3p  -1439.1213
       3d  -1090.1926  4s   -344.2051  4p   -258.5011  4d   -137.7283  4f     -6.7762

       N       E                     dE             d eps       ncg     rms          rms(c)
DAV:  19    -0.998976241614E+03    0.99218E-04   -0.30042E-04  2032   0.712E-02    0.749E-02
DAV:  20    -0.998976160028E+03    0.81587E-04   -0.86763E-04  2920   0.102E-01
   1 F= -.99897616E+03 E0= -.99897616E+03  d E =-.121631E-39
```

VASP's list of core levels for the supercell without the hole has it at -1090.1926 eV. So the hole adds (-998.976) − (-954.502) + (-1090.193) + 0.713 = -1133.953 eV to the level's depth.

| Site | Depth (eV) | Hole taken from | What it adds (eV) | Sum (eV) |
| --- | --- | --- | --- | --- |
| F1 | 665.716 | F10 | -844.711 | -178.996 |
| F2 | 665.342 | F2 | -844.412 | -179.070 |
| F3 | 666.527 | F4 | -844.739 | -178.212 |
| F4 | 666.599 | F4 | -844.739 | -178.140 |
| F5 | 666.335 | F5 | -844.690 | -178.354 |
| F6 | 666.273 | F33 | -844.487 | -178.214 |
| F7 | 666.225 | F7 | -844.709 | -178.484 |
| F8 | 666.057 | F4 | -844.739 | -178.682 |
| F9 | 666.159 | F5 | -844.690 | -178.531 |
| F10 | 665.989 | F10 | -844.711 | -178.722 |
| F11 | 666.061 | F10 | -844.711 | -178.651 |
| F12 | 665.925 | F12 | -844.452 | -178.526 |
| F13 | 665.531 | F2 | -844.412 | -178.881 |
| F14 | 666.549 | F22 | -844.559 | -178.010 |
| F15 | 666.539 | F22 | -844.559 | -178.020 |
| F16 | 666.341 | F16 | -844.712 | -178.371 |
| F17 | 666.314 | F18 | -844.554 | -178.241 |
| F18 | 666.353 | F18 | -844.554 | -178.201 |
| F19 | 665.878 | F19 | -844.448 | -178.570 |
| F20 | 666.349 | F16 | -844.712 | -178.363 |
| F21 | 666.494 | F22 | -844.559 | -178.065 |
| F22 | 666.493 | F22 | -844.559 | -178.067 |
| F23 | 665.909 | F19 | -844.448 | -178.539 |
| F24 | 666.435 | F29 | -844.655 | -178.220 |
| F25 | 666.514 | F22 | -844.559 | -178.045 |
| F26 | 666.466 | F5 | -844.690 | -178.223 |
| F27 | 666.554 | F22 | -844.559 | -178.005 |
| F28 | 666.561 | F22 | -844.559 | -177.998 |
| F29 | 666.034 | F29 | -844.655 | -178.621 |
| F30 | 666.338 | F7 | -844.709 | -178.371 |
| F31 | 665.930 | F12 | -844.452 | -178.521 |
| F32 | 666.520 | F22 | -844.559 | -178.039 |
| F33 | 666.040 | F33 | -844.487 | -178.447 |
| Mg1 | 42.845 | Mg2 | -35.840 | 7.004 |
| Mg2 | 42.778 | Mg2 | -35.840 | 6.938 |
| Mg3 | 43.093 | Mg3 | -35.830 | 7.263 |
| Sc1 | 393.606 | Sc1 | -596.177 | -202.571 |
| Sc2 | 393.677 | Sc1 | -596.177 | -202.500 |
| Sc3 | 393.763 | Sc3 | -596.151 | -202.388 |
| In1 | 441.464 | In1 | -662.009 | -220.544 |
| In2 | 441.525 | In1 | -662.009 | -220.484 |
| In3 | 441.455 | In1 | -662.009 | -220.554 |
| Sm1 | 1087.811 | Sm1 | -1133.963 | -46.152 |
| Sm2 | 1087.939 | Sm2 | -1133.953 | -46.014 |
| Sm3 | 1087.859 | Sm1 | -1133.963 | -46.104 |

### ScF3, a competing phase

Within 0.02 Å its space group is R-3c, and its cell of 8 atoms has these vectors in Å, which fix x, y and z: a₁ = (-2.6331, 4.5607, 0.0000); a₂ = (2.6331, 4.5607, 0.0000); a₃ = (2.6331, -1.5202, -4.7038). Each atom's number in VASP's tables for this cell (a supercell has its own), its site and its fractional coordinates are:

```
  1 F1    0.50000 0.13598 0.75000
  2 F1    0.11402 0.75000 0.75000
  3 F1    0.88598 0.36402 0.75000
  4 F1    0.50000 0.86402 0.25000
  5 F1    0.88598 0.25000 0.25000
  6 F1    0.11402 0.63598 0.25000
  7 Sc1   0.00000 0.00000 0.00000
  8 Sc1   0.00000 0.50000 0.50000
```

| Site | Atoms in the cell | Neighbours (within 1.2 times either atom's nearest, as they are or scaled by covalent radii, with no atom but hydrogen between; a cation among anions lists only those) |
| --- | --- | --- |
| F1 | 6 | 2 Sc at 2.01 Å |
| Sc1 | 2 | 6 F at 2.01 Å |

The ground state in r²SCAN, on a 6×5×5 mesh, where the highest filled level is at -2.0423 and the lowest empty one at 5.3815 eV. Its core levels, by atom, are:

```
       N       E                     dE             d eps       ncg     rms          rms(c)
DAV:   9    -0.804146535665E+02    0.48466E-06   -0.45216E-07  4856   0.138E-02
   1 F= -.80414654E+02 E0= -.80414654E+02  d E =-.389923E-21

the core state eigenenergies are
   1-  1s   -667.8386
   2-  1s   -667.8386
   3-  1s   -667.8386
   4-  1s   -667.8386
   5-  1s   -667.8386
   6-  1s   -667.8386
   7-  1s  -4432.5472  2s   -480.5770  2p   -394.9459
   8-  1s  -4432.5472  2s   -480.5770  2p   -394.9459
```

The ground state in LAK, on a 6×5×5 mesh, where the highest filled level is at -2.0283 and the lowest empty one at 5.5504 eV. Its core levels, by atom, are:

```
       N       E                     dE             d eps       ncg     rms          rms(c)
DAV:  12    -0.500995889883E+02   -0.78077E-06   -0.50986E-07  4800   0.127E-02
   1 F= -.50099589E+02 E0= -.50099589E+02  d E =-.198781E-24

the core state eigenenergies are
   1-  1s   -668.7889
   2-  1s   -668.7889
   3-  1s   -668.7889
   4-  1s   -668.7889
   5-  1s   -668.7889
   6-  1s   -668.7889
   7-  1s  -4440.1118  2s   -484.1482  2p   -398.7671
   8-  1s  -4440.1118  2s   -484.1482  2p   -398.7671
```

A level's depth is the highest filled level less its own energy:

| Site | Shell | Depth in r²SCAN (eV) | Depth in LAK (eV) |
| --- | --- | --- | --- |
| F1 | 1s | 665.796 | 666.761 |
| Sc1 | 2p | 392.904 | 396.739 |

Its holes are made in a supercell of 48 atoms, in which a hole's images lie at least 9.3 Å away. The electron leaves the cell, whose charge a uniform background cancels.

The charge's images are screened by the electrons' permittivity, which r²SCAN gives, for independent particles and at zero frequency, as:

```
  frequency dependent      REAL DIELECTRIC FUNCTION (independent particle, no local field effects) density-density
     E(ev)        X           Y           Z          XY          YZ          ZX
  --------------------------------------------------------------------------------------------------------------
    0.000000    2.288299    2.288299    2.314156   -0.000000    0.000000    0.000000
```

With it, Ewald's sum for a point charge in this supercell gives 1.026 eV, which the images have taken off the hole's energy and is added back.

A hole in F1's 1s shell, on a 2×2×2 mesh. The settings with the hole are below, and then the last cycles without it and with it.

```
ENCUT = 450
LREAL = Auto
NBANDS = 200
ISMEAR = 0
SIGMA = 0.03
METAGGA = R2SCAN
ICORELEVEL = 2
CLNT = 1
CLN = 1
CLL = 0
CLZ = 1
NELECT = 384.0

       N       E                     dE             d eps       ncg     rms          rms(c)
DAV:   7    -0.451365546925E+03   -0.11070E-03   -0.11798E-04  2096   0.499E-02    0.222E-02
DAV:   8    -0.451365587415E+03   -0.40490E-04   -0.29562E-05  1792   0.425E-02
   1 F= -.45136559E+03 E0= -.45136559E+03  d E =-.957676E-44
the core state eigenenergies are
   1-  1s   -669.5508

       N       E                     dE             d eps       ncg     rms          rms(c)
DAV:  15    -0.627517240523E+03   -0.58379E-04   -0.76133E-04  4152   0.115E-01    0.439E-02
DAV:  16    -0.627517245515E+03   -0.49917E-05   -0.57907E-05  1792   0.473E-02
   1 F= -.62751725E+03 E0= -.62751725E+03  d E =-.140452E-47
```

VASP's list of core levels for the supercell without the hole has it at -669.5508 eV. So the hole adds (-627.517) − (-451.366) + (-669.551) + 1.026 = -844.677 eV to the level's depth.

A hole in Sc1's 2p shell, on a 2×2×2 mesh. The settings with the hole are below, and then the last cycles without it and with it.

```
ENCUT = 450
LREAL = Auto
NBANDS = 200
ISMEAR = 0
SIGMA = 0.03
METAGGA = R2SCAN
ICORELEVEL = 2
CLNT = 2
CLN = 2
CLL = 1
CLZ = 1
NELECT = 384.0

       N       E                     dE             d eps       ncg     rms          rms(c)
DAV:   7    -0.453948254919E+03   -0.25834E-03   -0.32287E-04  2696   0.870E-02    0.352E-02
DAV:   8    -0.453948220607E+03    0.34312E-04   -0.94149E-05  2184   0.790E-02
   1 F= -.45394822E+03 E0= -.45394822E+03  d E =-.111153E-11
the core state eigenenergies are
  37-  1s  -4433.8900  2s   -481.9411  2p   -396.3075

       N       E                     dE             d eps       ncg     rms          rms(c)
DAV:  14    -0.654695957942E+03   -0.52082E-04   -0.23212E-04  2824   0.890E-02    0.256E-02
DAV:  15    -0.654695934981E+03    0.22961E-04   -0.38752E-05  1792   0.531E-02
   1 F= -.65469593E+03 E0= -.65469593E+03  d E =-.342716E-43
```

VASP's list of core levels for the supercell without the hole has it at -396.3075 eV. So the hole adds (-654.696) − (-453.948) + (-396.308) + 1.026 = -596.030 eV to the level's depth.

| Site | Depth (eV) | Hole taken from | What it adds (eV) | Sum (eV) |
| --- | --- | --- | --- | --- |
| F1 | 665.796 | F1 | -844.677 | -178.880 |
| Sc1 | 392.904 | Sc1 | -596.030 | -203.126 |

### SmF3, a competing phase

Within 0.02 Å its space group is Pnma, and its cell of 16 atoms has these vectors in Å, which fix x, y and z: a₁ = (0.0000, 0.0000, 4.3643); a₂ = (6.6358, 0.0000, 0.0000); a₃ = (0.0000, 7.0131, 0.0000). Each atom's number in VASP's tables for this cell (a supercell has its own), its site and its fractional coordinates are:

(This output is printed above, under “Field gradients at the nuclei of SmMgScInF11, polymorph F2”.)

(This table is printed above, under “Field gradients at the nuclei of SmMgScInF11, polymorph F2”.)

The ground state in r²SCAN, on a 5×4×4 mesh, where the highest filled level is at -0.7838 and the lowest empty one at 8.0225 eV. Its core levels, by atom, are:

```
       N       E                     dE             d eps       ncg     rms          rms(c)
DAV:   9    -0.227953345343E+03    0.74498E-06   -0.11247E-06  3348   0.650E-03
   1 F= -.22795335E+03 E0= -.22795335E+03  d E =-.121711E-18

the core state eigenenergies are
   1-  1s   -666.7908
   2-  1s   -666.7908
   3-  1s   -666.7908
   4-  1s   -666.7908
   5-  1s   -666.8355
   6-  1s   -666.8355
   7-  1s   -666.8355
   8-  1s   -666.8355
   9-  1s   -666.8355
  10-  1s   -666.8355
  11-  1s   -666.8355
  12-  1s   -666.8355
  13-  1s -46816.4067  2s  -7681.2390  2p  -6858.9156  3s  -1695.8612  3p  -1437.6293
       3d  -1088.7017  4s   -342.6984  4p   -256.9930  4d   -136.2180  4f     -5.2545
  14-  1s -46816.4067  2s  -7681.2390  2p  -6858.9156  3s  -1695.8612  3p  -1437.6293
       3d  -1088.7017  4s   -342.6984  4p   -256.9930  4d   -136.2180  4f     -5.2545
  15-  1s -46816.4067  2s  -7681.2390  2p  -6858.9156  3s  -1695.8612  3p  -1437.6293
       3d  -1088.7017  4s   -342.6984  4p   -256.9930  4d   -136.2180  4f     -5.2545
  16-  1s -46816.4067  2s  -7681.2390  2p  -6858.9156  3s  -1695.8612  3p  -1437.6293
       3d  -1088.7017  4s   -342.6984  4p   -256.9930  4d   -136.2180  4f     -5.2545
```

The ground state in LAK, on a 5×4×4 mesh, where the highest filled level is at -0.7086 and the lowest empty one at 8.0633 eV. Its core levels, by atom, are:

```
       N       E                     dE             d eps       ncg     rms          rms(c)
DAV:  10     0.957912679692E+02    0.18792E-06   -0.39565E-07  3324   0.733E-03
   1 F= 0.95791268E+02 E0= 0.95791268E+02  d E =-.348103E-40

the core state eigenenergies are
   1-  1s   -667.6562
   2-  1s   -667.6562
   3-  1s   -667.6562
   4-  1s   -667.6562
   5-  1s   -667.6770
   6-  1s   -667.6770
   7-  1s   -667.6770
   8-  1s   -667.6770
   9-  1s   -667.6770
  10-  1s   -667.6770
  11-  1s   -667.6770
  12-  1s   -667.6770
  13-  1s -46844.7280  2s  -7697.6298  2p  -6876.6852  3s  -1702.3497  3p  -1444.4435
       3d  -1096.6716  4s   -346.0666  4p   -260.3005  4d   -139.2101  4f     -6.8746
  14-  1s -46844.7280  2s  -7697.6298  2p  -6876.6852  3s  -1702.3497  3p  -1444.4435
       3d  -1096.6716  4s   -346.0666  4p   -260.3005  4d   -139.2101  4f     -6.8746
  15-  1s -46844.7280  2s  -7697.6298  2p  -6876.6852  3s  -1702.3497  3p  -1444.4435
       3d  -1096.6716  4s   -346.0666  4p   -260.3005  4d   -139.2101  4f     -6.8746
  16-  1s -46844.7280  2s  -7697.6298  2p  -6876.6852  3s  -1702.3497  3p  -1444.4435
       3d  -1096.6716  4s   -346.0666  4p   -260.3005  4d   -139.2101  4f     -6.8746
```

A level's depth is the highest filled level less its own energy:

| Site | Shell | Depth in r²SCAN (eV) | Depth in LAK (eV) |
| --- | --- | --- | --- |
| F1 | 1s | 666.007 | 666.948 |
| F2 | 1s | 666.052 | 666.968 |
| Sm1 | 3d | 1087.918 | 1095.963 |

Its holes are made in a supercell of 64 atoms, in which a hole's images lie at least 9.7 Å away. The electron leaves the cell, whose charge a uniform background cancels.

The charge's images are screened by the electrons' permittivity, which r²SCAN gives, for independent particles and at zero frequency, as:

```
  frequency dependent      REAL DIELECTRIC FUNCTION (independent particle, no local field effects) density-density
     E(ev)        X           Y           Z          XY          YZ          ZX
  --------------------------------------------------------------------------------------------------------------
    0.000000    2.679720    2.637739    2.571935    0.000000    0.000000   -0.000000
```

With it, Ewald's sum for a point charge in this supercell gives 0.845 eV, which the images have taken off the hole's energy and is added back.

A hole in F2's 1s shell, on a 2×2×2 mesh. The settings with the hole are below, and then the last cycles without it and with it.

```
ENCUT = 450
LREAL = Auto
NBANDS = 266
ISMEAR = 0
SIGMA = 0.03
METAGGA = R2SCAN
ICORELEVEL = 2
CLNT = 1
CLN = 1
CLL = 0
CLZ = 1
NELECT = 512.0

       N       E                     dE             d eps       ncg     rms          rms(c)
DAV:   8    -0.911763383965E+03    0.76843E-04   -0.29757E-03  5264   0.207E-01    0.498E-02
DAV:   9    -0.911763369592E+03    0.14373E-04   -0.22390E-04  3440   0.748E-02
   1 F= -.91176337E+03 E0= -.91176337E+03  d E =-.193842E-11
the core state eigenenergies are
   1-  1s   -667.6790

       N       E                     dE             d eps       ncg     rms          rms(c)
DAV:  13    -0.108982901597E+04    0.99290E-04   -0.49236E-04  3680   0.756E-02    0.606E-02
DAV:  14    -0.108982901020E+04    0.57749E-05   -0.56286E-04  3904   0.761E-02
   1 F= -.10898290E+04 E0= -.10898290E+04  d E =-.526941E-14
```

VASP's list of core levels for the supercell without the hole has it at -667.6790 eV. So the hole adds (-1089.829) − (-911.763) + (-667.679) + 0.845 = -844.900 eV to the level's depth.

A hole in Sm1's 3d shell, on a 2×2×2 mesh. The settings with the hole are below, and then the last cycles without it and with it.

```
ENCUT = 450
LREAL = Auto
NBANDS = 266
ISMEAR = 0
SIGMA = 0.03
METAGGA = R2SCAN
ICORELEVEL = 2
CLNT = 2
CLN = 3
CLL = 2
CLZ = 1
NELECT = 512.0

       N       E                     dE             d eps       ncg     rms          rms(c)
DAV:   8    -0.911798865153E+03    0.67965E-04   -0.24628E-04  2360   0.634E-02    0.212E-02
DAV:   9    -0.911798882346E+03   -0.17194E-04   -0.15290E-04  2152   0.350E-02
   1 F= -.91179888E+03 E0= -.91179888E+03  d E =-.171443E-37
the core state eigenenergies are
  49-  1s -46816.9526  2s  -7681.7850  2p  -6859.4616  3s  -1696.4074  3p  -1438.1755
       3d  -1089.2479  4s   -343.2449  4p   -257.5396  4d   -136.7646  4f     -5.8015

       N       E                     dE             d eps       ncg     rms          rms(c)
DAV:  15    -0.957583661004E+03    0.10797E-03   -0.15052E-03  2976   0.124E-01    0.206E-02
DAV:  16    -0.957583661129E+03   -0.12496E-06   -0.12459E-04  2112   0.304E-02
   1 F= -.95758366E+03 E0= -.95758366E+03  d E =-.757525E-11
```

VASP's list of core levels for the supercell without the hole has it at -1089.2479 eV. So the hole adds (-957.584) − (-911.799) + (-1089.248) + 0.845 = -1134.188 eV to the level's depth.

| Site | Depth (eV) | Hole taken from | What it adds (eV) | Sum (eV) |
| --- | --- | --- | --- | --- |
| F1 | 666.007 | F2 | -844.900 | -178.893 |
| F2 | 666.052 | F2 | -844.900 | -178.848 |
| Sm1 | 1087.918 | Sm1 | -1134.188 | -46.270 |

### InF3, a competing phase

Within 0.02 Å its space group is R-3c, and its cell of 8 atoms has these vectors in Å, which fix x, y and z: a₁ = (2.5616, 4.4367, 0.0000); a₂ = (-2.5616, 4.4367, 0.0000); a₃ = (0.0000, -2.9578, 4.9070). Each atom's number in VASP's tables for this cell (a supercell has its own), its site and its fractional coordinates are:

```
  1 F1    0.90311 0.25000 0.75000
  2 F1    0.59689 0.90311 0.75000
  3 F1    0.75000 0.40311 0.25000
  4 F1    0.40311 0.09689 0.25000
  5 F1    0.09689 0.75000 0.25000
  6 F1    0.25000 0.59689 0.75000
  7 In1   0.50000 0.50000 0.50000
  8 In1   0.00000 0.00000 0.00000
```

| Site | Atoms in the cell | Neighbours (within 1.2 times either atom's nearest, as they are or scaled by covalent radii, with no atom but hydrogen between; a cation among anions lists only those) |
| --- | --- | --- |
| F1 | 6 | 2 In at 2.08 Å |
| In1 | 2 | 6 F at 2.08 Å |

The ground state in r²SCAN, on a 6×6×5 mesh, where the highest filled level is at -1.7591 and the lowest empty one at 3.3939 eV. Its core levels, by atom, are:

```
       N       E                     dE             d eps       ncg     rms          rms(c)
DAV:  12    -0.862480215865E+02    0.43663E-06   -0.93845E-07  3864   0.341E-02
   1 F= -.86248022E+02 E0= -.86248022E+02  d E =-.539670E-14

the core state eigenenergies are
   1-  1s   -667.8046
   2-  1s   -667.8047
   3-  1s   -667.8046
   4-  1s   -667.8047
   5-  1s   -667.8046
   6-  1s   -667.8046
   7-  1s -27856.1960  2s  -4189.4275  2p  -3765.5863  3s   -800.0648  3p   -660.0385
       3d   -442.6635  4s   -120.0093  4p    -77.8359
   8-  1s -27856.1960  2s  -4189.4275  2p  -3765.5863  3s   -800.0648  3p   -660.0385
       3d   -442.6635  4s   -120.0093  4p    -77.8359
```

The ground state in LAK, on a 6×6×5 mesh, where the highest filled level is at -1.7257 and the lowest empty one at 3.5684 eV. Its core levels, by atom, are:

```
       N       E                     dE             d eps       ncg     rms          rms(c)
DAV:  15     0.257083112498E+02   -0.54680E-06   -0.44655E-07  3912   0.262E-02
   1 F= 0.25708311E+02 E0= 0.25708311E+02  d E =-.661215E-31

the core state eigenenergies are
   1-  1s   -668.6903
   2-  1s   -668.6903
   3-  1s   -668.6903
   4-  1s   -668.6903
   5-  1s   -668.6903
   6-  1s   -668.6903
   7-  1s -27877.9367  2s  -4201.3085  2p  -3778.5518  3s   -804.6423  3p   -664.6856
       3d   -447.7116  4s   -121.8564  4p    -79.5715
   8-  1s -27877.9367  2s  -4201.3085  2p  -3778.5518  3s   -804.6423  3p   -664.6856
       3d   -447.7116  4s   -121.8564  4p    -79.5715
```

A level's depth is the highest filled level less its own energy:

| Site | Shell | Depth in r²SCAN (eV) | Depth in LAK (eV) |
| --- | --- | --- | --- |
| F1 | 1s | 666.046 | 666.965 |
| In1 | 3d | 440.904 | 445.986 |

Its holes are made in a supercell of 48 atoms, in which a hole's images lie at least 9.2 Å away. The electron leaves the cell, whose charge a uniform background cancels.

The charge's images are screened by the electrons' permittivity, which r²SCAN gives, for independent particles and at zero frequency, as:

```
  frequency dependent      REAL DIELECTRIC FUNCTION (independent particle, no local field effects) density-density
     E(ev)        X           Y           Z          XY          YZ          ZX
  --------------------------------------------------------------------------------------------------------------
    0.000000    2.140705    2.140705    2.162627    0.000000   -0.000000   -0.000000
```

With it, Ewald's sum for a point charge in this supercell gives 1.101 eV, which the images have taken off the hole's energy and is added back.

A hole in F1's 1s shell, on a 2×2×2 mesh. The settings with the hole are below, and then the last cycles without it and with it.

```
ENCUT = 450
LREAL = Auto
NBANDS = 152
ISMEAR = 0
SIGMA = 0.03
METAGGA = R2SCAN
ICORELEVEL = 2
CLNT = 1
CLN = 1
CLL = 0
CLZ = 1
NELECT = 288.0

       N       E                     dE             d eps       ncg     rms          rms(c)
DAV:   7    -0.516295122606E+03    0.72892E-04   -0.31961E-05  1400   0.224E-02    0.601E-03
DAV:   8    -0.516295113515E+03    0.90908E-05   -0.12311E-05  1408   0.240E-02
   1 F= -.51629511E+03 E0= -.51629511E+03  d E =-.343069E-12
the core state eigenenergies are
   1-  1s   -668.6577

       N       E                     dE             d eps       ncg     rms          rms(c)
DAV:  13    -0.693449271460E+03   -0.35578E-04   -0.48328E-04  2616   0.114E-01    0.314E-02
DAV:  14    -0.693449251322E+03    0.20137E-04   -0.79686E-05  1408   0.482E-02
   1 F= -.69344925E+03 E0= -.69344925E+03  d E =-.293017E-17
```

VASP's list of core levels for the supercell without the hole has it at -668.6577 eV. So the hole adds (-693.449) − (-516.295) + (-668.658) + 1.101 = -844.710 eV to the level's depth.

A hole in In1's 3d shell, on a 2×2×2 mesh. The settings with the hole are below, and then the last cycles without it and with it.

```
ENCUT = 450
LREAL = Auto
NBANDS = 157
ISMEAR = 0
SIGMA = 0.03
NELECT = 298.0
METAGGA = R2SCAN
ICORELEVEL = 2
CLNT = 2
CLN = 3
CLL = 2
CLZ = 1

       N       E                     dE             d eps       ncg     rms          rms(c)
DAV:   8    -0.516392352042E+03    0.52447E-04   -0.20782E-05  1525   0.684E-02    0.232E-02
DAV:   9    -0.516392357874E+03   -0.58325E-05   -0.24000E-05  1452   0.537E-02
   1 F= -.51639236E+03 E0= -.51639236E+03  d E =-.332225E-15
the core state eigenenergies are
  37-  1s -27856.7826  2s  -4190.0170  2p  -3766.1750  3s   -800.6643  3p   -660.6380
       3d   -443.2620  4s   -120.6231  4p    -78.4506

       N       E                     dE             d eps       ncg     rms          rms(c)
DAV:  12    -0.736147878584E+03    0.51842E-04   -0.11816E-03  3792   0.226E-01    0.689E-02
DAV:  13    -0.736147889903E+03   -0.11319E-04   -0.31001E-04  2948   0.187E-01
   1 F= -.73614789E+03 E0= -.73614789E+03  d E =-.576060E-20
```

VASP's list of core levels for the supercell without the hole has it at -443.2620 eV. So the hole adds (-736.148) − (-516.392) + (-443.262) + 1.101 = -661.916 eV to the level's depth.

| Site | Depth (eV) | Hole taken from | What it adds (eV) | Sum (eV) |
| --- | --- | --- | --- | --- |
| F1 | 666.046 | F1 | -844.710 | -178.665 |
| In1 | 440.904 | In1 | -661.916 | -221.012 |

### MgF2, a competing phase

Within 0.02 Å its space group is P42/mnm, and its cell of 6 atoms has these vectors in Å, which fix x, y and z: a₁ = (0.0000, 0.0000, 3.0290); a₂ = (4.5949, 0.0000, 0.0000); a₃ = (0.0000, 4.5949, 0.0000). Each atom's number in VASP's tables for this cell (a supercell has its own), its site and its fractional coordinates are:

```
  1 F1    0.00000 0.69724 0.69724
  2 F1    0.50000 0.80276 0.19724
  3 F1    0.00000 0.30276 0.30276
  4 F1    0.50000 0.19724 0.80276
  5 Mg1   0.50000 0.50000 0.50000
  6 Mg1   0.00000 0.00000 0.00000
```

| Site | Atoms in the cell | Neighbours (within 1.2 times either atom's nearest, as they are or scaled by covalent radii, with no atom but hydrogen between; a cation among anions lists only those) |
| --- | --- | --- |
| F1 | 4 | 3 Mg at 1.97–1.98 Å |
| Mg1 | 2 | 6 F at 1.97–1.98 Å |

The ground state in r²SCAN, on a 8×5×5 mesh, where the highest filled level is at -1.1610 and the lowest empty one at 6.9944 eV. Its core levels, by atom, are:

```
       N       E                     dE             d eps       ncg     rms          rms(c)
DAV:   7    -0.438985328919E+02   -0.67871E-07   -0.57461E-07  1392   0.167E-02
   1 F= -.43898533E+02 E0= -.43898533E+02  d E =-.673378E-15

the core state eigenenergies are
   1-  1s   -667.2567
   2-  1s   -667.2567
   3-  1s   -667.2567
   4-  1s   -667.2567
   5-  1s  -1273.6078  2s    -77.9178  2p    -44.0431
   6-  1s  -1273.6078  2s    -77.9178  2p    -44.0431
```

The ground state in LAK, on a 8×5×5 mesh, where the highest filled level is at -1.1509 and the lowest empty one at 6.8907 eV. Its core levels, by atom, are:

```
       N       E                     dE             d eps       ncg     rms          rms(c)
DAV:   8    -0.308488379782E+02   -0.14637E-06   -0.10541E-06  1360   0.855E-03
   1 F= -.30848838E+02 E0= -.30848838E+02  d E =-.769018E-29

the core state eigenenergies are
   1-  1s   -668.2293
   2-  1s   -668.2293
   3-  1s   -668.2293
   4-  1s   -668.2293
   5-  1s  -1275.3953  2s    -79.6105  2p    -45.3012
   6-  1s  -1275.3953  2s    -79.6105  2p    -45.3012
```

A level's depth is the highest filled level less its own energy:

| Site | Shell | Depth in r²SCAN (eV) | Depth in LAK (eV) |
| --- | --- | --- | --- |
| F1 | 1s | 666.096 | 667.078 |
| Mg1 | 2p | 42.882 | 44.150 |

Its holes are made in a supercell of 48 atoms, in which a hole's images lie at least 8.9 Å away. The electron leaves the cell, whose charge a uniform background cancels.

The charge's images are screened by the electrons' permittivity, which r²SCAN gives, for independent particles and at zero frequency, as:

```
  frequency dependent      REAL DIELECTRIC FUNCTION (independent particle, no local field effects) density-density
     E(ev)        X           Y           Z          XY          YZ          ZX
  --------------------------------------------------------------------------------------------------------------
    0.000000    1.876635    1.876635    1.914060    0.000000    0.000000    0.000000
```

With it, Ewald's sum for a point charge in this supercell gives 1.376 eV, which the images have taken off the hole's energy and is added back.

A hole in F1's 1s shell, on a 3×3×3 mesh. The settings with the hole are below, and then the last cycles without it and with it.

```
ENCUT = 450
LREAL = Auto
NBANDS = 136
ISMEAR = 0
SIGMA = 0.03
METAGGA = R2SCAN
ICORELEVEL = 2
CLNT = 1
CLN = 1
CLL = 0
CLZ = 1
NELECT = 256.0

       N       E                     dE             d eps       ncg     rms          rms(c)
DAV:   6    -0.350858137773E+03   -0.58147E-04   -0.24821E-04  2184   0.795E-02    0.254E-02
DAV:   7    -0.350858169560E+03   -0.31787E-04   -0.37945E-05  1280   0.500E-02
   1 F= -.35085817E+03 E0= -.35085817E+03  d E =-.615831E-19
the core state eigenenergies are
   1-  1s   -668.1040

       N       E                     dE             d eps       ncg     rms          rms(c)
DAV:  12    -0.527900729284E+03    0.62770E-04   -0.38198E-04  2192   0.992E-02    0.551E-02
DAV:  13    -0.527900688323E+03    0.40962E-04   -0.24647E-04  2064   0.847E-02
   1 F= -.52790069E+03 E0= -.52790069E+03  d E =-.160890E-35
```

VASP's list of core levels for the supercell without the hole has it at -668.1040 eV. So the hole adds (-527.901) − (-350.858) + (-668.104) + 1.376 = -843.770 eV to the level's depth.

A hole in Mg1's 2p shell, on a 3×3×3 mesh. The settings with the hole are below, and then the last cycles without it and with it.

```
ENCUT = 450
LREAL = Auto
NBANDS = 136
ISMEAR = 0
SIGMA = 0.03
METAGGA = R2SCAN
ICORELEVEL = 2
CLNT = 2
CLN = 2
CLL = 1
CLZ = 1
NELECT = 256.0

       N       E                     dE             d eps       ncg     rms          rms(c)
DAV:   6    -0.350903155496E+03   -0.51321E-04   -0.38792E-04  2464   0.630E-02    0.154E-02
DAV:   7    -0.350903174816E+03   -0.19320E-04   -0.31203E-05  1272   0.204E-02
   1 F= -.35090317E+03 E0= -.35090317E+03  d E =-.699222E-15
the core state eigenenergies are
  33-  1s  -1274.1852  2s    -78.4979  2p    -44.6231

       N       E                     dE             d eps       ncg     rms          rms(c)
DAV:  24    -0.343193474236E+03    0.21257E-03   -0.73388E-04  1744   0.572E-02    0.747E-03
DAV:  25    -0.343193514699E+03   -0.40463E-04   -0.50942E-05  1400   0.154E-02
   1 F= -.34319351E+03 E0= -.34319351E+03  d E =-.406435E-17
```

VASP's list of core levels for the supercell without the hole has it at -44.6231 eV. So the hole adds (-343.194) − (-350.903) + (-44.623) + 1.376 = -35.537 eV to the level's depth.

| Site | Depth (eV) | Hole taken from | What it adds (eV) | Sum (eV) |
| --- | --- | --- | --- | --- |
| F1 | 666.096 | F1 | -843.770 | -177.674 |
| Mg1 | 42.882 | Mg1 | -35.537 | 7.345 |

### Shifts

The mean of F's sums in ScF3, weighted by atoms, is -178.880 eV. So F1's line lies at -178.996 − (-178.880) = -0.12 eV from it. The column without the hole is the same difference of the depths alone, and the error bar is how much that changes in LAK.

| Element | Reference | Mean of its sums (eV) |
| --- | --- | --- |
| F | ScF3 | -178.880 |
| Mg | MgF2 | 7.345 |
| Sc | ScF3 | -203.126 |
| In | InF3 | -221.012 |
| Sm | SmF3 | -46.270 |

| Line | Phase | Site | Atoms | Reference | Shift (eV) | That shell's level, without the hole (eV) | Own hole |
| --- | --- | --- | --- | --- | --- | --- | --- |
| F 1s | F2-67 | F1 | 1 | ScF3 | -0.12 ± 0.01 | -0.08 | no |
| F 1s | F2-67 | F2 | 1 | ScF3 | -0.19 ± 0.02 | -0.45 | yes |
| F 1s | F2-67 | F3 | 1 | ScF3 | +0.67 ± 0.06 | +0.73 | no |
| F 1s | F2-67 | F4 | 1 | ScF3 | +0.74 ± 0.06 | +0.80 | yes |
| F 1s | F2-67 | F5 | 1 | ScF3 | +0.53 ± 0.05 | +0.54 | yes |
| F 1s | F2-67 | F6 | 1 | ScF3 | +0.67 ± 0.01 | +0.48 | no |
| F 1s | F2-67 | F7 | 1 | ScF3 | +0.40 ± 0.02 | +0.43 | yes |
| F 1s | F2-67 | F8 | 1 | ScF3 | +0.20 ± 0.02 | +0.26 | no |
| F 1s | F2-67 | F9 | 1 | ScF3 | +0.35 ± <0.01 | +0.36 | no |
| F 1s | F2-67 | F10 | 1 | ScF3 | +0.16 ± 0.04 | +0.19 | yes |
| F 1s | F2-67 | F11 | 1 | ScF3 | +0.23 ± 0.06 | +0.26 | no |
| F 1s | F2-67 | F12 | 1 | ScF3 | +0.35 ± 0.02 | +0.13 | yes |
| F 1s | F2-67 | F13 | 1 | ScF3 | +0.00 ± 0.03 | -0.27 | no |
| F 1s | F2-67 | F14 | 1 | ScF3 | +0.87 ± 0.02 | +0.75 | no |
| F 1s | F2-67 | F15 | 1 | ScF3 | +0.86 ± 0.03 | +0.74 | no |
| F 1s | F2-67 | F16 | 1 | ScF3 | +0.51 ± 0.04 | +0.54 | yes |
| F 1s | F2-67 | F17 | 1 | ScF3 | +0.64 ± 0.03 | +0.52 | no |
| F 1s | F2-67 | F18 | 1 | ScF3 | +0.68 ± 0.03 | +0.56 | yes |
| F 1s | F2-67 | F19 | 1 | ScF3 | +0.31 ± 0.01 | +0.08 | yes |
| F 1s | F2-67 | F20 | 1 | ScF3 | +0.52 ± 0.03 | +0.55 | no |
| F 1s | F2-67 | F21 | 1 | ScF3 | +0.82 ± 0.02 | +0.70 | no |
| F 1s | F2-67 | F22 | 1 | ScF3 | +0.81 ± 0.01 | +0.70 | yes |
| F 1s | F2-67 | F23 | 1 | ScF3 | +0.34 ± 0.01 | +0.11 | no |
| F 1s | F2-67 | F24 | 1 | ScF3 | +0.66 ± 0.01 | +0.64 | no |
| F 1s | F2-67 | F25 | 1 | ScF3 | +0.84 ± 0.02 | +0.72 | no |
| F 1s | F2-67 | F26 | 1 | ScF3 | +0.66 ± 0.07 | +0.67 | no |
| F 1s | F2-67 | F27 | 1 | ScF3 | +0.88 ± 0.02 | +0.76 | no |
| F 1s | F2-67 | F28 | 1 | ScF3 | +0.88 ± 0.02 | +0.76 | no |
| F 1s | F2-67 | F29 | 1 | ScF3 | +0.26 ± 0.03 | +0.24 | yes |
| F 1s | F2-67 | F30 | 1 | ScF3 | +0.51 ± 0.01 | +0.54 | no |
| F 1s | F2-67 | F31 | 1 | ScF3 | +0.36 ± 0.03 | +0.13 | no |
| F 1s | F2-67 | F32 | 1 | ScF3 | +0.84 ± 0.02 | +0.72 | no |
| F 1s | F2-67 | F33 | 1 | ScF3 | +0.43 ± 0.02 | +0.24 | yes |
| F 1s | SmF3 | F1 | 4 | ScF3 | -0.01 ± 0.02 | +0.21 | no |
| F 1s | SmF3 | F2 | 8 | ScF3 | +0.03 ± 0.05 | +0.26 | yes |
| F 1s | InF3 | F1 | 6 | ScF3 | +0.22 ± 0.05 | +0.25 | yes |
| F 1s | MgF2 | F1 | 4 | ScF3 | +1.21 ± 0.02 | +0.30 | yes |
| Mg 2p | F2-67 | Mg1 | 1 | MgF2 | -0.34 ± 0.03 | -0.04 | no |
| Mg 2p | F2-67 | Mg2 | 1 | MgF2 | -0.41 ± 0.04 | -0.10 | yes |
| Mg 2p | F2-67 | Mg3 | 1 | MgF2 | -0.08 ± 0.03 | +0.21 | yes |
| Sc 2p | F2-67 | Sc1 | 1 | ScF3 | +0.55 ± 0.01 | +0.70 | yes |
| Sc 2p | F2-67 | Sc2 | 1 | ScF3 | +0.63 ± 0.02 | +0.77 | no |
| Sc 2p | F2-67 | Sc3 | 1 | ScF3 | +0.74 ± 0.03 | +0.86 | yes |
| In 3d | F2-67 | In1 | 1 | InF3 | +0.47 ± 0.02 | +0.56 | yes |
| In 3d | F2-67 | In2 | 1 | InF3 | +0.53 ± 0.03 | +0.62 | no |
| In 3d | F2-67 | In3 | 1 | InF3 | +0.46 ± 0.03 | +0.55 | no |
| Sm 3d | F2-67 | Sm1 | 1 | SmF3 | +0.12 ± 0.02 | -0.11 | yes |
| Sm 3d | F2-67 | Sm2 | 1 | SmF3 | +0.26 ± 0.02 | +0.02 | yes |
| Sm 3d | F2-67 | Sm3 | 1 | SmF3 | +0.17 ± 0.03 | -0.06 | no |

The spacing of two elements' lines needs no valence top, and no correction for images while both holes stay compact, so its change from a competing phase is the surer mark. Its error bar is how much the same change, taken from the depths alone, differs in LAK.

| Lines | Phase | Competing phase | Difference of the mean sums (eV) | The same in the competing phase (eV) | Change (eV) |
| --- | --- | --- | --- | --- | --- |
| Mg 2p − F 1s | F2-67 | MgF2 | 185.444 | 185.019 | +0.42 ± <0.01 |
| Sc 2p − F 1s | F2-67 | ScF3 | -24.110 | -24.245 | +0.13 ± 0.04 |
| In 3d − F 1s | F2-67 | InF3 | -42.152 | -42.347 | +0.20 ± <0.01 |
| Sm 3d − F 1s | F2-67 | SmF3 | 132.286 | 132.593 | -0.31 ± 0.05 |

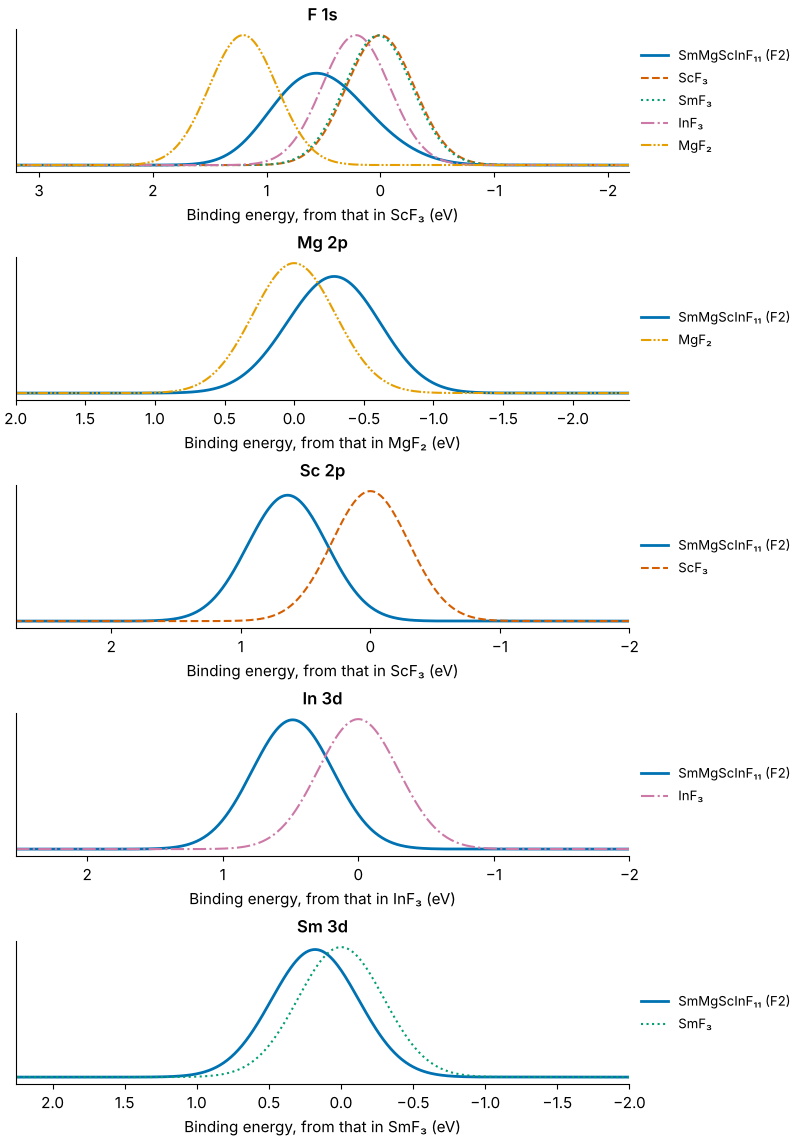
The core-level photoemission lines of SmMgScInF11 (F2) and of its competing phases, with a core hole, in r²SCAN. Each crystal's energies are counted from its own valence top, or Fermi level if it has no gap, so unless both are metals, an offset between two crystals' lines includes the difference between those zeros. Each panel's zero is the mean line of the phase that its axis names. Lines are drawn 0.7 eV wide, without spin–orbit partners or satellites.

### Wall times

Each is the whole time from the start to the converged result. Like runs can differ several times over from one machine to another.

```
VASP, r²SCAN, core levels, SmMgScInF11 (F2-67), 45 atoms, 500 eV, 4×4×2 k-points: 19.3 min on 16 virtual CPU cores (AMD EPYC)
VASP, LAK, core levels, SmMgScInF11 (F2-67), 45 atoms, 500 eV, 4×4×2 k-points: 23.6 min on 16 virtual CPU cores (AMD EPYC)
VASP, r²SCAN, permittivity, SmMgScInF11 (F2-67), 45 atoms, 450 eV, 4×3×2 k-points: 14.4 min on 16 virtual CPU cores (AMD EPYC)
VASP, r²SCAN, ground state, a hole in F2's 1s and its K edge, SmMgScInF11 (F2-67), 90 atoms, 450 eV, 2×2×1 k-points, then 992 bands on 3×3×2: 33.2 min on 16 virtual CPU cores (AMD EPYC)
VASP, r²SCAN, ground state, a hole in F4's 1s and its K edge, SmMgScInF11 (F2-67), 90 atoms, 450 eV, 2×2×1 k-points, then 992 bands on 3×3×2: 27.9 min on 16 virtual CPU cores (Intel(R) Xeon(R) Processor)
VASP, r²SCAN, ground state, a hole in F5's 1s and its K edge, SmMgScInF11 (F2-67), 90 atoms, 450 eV, 2×2×1 k-points, then 992 bands on 3×3×2: 32.3 min on 16 virtual CPU cores (AMD EPYC)
VASP, r²SCAN, ground state, a hole in F7's 1s and its K edge, SmMgScInF11 (F2-67), 90 atoms, 450 eV, 2×2×1 k-points, then 992 bands on 3×3×2: 22.8 min on 16 virtual CPU cores (Intel(R) Xeon(R) Processor)
VASP, r²SCAN, ground state, a hole in F10's 1s and its K edge, SmMgScInF11 (F2-67), 90 atoms, 450 eV, 2×2×1 k-points, then 992 bands on 3×3×2: 23.3 min on 16 virtual CPU cores (AMD EPYC)
VASP, r²SCAN, ground state, a hole in F12's 1s and its K edge, SmMgScInF11 (F2-67), 90 atoms, 450 eV, 2×2×1 k-points, then 992 bands on 3×3×2: 35.0 min on 16 virtual CPU cores (AMD EPYC)
VASP, r²SCAN, ground state, a hole in F16's 1s and its K edge, SmMgScInF11 (F2-67), 90 atoms, 450 eV, 2×2×1 k-points, then 992 bands on 3×3×2: 31.3 min on 16 virtual CPU cores (AMD EPYC)
VASP, r²SCAN, ground state, a hole in F18's 1s and its K edge, SmMgScInF11 (F2-67), 90 atoms, 450 eV, 2×2×1 k-points, then 992 bands on 3×3×2: 24.6 min on 16 virtual CPU cores (Intel(R) Xeon(R) Processor)
VASP, r²SCAN, ground state, a hole in F19's 1s and its K edge, SmMgScInF11 (F2-67), 90 atoms, 450 eV, 2×2×1 k-points, then 992 bands on 3×3×2: 39.6 min on 16 virtual CPU cores (AMD EPYC)
VASP, r²SCAN, ground state, a hole in F22's 1s and its K edge, SmMgScInF11 (F2-67), 90 atoms, 450 eV, 2×2×1 k-points, then 992 bands on 3×3×2: 32.6 min on 16 virtual CPU cores (AMD EPYC)
VASP, r²SCAN, ground state, a hole in F29's 1s and its K edge, SmMgScInF11 (F2-67), 90 atoms, 450 eV, 2×2×1 k-points, then 992 bands on 3×3×2: 29.5 min on 16 virtual CPU cores (AMD EPYC)
VASP, r²SCAN, ground state, a hole in F33's 1s and its K edge, SmMgScInF11 (F2-67), 90 atoms, 450 eV, 2×2×1 k-points, then 992 bands on 3×3×2: 33.1 min on 16 virtual CPU cores (Intel(R) Xeon(R) Processor @ 2.80GHz)
VASP, r²SCAN, ground state and a hole in Mg2's 2p, SmMgScInF11 (F2-67), 90 atoms, 450 eV, 2×2×1 k-points: 15.5 min on 16 virtual CPU cores (AMD EPYC)
VASP, r²SCAN, ground state and a hole in Mg3's 2p, SmMgScInF11 (F2-67), 90 atoms, 450 eV, 2×2×1 k-points: 15.1 min on 16 virtual CPU cores (AMD EPYC)
VASP, r²SCAN, ground state and a hole in Sc1's 2p, SmMgScInF11 (F2-67), 90 atoms, 450 eV, 2×2×1 k-points: 7.7 min on 16 virtual CPU cores (AMD EPYC)
VASP, r²SCAN, ground state and a hole in Sc3's 2p, SmMgScInF11 (F2-67), 90 atoms, 450 eV, 2×2×1 k-points: 7.8 min on 16 virtual CPU cores (AMD EPYC)
VASP, r²SCAN, ground state and a hole in In1's 3d, SmMgScInF11 (F2-67), 90 atoms, 450 eV, 2×2×1 k-points: 11.1 min on 16 virtual CPU cores (AMD EPYC)
VASP, r²SCAN, ground state and a hole in Sm1's 3d, SmMgScInF11 (F2-67), 90 atoms, 450 eV, 2×2×1 k-points: 8.1 min on 16 virtual CPU cores (Intel(R) Xeon(R) Processor)
VASP, r²SCAN, ground state and a hole in Sm2's 3d, SmMgScInF11 (F2-67), 90 atoms, 450 eV, 2×2×1 k-points: 14.2 min on 16 virtual CPU cores (AMD EPYC)
VASP, r²SCAN, core levels, ScF3, 8 atoms, 500 eV, 6×5×5 k-points: 0.78 min on 16 virtual CPU cores (AMD EPYC)
VASP, LAK, core levels, ScF3, 8 atoms, 500 eV, 6×5×5 k-points: 1.3 min on 16 virtual CPU cores (AMD EPYC)
VASP, r²SCAN, permittivity, ScF3, 8 atoms, 450 eV, 6×5×5 k-points: 1.0 min on 16 virtual CPU cores (AMD EPYC)
VASP, r²SCAN, ground state, a hole in F1's 1s and its K edge, ScF3, 48 atoms, 450 eV, 2×2×2 k-points, then 576 bands on 3×3×3: 7.8 min on 16 virtual CPU cores (AMD EPYC)
VASP, r²SCAN, ground state and a hole in Sc1's 2p, ScF3, 48 atoms, 450 eV, 2×2×2 k-points: 4.2 min on 16 virtual CPU cores (AMD EPYC)
VASP, r²SCAN, core levels, SmF3, 16 atoms, 500 eV, 5×4×4 k-points: 1.1 min on 16 virtual CPU cores (AMD EPYC)
VASP, LAK, core levels, SmF3, 16 atoms, 500 eV, 5×4×4 k-points: 1.1 min on 16 virtual CPU cores (AMD EPYC)
VASP, r²SCAN, permittivity, SmF3, 16 atoms, 450 eV, 5×3×3 k-points: 0.67 min on 16 virtual CPU cores (AMD EPYC)
VASP, r²SCAN, ground state, a hole in F2's 1s and its K edge, SmF3, 64 atoms, 450 eV, 2×2×2 k-points, then 720 bands on 3×3×3: 13.4 min on 16 virtual CPU cores (AMD EPYC)
VASP, r²SCAN, ground state and a hole in Sm1's 3d, SmF3, 64 atoms, 450 eV, 2×2×2 k-points: 5.4 min on 16 virtual CPU cores (AMD EPYC)
VASP, r²SCAN, core levels, InF3, 8 atoms, 500 eV, 6×6×5 k-points: 0.70 min on 16 virtual CPU cores (AMD EPYC)
VASP, LAK, core levels, InF3, 8 atoms, 500 eV, 6×6×5 k-points: 0.88 min on 16 virtual CPU cores (AMD EPYC)
VASP, r²SCAN, permittivity, InF3, 8 atoms, 450 eV, 5×5×4 k-points: 0.52 min on 16 virtual CPU cores (AMD EPYC)
VASP, r²SCAN, ground state, a hole in F1's 1s and its K edge, InF3, 48 atoms, 450 eV, 2×2×2 k-points, then 528 bands on 3×3×3: 6.5 min on 16 virtual CPU cores (AMD EPYC)
VASP, r²SCAN, ground state and a hole in In1's 3d, InF3, 48 atoms, 450 eV, 2×2×2 k-points: 3.4 min on 16 virtual CPU cores (AMD EPYC)
VASP, r²SCAN, core levels, MgF2, 6 atoms, 500 eV, 8×5×5 k-points: 0.23 min on 16 virtual CPU cores (AMD EPYC)
VASP, LAK, core levels, MgF2, 6 atoms, 500 eV, 8×5×5 k-points: 0.28 min on 16 virtual CPU cores (Intel(R) Xeon(R) Processor)
VASP, r²SCAN, permittivity, MgF2, 6 atoms, 450 eV, 7×5×5 k-points: 0.33 min on 16 virtual CPU cores (AMD EPYC)
VASP, r²SCAN, ground state, a hole in F1's 1s and its K edge, MgF2, 48 atoms, 450 eV, 3×3×3 k-points, then 432 bands on 4×4×4: 5.5 min on 16 virtual CPU cores (Intel(R) Xeon(R) Processor)
VASP, r²SCAN, ground state and a hole in Mg1's 2p, MgF2, 48 atoms, 450 eV, 3×3×3 k-points: 3.8 min on 16 virtual CPU cores (AMD EPYC)
```

## Valence photoemission of SmMgScInF11, polymorph F2

An X-ray ejects a valence electron from close to a nucleus, where its orbital is much as in the free atom. So the spectrum is the density of filled states, with each element's s, p, d and f parts weighted by that atomic shell's cross-section: I(E) = Σ (σ/s) × D(E), with s the share that is explained below. The weights fall at different rates as the photons harden, so two photon energies tell the orbitals apart.

The states are from r²SCAN, at a cutoff of 500 eV, on the structure that r²SCAN+rVV10 relaxed, and are repeated in LAK, a meta-GGA of another design, for an error bar. Their energies are Kohn–Sham levels, which put localised bands at too small a binding energy. Spin–orbit splitting, satellites, lifetimes and the angle of emission are left out. Spectra are broadened to 0.6 eV at half height.

A cross-section is for a whole electron, while D(E) counts only the part of each state that lies inside the atoms' spheres. So each cross-section is divided by the share of the free atom's orbital that lies inside the same sphere. That is rough where the share is small, as for a cation's empty outer shells.

Nothing bound by more than 34 eV is shown. The line of Sm 4f is missing too, since that shell is frozen, though it would lie among these bands and could be the tallest.

Ordering of polymorph F2: F2-67, P1, 45 atoms, standing for orderings with 94% of the polymorph's weight at 300 K. The 4f shell of Sm is frozen in the core, without spin.

For reference, ScF3, SmF3, InF3 and MgF2 are relaxed in the same way and put through the same calculation. They made up the lowest mixture of competing phases at 0 K in the learned potential of the structure search. DFT may favour another mixture, so a sample that split could hold other phases, with other spectra.

The cross-sections are calculated for free atoms in their ground configurations, in the Hartree–Fock–Slater model, without relativity. For each electron of a shell l they are σ = (4π²αω/3)[l R(l − 1)² + (l + 1) R(l + 1)²]/(2l + 1), with R the radial dipole integral to the continuum. Each orbital is given the cross-section of the element's outermost shell of that kind. Where the filled s or p shell beneath is in the valence too, states within 6 eV of that deep band's peak are given the deep shell's cross-section instead. A d or f part with no such shell in the valence is mostly the neighbours' tails, and gets no weight.

| Shell | Level in the free atom (eV) | Barns per electron at 1.5 keV | Barns per electron at 6 keV | Radius set for the sphere (Å) | Share inside it |
| --- | --- | --- | --- | --- | --- |
| F 2s | -35.9 | 1400 | 29.8 | 0.85 | 0.908 |
| F 2p | -17.0 | 126 | 0.679 | 0.85 | 0.846 |
| Mg 3s | -6.9 | 190 | 5.1 | 1.41 | 0.42 |
| Mg 3p | -3.6 | 13.9 | 0.0991 | 1.41 | 0.15 |
| Sc 4s | -5.9 | 209 | 8.92 | 1.45 | 0.264 |
| Sc 4p | -3.3 | 49.7 | 0.668 | 1.45 | 0.0837 |
| Sc 3p | -39.2 | 1440 | 19 | 1.45 | 0.995 |
| Sc 3d | -7.2 | 56.9 | 0.169 | 1.45 | 0.907 |
| In 5s | -10.2 | 504 | 34.4 | 1.42 | 0.597 |
| In 5p | -4.7 | 265 | 11.4 | 1.42 | 0.294 |
| In 4d | -26.2 | 3090 | 38.9 | 1.42 | 0.992 |
| Sm 6p | -2.8 | 72.8 | 4.03 | 1.45 | 0.0292 |
| Sm 5p | -26.8 | 1700 | 94 | 1.45 | 0.953 |
| Sm 5d | -4.7 | 682 | 14.4 | 1.45 | 0.61 |
| Sm 6s | -4.8 | 161 | 11.5 | 1.45 | 0.109 |

### SmMgScInF11, polymorph F2, ordering F2-67

In r²SCAN, on a 5×4×2 mesh, the highest filled level is at -1.4554 eV. The settings and the last cycles are below, and then, as a sample of VASP's projections, those of the highest filled band at the first k-point. The atoms are 33 F, 3 Mg, 3 Sc, 3 In, 3 Sm, in that order.

```
ENCUT = 500
ISMEAR = 0
SIGMA = 0.03
METAGGA = R2SCAN
LORBIT = 1
RWIGS = 0.85 1.41 1.45 1.42 1.45

       N       E                     dE             d eps       ncg     rms          rms(c)
DAV:  11    -0.484942305693E+03   -0.12702E-03   -0.30952E-05  7568   0.127E-01    0.337E-02
DAV:  12    -0.484942267940E+03    0.37754E-04   -0.26756E-05  7568   0.909E-02
   1 F= -.48494227E+03 E0= -.48494227E+03  d E =-.627572E-17

band   171 # energy   -1.47110263 # occ.  2.00000000
ion      s     py     pz     px    dxy    dyz    dz2    dxz  x2-y2  fy3x2   fxyz   fyz2    fz3   fxz2   fzx2    fx3    tot
    1  0.000  0.002  0.010  0.002  0.000  0.000  0.000  0.000  0.000  0.000  0.000  0.000  0.000  0.000  0.000  0.000  0.014
    2  0.000  0.311  0.054  0.118  0.000  0.000  0.000  0.000  0.000  0.000  0.000  0.000  0.000  0.000  0.000  0.000  0.483
    3  0.000  0.001  0.000  0.000  0.000  0.000  0.000  0.000  0.000  0.000  0.000  0.000  0.000  0.000  0.000  0.000  0.001
    4  0.000  0.001  0.000  0.000  0.000  0.000  0.000  0.000  0.000  0.000  0.000  0.000  0.000  0.000  0.000  0.000  0.001
    5  0.000  0.025  0.013  0.003  0.000  0.000  0.000  0.000  0.000  0.000  0.000  0.000  0.000  0.000  0.000  0.000  0.042
    6  0.000  0.000  0.000  0.001  0.000  0.000  0.000  0.000  0.000  0.000  0.000  0.000  0.000  0.000  0.000  0.000  0.002
    7  0.000  0.003  0.000  0.000  0.000  0.000  0.000  0.000  0.000  0.000  0.000  0.000  0.000  0.000  0.000  0.000  0.004
    8  0.000  0.001  0.000  0.000  0.000  0.000  0.000  0.000  0.000  0.000  0.000  0.000  0.000  0.000  0.000  0.000  0.001
    9  0.000  0.001  0.001  0.000  0.000  0.000  0.000  0.000  0.000  0.000  0.000  0.000  0.000  0.000  0.000  0.000  0.001
   10  0.000  0.001  0.000  0.004  0.000  0.000  0.000  0.000  0.000  0.000  0.000  0.000  0.000  0.000  0.000  0.000  0.005
   11  0.000  0.003  0.007  0.006  0.000  0.000  0.000  0.000  0.000  0.000  0.000  0.000  0.000  0.000  0.000  0.000  0.016
   12  0.000  0.000  0.000  0.000  0.000  0.000  0.000  0.000  0.000  0.000  0.000  0.000  0.000  0.000  0.000  0.000  0.000
   13  0.000  0.000  0.000  0.001  0.000  0.000  0.000  0.000  0.000  0.000  0.000  0.000  0.000  0.000  0.000  0.000  0.001
   14  0.000  0.000  0.000  0.000  0.000  0.000  0.000  0.000  0.000  0.000  0.000  0.000  0.000  0.000  0.000  0.000  0.000
   15  0.000  0.000  0.000  0.000  0.000  0.000  0.000  0.000  0.000  0.000  0.000  0.000  0.000  0.000  0.000  0.000  0.001
   16  0.000  0.000  0.000  0.000  0.000  0.000  0.000  0.000  0.000  0.000  0.000  0.000  0.000  0.000  0.000  0.000  0.000
   17  0.000  0.000  0.000  0.000  0.000  0.000  0.000  0.000  0.000  0.000  0.000  0.000  0.000  0.000  0.000  0.000  0.000
   18  0.000  0.000  0.000  0.000  0.000  0.000  0.000  0.000  0.000  0.000  0.000  0.000  0.000  0.000  0.000  0.000  0.000
   19  0.000  0.000  0.000  0.000  0.000  0.000  0.000  0.000  0.000  0.000  0.000  0.000  0.000  0.000  0.000  0.000  0.000
   20  0.000  0.000  0.000  0.000  0.000  0.000  0.000  0.000  0.000  0.000  0.000  0.000  0.000  0.000  0.000  0.000  0.000
   21  0.000  0.000  0.000  0.000  0.000  0.000  0.000  0.000  0.000  0.000  0.000  0.000  0.000  0.000  0.000  0.000  0.000
   22  0.000  0.000  0.000  0.000  0.000  0.000  0.000  0.000  0.000  0.000  0.000  0.000  0.000  0.000  0.000  0.000  0.000
   23  0.000  0.005  0.000  0.002  0.000  0.000  0.000  0.000  0.000  0.000  0.000  0.000  0.000  0.000  0.000  0.000  0.007
   24  0.000  0.000  0.000  0.000  0.000  0.000  0.000  0.000  0.000  0.000  0.000  0.000  0.000  0.000  0.000  0.000  0.000
   25  0.000  0.001  0.019  0.002  0.000  0.000  0.000  0.000  0.000  0.000  0.000  0.000  0.000  0.000  0.000  0.000  0.021
   26  0.000  0.030  0.012  0.000  0.000  0.000  0.000  0.000  0.000  0.000  0.000  0.000  0.000  0.000  0.000  0.000  0.042
   27  0.000  0.000  0.000  0.002  0.000  0.000  0.000  0.000  0.000  0.000  0.000  0.000  0.000  0.000  0.000  0.000  0.003
   28  0.000  0.000  0.000  0.000  0.000  0.000  0.000  0.000  0.000  0.000  0.000  0.000  0.000  0.000  0.000  0.000  0.001
   29  0.000  0.000  0.000  0.000  0.000  0.000  0.000  0.000  0.000  0.000  0.000  0.000  0.000  0.000  0.000  0.000  0.000
   30  0.000  0.003  0.000  0.000  0.000  0.000  0.000  0.000  0.000  0.000  0.000  0.000  0.000  0.000  0.000  0.000  0.003
   31  0.000  0.006  0.000  0.000  0.000  0.000  0.000  0.000  0.000  0.000  0.000  0.000  0.000  0.000  0.000  0.000  0.006
   32  0.000  0.000  0.003  0.000  0.000  0.000  0.000  0.000  0.000  0.000  0.000  0.000  0.000  0.000  0.000  0.000  0.004
   33  0.000  0.002  0.009  0.114  0.000  0.000  0.000  0.000  0.000  0.000  0.000  0.000  0.000  0.000  0.000  0.000  0.124
   34  0.000  0.000  0.000  0.000  0.000  0.000  0.000  0.000  0.000  0.000  0.000  0.000  0.000  0.000  0.000  0.000  0.000
   35  0.000  0.000  0.000  0.000  0.001  0.000  0.000  0.000  0.000  0.001  0.002  0.000  0.000  0.001  0.000  0.000  0.006
   36  0.000  0.000  0.000  0.000  0.000  0.000  0.000  0.000  0.000  0.000  0.000  0.000  0.000  0.000  0.000  0.000  0.000
   37  0.000  0.000  0.000  0.000  0.000  0.000  0.000  0.000  0.000  0.000  0.000  0.000  0.000  0.000  0.000  0.000  0.002
   38  0.000  0.000  0.000  0.000  0.000  0.000  0.000  0.000  0.000  0.000  0.000  0.000  0.000  0.000  0.000  0.000  0.000
   39  0.000  0.000  0.000  0.000  0.000  0.000  0.000  0.000  0.000  0.000  0.000  0.000  0.000  0.000  0.000  0.000  0.000
   40  0.000  0.000  0.000  0.000  0.000  0.000  0.000  0.000  0.000  0.000  0.000  0.000  0.000  0.000  0.000  0.000  0.000
   41  0.000  0.000  0.000  0.000  0.000  0.000  0.000  0.000  0.000  0.000  0.000  0.000  0.000  0.000  0.000  0.000  0.000
   42  0.000  0.000  0.000  0.000  0.000  0.000  0.000  0.000  0.000  0.000  0.000  0.000  0.000  0.000  0.000  0.000  0.000
   43  0.000  0.000  0.001  0.000  0.000  0.001  0.001  0.001  0.000  0.001  0.000  0.000  0.000  0.001  0.000  0.000  0.005
   44  0.000  0.000  0.000  0.000  0.000  0.000  0.000  0.000  0.000  0.000  0.000  0.000  0.000  0.000  0.000  0.000  0.000
   45  0.000  0.001  0.000  0.000  0.001  0.000  0.000  0.000  0.000  0.000  0.000  0.000  0.000  0.000  0.000  0.000  0.002
tot    0.001  0.399  0.131  0.257  0.002  0.002  0.001  0.001  0.001  0.001  0.003  0.001  0.000  0.002  0.000  0.001  0.802
```

In LAK, on a 5×4×2 mesh, the highest filled level is at -1.4258 eV. The settings and the last cycles are below, and then, as a sample of VASP's projections, those of the highest filled band at the first k-point. The atoms are 33 F, 3 Mg, 3 Sc, 3 In, 3 Sm, in that order.

```
ENCUT = 500
ISMEAR = 0
SIGMA = 0.03
METAGGA = LAK
LORBIT = 1
RWIGS = 0.85 1.41 1.45 1.42 1.45

       N       E                     dE             d eps       ncg     rms          rms(c)
DAV:   8    -0.911956905384E+01   -0.36829E-03   -0.76362E-04 17792   0.303E-01    0.200E-01
DAV:   9    -0.911957808688E+01   -0.90330E-05   -0.47616E-05  7952   0.113E-01
   1 F= -.91195781E+01 E0= -.91195781E+01  d E =-.366800E-48

band   171 # energy   -1.44236042 # occ.  2.00000000
ion      s     py     pz     px    dxy    dyz    dz2    dxz  x2-y2  fy3x2   fxyz   fyz2    fz3   fxz2   fzx2    fx3    tot
    1  0.000  0.002  0.011  0.003  0.000  0.000  0.000  0.000  0.000  0.000  0.000  0.000  0.000  0.000  0.000  0.000  0.017
    2  0.000  0.303  0.053  0.114  0.000  0.000  0.000  0.000  0.000  0.000  0.000  0.000  0.000  0.000  0.000  0.000  0.470
    3  0.000  0.001  0.000  0.000  0.000  0.000  0.000  0.000  0.000  0.000  0.000  0.000  0.000  0.000  0.000  0.000  0.001
    4  0.000  0.001  0.000  0.000  0.000  0.000  0.000  0.000  0.000  0.000  0.000  0.000  0.000  0.000  0.000  0.000  0.001
    5  0.000  0.026  0.013  0.003  0.000  0.000  0.000  0.000  0.000  0.000  0.000  0.000  0.000  0.000  0.000  0.000  0.043
    6  0.000  0.000  0.000  0.001  0.000  0.000  0.000  0.000  0.000  0.000  0.000  0.000  0.000  0.000  0.000  0.000  0.002
    7  0.000  0.004  0.000  0.000  0.000  0.000  0.000  0.000  0.000  0.000  0.000  0.000  0.000  0.000  0.000  0.000  0.004
    8  0.000  0.001  0.000  0.000  0.000  0.000  0.000  0.000  0.000  0.000  0.000  0.000  0.000  0.000  0.000  0.000  0.001
    9  0.000  0.001  0.001  0.000  0.000  0.000  0.000  0.000  0.000  0.000  0.000  0.000  0.000  0.000  0.000  0.000  0.001
   10  0.000  0.002  0.000  0.004  0.000  0.000  0.000  0.000  0.000  0.000  0.000  0.000  0.000  0.000  0.000  0.000  0.006
   11  0.000  0.004  0.007  0.007  0.000  0.000  0.000  0.000  0.000  0.000  0.000  0.000  0.000  0.000  0.000  0.000  0.019
   12  0.000  0.000  0.000  0.000  0.000  0.000  0.000  0.000  0.000  0.000  0.000  0.000  0.000  0.000  0.000  0.000  0.000
   13  0.000  0.000  0.000  0.001  0.000  0.000  0.000  0.000  0.000  0.000  0.000  0.000  0.000  0.000  0.000  0.000  0.001
   14  0.000  0.000  0.000  0.000  0.000  0.000  0.000  0.000  0.000  0.000  0.000  0.000  0.000  0.000  0.000  0.000  0.000
   15  0.000  0.000  0.000  0.000  0.000  0.000  0.000  0.000  0.000  0.000  0.000  0.000  0.000  0.000  0.000  0.000  0.001
   16  0.000  0.000  0.000  0.000  0.000  0.000  0.000  0.000  0.000  0.000  0.000  0.000  0.000  0.000  0.000  0.000  0.000
   17  0.000  0.000  0.000  0.000  0.000  0.000  0.000  0.000  0.000  0.000  0.000  0.000  0.000  0.000  0.000  0.000  0.001
   18  0.000  0.000  0.000  0.000  0.000  0.000  0.000  0.000  0.000  0.000  0.000  0.000  0.000  0.000  0.000  0.000  0.000
   19  0.000  0.000  0.000  0.000  0.000  0.000  0.000  0.000  0.000  0.000  0.000  0.000  0.000  0.000  0.000  0.000  0.000
   20  0.000  0.000  0.000  0.000  0.000  0.000  0.000  0.000  0.000  0.000  0.000  0.000  0.000  0.000  0.000  0.000  0.000
   21  0.000  0.000  0.000  0.000  0.000  0.000  0.000  0.000  0.000  0.000  0.000  0.000  0.000  0.000  0.000  0.000  0.000
   22  0.000  0.000  0.000  0.000  0.000  0.000  0.000  0.000  0.000  0.000  0.000  0.000  0.000  0.000  0.000  0.000  0.000
   23  0.000  0.006  0.000  0.001  0.000  0.000  0.000  0.000  0.000  0.000  0.000  0.000  0.000  0.000  0.000  0.000  0.008
   24  0.000  0.000  0.000  0.000  0.000  0.000  0.000  0.000  0.000  0.000  0.000  0.000  0.000  0.000  0.000  0.000  0.000
   25  0.000  0.000  0.019  0.002  0.000  0.000  0.000  0.000  0.000  0.000  0.000  0.000  0.000  0.000  0.000  0.000  0.021
   26  0.000  0.031  0.012  0.000  0.000  0.000  0.000  0.000  0.000  0.000  0.000  0.000  0.000  0.000  0.000  0.000  0.043
   27  0.000  0.000  0.000  0.002  0.000  0.000  0.000  0.000  0.000  0.000  0.000  0.000  0.000  0.000  0.000  0.000  0.003
   28  0.000  0.000  0.000  0.000  0.000  0.000  0.000  0.000  0.000  0.000  0.000  0.000  0.000  0.000  0.000  0.000  0.001
   29  0.000  0.000  0.000  0.000  0.000  0.000  0.000  0.000  0.000  0.000  0.000  0.000  0.000  0.000  0.000  0.000  0.000
   30  0.000  0.003  0.000  0.000  0.000  0.000  0.000  0.000  0.000  0.000  0.000  0.000  0.000  0.000  0.000  0.000  0.003
   31  0.000  0.006  0.000  0.000  0.000  0.000  0.000  0.000  0.000  0.000  0.000  0.000  0.000  0.000  0.000  0.000  0.006
   32  0.000  0.000  0.003  0.000  0.000  0.000  0.000  0.000  0.000  0.000  0.000  0.000  0.000  0.000  0.000  0.000  0.004
   33  0.000  0.002  0.010  0.116  0.000  0.000  0.000  0.000  0.000  0.000  0.000  0.000  0.000  0.000  0.000  0.000  0.128
   34  0.000  0.000  0.000  0.000  0.000  0.000  0.000  0.000  0.000  0.000  0.000  0.000  0.000  0.000  0.000  0.000  0.000
   35  0.000  0.000  0.000  0.000  0.001  0.000  0.000  0.000  0.000  0.001  0.002  0.000  0.000  0.001  0.000  0.000  0.006
   36  0.000  0.000  0.000  0.000  0.000  0.000  0.000  0.000  0.000  0.000  0.000  0.000  0.000  0.000  0.000  0.000  0.000
   37  0.000  0.000  0.000  0.000  0.000  0.000  0.000  0.000  0.000  0.000  0.000  0.000  0.000  0.000  0.000  0.000  0.002
   38  0.000  0.000  0.000  0.000  0.000  0.000  0.000  0.000  0.000  0.000  0.000  0.000  0.000  0.000  0.000  0.000  0.000
   39  0.000  0.000  0.000  0.000  0.000  0.000  0.000  0.000  0.000  0.000  0.000  0.000  0.000  0.000  0.000  0.000  0.000
   40  0.000  0.000  0.000  0.000  0.000  0.000  0.000  0.000  0.000  0.000  0.000  0.000  0.000  0.000  0.000  0.000  0.000
   41  0.000  0.000  0.000  0.000  0.000  0.000  0.000  0.000  0.000  0.000  0.000  0.000  0.000  0.000  0.000  0.000  0.000
   42  0.000  0.000  0.000  0.000  0.000  0.000  0.000  0.000  0.000  0.000  0.000  0.000  0.000  0.000  0.000  0.000  0.000
   43  0.000  0.000  0.001  0.000  0.000  0.001  0.001  0.001  0.000  0.001  0.000  0.000  0.000  0.001  0.000  0.000  0.005
   44  0.000  0.000  0.000  0.000  0.000  0.000  0.000  0.000  0.000  0.000  0.000  0.000  0.000  0.000  0.000  0.000  0.000
   45  0.000  0.001  0.000  0.000  0.001  0.000  0.000  0.000  0.000  0.000  0.000  0.000  0.000  0.000  0.000  0.000  0.002
tot    0.001  0.395  0.133  0.259  0.002  0.001  0.001  0.001  0.001  0.001  0.003  0.001  0.000  0.002  0.000  0.001  0.801
```

The filled states of r²SCAN, per eV and atom, summed from VASP's projections with a Gaussian of standard deviation 0.15 eV, and the two spectra in barns per eV and atom, are below. Rows with next to no filled states are left out.

| Binding energy (eV) | F s | F p | Mg s | Mg p | Mg d | Mg f | Sc s | Sc p | Sc d | Sc f | In s | In p | In d | In f | Sm p | Sm d | At 1.5 keV | At 6 keV |
| --- | --- | --- | --- | --- | --- | --- | --- | --- | --- | --- | --- | --- | --- | --- | --- | --- | --- | --- |
| -0.4 | 0.000 | 0.003 | 0.000 | 0.000 | 0.000 | 0.000 | 0.000 | 0.000 | 0.000 | 0.000 | 0.000 | 0.000 | 0.000 | 0.000 | 0.000 | 0.000 | 6.86 | 0.0587 |
| -0.2 | 0.000 | 0.059 | 0.000 | 0.000 | 0.000 | 0.000 | 0.000 | 0.000 | 0.000 | 0.000 | 0.000 | 0.000 | 0.000 | 0.000 | 0.000 | 0.000 | 28.4 | 0.246 |
| 0.0 | 0.000 | 0.352 | 0.000 | 0.000 | 0.001 | 0.001 | 0.000 | 0.000 | 0.000 | 0.000 | 0.000 | 0.000 | 0.001 | 0.000 | 0.001 | 0.001 | 78 | 0.7 |
| 0.2 | 0.000 | 0.871 | 0.000 | 0.001 | 0.002 | 0.003 | 0.000 | 0.000 | 0.001 | 0.001 | 0.000 | 0.000 | 0.003 | 0.001 | 0.003 | 0.003 | 152 | 1.44 |
| 0.4 | 0.000 | 1.342 | 0.000 | 0.002 | 0.004 | 0.006 | 0.000 | 0.001 | 0.004 | 0.003 | 0.000 | 0.001 | 0.009 | 0.003 | 0.006 | 0.004 | 221 | 2.22 |
| 0.6 | 0.000 | 1.387 | 0.001 | 0.003 | 0.005 | 0.005 | 0.000 | 0.002 | 0.005 | 0.004 | 0.000 | 0.001 | 0.013 | 0.004 | 0.008 | 0.005 | 261 | 2.74 |
| 0.8 | 0.000 | 1.310 | 0.001 | 0.004 | 0.008 | 0.004 | 0.000 | 0.003 | 0.006 | 0.005 | 0.000 | 0.002 | 0.016 | 0.004 | 0.007 | 0.007 | 273 | 2.93 |
| 1.0 | 0.001 | 1.316 | 0.001 | 0.007 | 0.012 | 0.004 | 0.000 | 0.005 | 0.008 | 0.006 | 0.001 | 0.003 | 0.016 | 0.004 | 0.006 | 0.007 | 270 | 2.95 |
| 1.2 | 0.001 | 1.229 | 0.001 | 0.009 | 0.013 | 0.004 | 0.001 | 0.006 | 0.012 | 0.006 | 0.001 | 0.004 | 0.014 | 0.004 | 0.005 | 0.008 | 255 | 2.87 |
| 1.4 | 0.001 | 1.044 | 0.002 | 0.010 | 0.011 | 0.003 | 0.001 | 0.006 | 0.016 | 0.005 | 0.001 | 0.005 | 0.012 | 0.003 | 0.005 | 0.008 | 232 | 2.75 |
| 1.6 | 0.002 | 0.893 | 0.003 | 0.009 | 0.008 | 0.003 | 0.002 | 0.007 | 0.018 | 0.004 | 0.001 | 0.004 | 0.010 | 0.003 | 0.005 | 0.009 | 212 | 2.68 |
| 1.8 | 0.002 | 0.818 | 0.004 | 0.009 | 0.007 | 0.002 | 0.002 | 0.010 | 0.018 | 0.004 | 0.001 | 0.004 | 0.010 | 0.002 | 0.005 | 0.010 | 200 | 2.68 |
| 2.0 | 0.002 | 0.763 | 0.004 | 0.010 | 0.006 | 0.002 | 0.002 | 0.011 | 0.018 | 0.003 | 0.001 | 0.004 | 0.009 | 0.002 | 0.006 | 0.011 | 192 | 2.71 |
| 2.2 | 0.002 | 0.745 | 0.004 | 0.011 | 0.006 | 0.002 | 0.002 | 0.012 | 0.023 | 0.003 | 0.002 | 0.006 | 0.008 | 0.002 | 0.005 | 0.012 | 182 | 2.68 |
| 2.4 | 0.002 | 0.647 | 0.004 | 0.010 | 0.005 | 0.001 | 0.003 | 0.011 | 0.024 | 0.003 | 0.002 | 0.007 | 0.007 | 0.001 | 0.004 | 0.014 | 165 | 2.53 |
| 2.6 | 0.001 | 0.503 | 0.003 | 0.007 | 0.004 | 0.001 | 0.003 | 0.009 | 0.021 | 0.002 | 0.002 | 0.008 | 0.005 | 0.001 | 0.003 | 0.011 | 147 | 2.37 |
| 2.8 | 0.001 | 0.487 | 0.003 | 0.008 | 0.004 | 0.001 | 0.005 | 0.007 | 0.022 | 0.002 | 0.001 | 0.015 | 0.004 | 0.001 | 0.002 | 0.009 | 138 | 2.35 |
| 3.0 | 0.002 | 0.515 | 0.004 | 0.010 | 0.004 | 0.001 | 0.008 | 0.006 | 0.027 | 0.001 | 0.001 | 0.022 | 0.004 | 0.002 | 0.002 | 0.008 | 134 | 2.37 |
| 3.2 | 0.001 | 0.448 | 0.007 | 0.009 | 0.003 | 0.001 | 0.009 | 0.004 | 0.021 | 0.001 | 0.001 | 0.020 | 0.003 | 0.001 | 0.002 | 0.008 | 121 | 2.2 |
| 3.4 | 0.001 | 0.358 | 0.011 | 0.007 | 0.002 | 0.001 | 0.007 | 0.002 | 0.014 | 0.001 | 0.001 | 0.014 | 0.002 | 0.001 | 0.001 | 0.008 | 97.9 | 1.8 |
| 3.6 | 0.001 | 0.236 | 0.012 | 0.004 | 0.001 | 0.000 | 0.004 | 0.001 | 0.010 | 0.000 | 0.001 | 0.008 | 0.002 | 0.001 | 0.001 | 0.005 | 68.3 | 1.28 |
| 3.8 | 0.000 | 0.098 | 0.006 | 0.001 | 0.001 | 0.000 | 0.001 | 0.000 | 0.004 | 0.000 | 0.002 | 0.004 | 0.001 | 0.000 | 0.000 | 0.002 | 42.1 | 0.912 |
| 4.0 | 0.001 | 0.050 | 0.002 | 0.001 | 0.000 | 0.000 | 0.000 | 0.000 | 0.001 | 0.000 | 0.008 | 0.002 | 0.000 | 0.000 | 0.000 | 0.000 | 30.6 | 0.922 |
| 4.2 | 0.001 | 0.069 | 0.002 | 0.001 | 0.001 | 0.000 | 0.000 | 0.000 | 0.001 | 0.000 | 0.018 | 0.001 | 0.001 | 0.000 | 0.000 | 0.000 | 33 | 1.24 |
| 4.4 | 0.002 | 0.083 | 0.002 | 0.001 | 0.001 | 0.000 | 0.001 | 0.000 | 0.002 | 0.000 | 0.025 | 0.001 | 0.001 | 0.000 | 0.000 | 0.000 | 38 | 1.55 |
| 4.6 | 0.002 | 0.085 | 0.002 | 0.001 | 0.001 | 0.000 | 0.001 | 0.000 | 0.002 | 0.000 | 0.028 | 0.001 | 0.001 | 0.000 | 0.000 | 0.000 | 36.9 | 1.56 |
| 4.8 | 0.001 | 0.055 | 0.001 | 0.001 | 0.000 | 0.000 | 0.000 | 0.000 | 0.001 | 0.000 | 0.020 | 0.001 | 0.000 | 0.000 | 0.000 | 0.000 | 27.8 | 1.2 |
| 5.0 | 0.000 | 0.023 | 0.000 | 0.000 | 0.000 | 0.000 | 0.000 | 0.000 | 0.000 | 0.000 | 0.009 | 0.000 | 0.000 | 0.000 | 0.000 | 0.000 | 15.4 | 0.682 |
| 5.2 | 0.000 | 0.004 | 0.000 | 0.000 | 0.000 | 0.000 | 0.000 | 0.000 | 0.000 | 0.000 | 0.002 | 0.000 | 0.000 | 0.000 | 0.000 | 0.000 | 5.97 | 0.269 |
| 10.4 | 0.000 | 0.000 | 0.000 | 0.000 | 0.000 | 0.000 | 0.000 | 0.000 | 0.000 | 0.000 | 0.000 | 0.000 | 0.003 | 0.000 | 0.000 | 0.000 | 138 | 1.75 |
| 10.6 | 0.001 | 0.001 | 0.000 | 0.000 | 0.000 | 0.000 | 0.000 | 0.000 | 0.000 | 0.000 | 0.000 | 0.000 | 0.051 | 0.000 | 0.000 | 0.000 | 620 | 7.85 |
| 10.8 | 0.005 | 0.007 | 0.000 | 0.000 | 0.000 | 0.000 | 0.000 | 0.000 | 0.000 | 0.000 | 0.000 | 0.000 | 0.398 | 0.000 | 0.000 | 0.000 | 1690 | 21.4 |
| 11.0 | 0.010 | 0.020 | 0.000 | 0.000 | 0.000 | 0.000 | 0.000 | 0.000 | 0.000 | 0.000 | 0.000 | 0.000 | 1.276 | 0.000 | 0.000 | 0.000 | 2730 | 34.5 |
| 11.2 | 0.007 | 0.020 | 0.000 | 0.000 | 0.000 | 0.000 | 0.000 | 0.000 | 0.000 | 0.000 | 0.000 | 0.000 | 1.080 | 0.000 | 0.000 | 0.000 | 2580 | 32.6 |
| 11.4 | 0.002 | 0.009 | 0.000 | 0.000 | 0.000 | 0.000 | 0.000 | 0.000 | 0.000 | 0.000 | 0.000 | 0.000 | 0.294 | 0.000 | 0.000 | 0.000 | 1440 | 18.2 |
| 11.6 | 0.000 | 0.002 | 0.000 | 0.000 | 0.000 | 0.000 | 0.000 | 0.000 | 0.000 | 0.000 | 0.000 | 0.000 | 0.039 | 0.000 | 0.000 | 0.000 | 492 | 6.22 |
| 11.8 | 0.000 | 0.000 | 0.000 | 0.000 | 0.000 | 0.000 | 0.000 | 0.000 | 0.000 | 0.000 | 0.000 | 0.000 | 0.002 | 0.000 | 0.000 | 0.000 | 105 | 1.33 |
| 15.4 | 0.002 | 0.000 | 0.000 | 0.000 | 0.000 | 0.000 | 0.000 | 0.000 | 0.000 | 0.000 | 0.000 | 0.000 | 0.000 | 0.000 | 0.010 | 0.000 | 60.2 | 3.08 |
| 15.6 | 0.011 | 0.001 | 0.000 | 0.000 | 0.000 | 0.000 | 0.000 | 0.000 | 0.000 | 0.000 | 0.000 | 0.000 | 0.000 | 0.000 | 0.072 | 0.000 | 148 | 7.63 |
| 15.8 | 0.019 | 0.001 | 0.000 | 0.000 | 0.000 | 0.000 | 0.000 | 0.000 | 0.000 | 0.000 | 0.000 | 0.000 | 0.000 | 0.000 | 0.130 | 0.000 | 261 | 13.5 |
| 16.0 | 0.021 | 0.002 | 0.000 | 0.000 | 0.000 | 0.000 | 0.000 | 0.000 | 0.000 | 0.000 | 0.000 | 0.000 | 0.000 | 0.000 | 0.178 | 0.000 | 397 | 20.7 |
| 16.2 | 0.027 | 0.004 | 0.000 | 0.000 | 0.000 | 0.000 | 0.000 | 0.000 | 0.000 | 0.000 | 0.000 | 0.000 | 0.000 | 0.000 | 0.299 | 0.000 | 554 | 29.2 |
| 16.4 | 0.029 | 0.006 | 0.000 | 0.000 | 0.000 | 0.000 | 0.000 | 0.000 | 0.000 | 0.000 | 0.000 | 0.000 | 0.000 | 0.000 | 0.403 | 0.000 | 648 | 34.5 |
| 16.6 | 0.016 | 0.005 | 0.000 | 0.000 | 0.000 | 0.000 | 0.000 | 0.000 | 0.000 | 0.000 | 0.000 | 0.000 | 0.000 | 0.000 | 0.368 | 0.000 | 582 | 31.2 |
| 16.8 | 0.005 | 0.003 | 0.000 | 0.000 | 0.000 | 0.000 | 0.000 | 0.000 | 0.000 | 0.000 | 0.000 | 0.000 | 0.000 | 0.000 | 0.207 | 0.000 | 377 | 20.4 |
| 17.0 | 0.001 | 0.001 | 0.000 | 0.000 | 0.000 | 0.000 | 0.000 | 0.000 | 0.000 | 0.000 | 0.000 | 0.000 | 0.000 | 0.000 | 0.037 | 0.000 | 163 | 8.86 |
| 17.2 | 0.000 | 0.000 | 0.000 | 0.000 | 0.000 | 0.000 | 0.000 | 0.000 | 0.000 | 0.000 | 0.000 | 0.000 | 0.000 | 0.000 | 0.002 | 0.000 | 43.9 | 2.39 |
| 20.0 | 0.002 | 0.000 | 0.000 | 0.000 | 0.000 | 0.000 | 0.000 | 0.000 | 0.000 | 0.000 | 0.000 | 0.000 | 0.000 | 0.000 | 0.000 | 0.000 | 54.3 | 1.15 |
| 20.2 | 0.054 | 0.000 | 0.000 | 0.000 | 0.000 | 0.000 | 0.000 | 0.004 | 0.000 | 0.000 | 0.000 | 0.000 | 0.000 | 0.000 | 0.000 | 0.000 | 197 | 4.17 |
| 20.4 | 0.266 | 0.000 | 0.001 | 0.002 | 0.002 | 0.001 | 0.000 | 0.018 | 0.001 | 0.002 | 0.000 | 0.000 | 0.000 | 0.000 | 0.002 | 0.001 | 461 | 9.83 |
| 20.6 | 0.472 | 0.000 | 0.001 | 0.003 | 0.003 | 0.001 | 0.001 | 0.026 | 0.003 | 0.002 | 0.000 | 0.001 | 0.001 | 0.000 | 0.006 | 0.001 | 782 | 16.8 |
| 20.8 | 0.718 | 0.000 | 0.001 | 0.003 | 0.004 | 0.002 | 0.001 | 0.027 | 0.004 | 0.002 | 0.001 | 0.002 | 0.004 | 0.001 | 0.010 | 0.001 | 1060 | 22.9 |
| 21.0 | 0.708 | 0.000 | 0.001 | 0.003 | 0.003 | 0.001 | 0.001 | 0.014 | 0.004 | 0.001 | 0.001 | 0.002 | 0.005 | 0.001 | 0.011 | 0.001 | 1290 | 27.9 |
| 21.2 | 1.012 | 0.000 | 0.001 | 0.004 | 0.004 | 0.002 | 0.001 | 0.013 | 0.006 | 0.001 | 0.001 | 0.003 | 0.010 | 0.002 | 0.019 | 0.001 | 1480 | 32.1 |
| 21.4 | 1.056 | 0.000 | 0.003 | 0.004 | 0.003 | 0.002 | 0.001 | 0.017 | 0.005 | 0.001 | 0.002 | 0.004 | 0.009 | 0.002 | 0.022 | 0.001 | 1430 | 31.3 |
| 21.6 | 0.603 | 0.000 | 0.003 | 0.003 | 0.001 | 0.001 | 0.001 | 0.010 | 0.002 | 0.000 | 0.002 | 0.003 | 0.003 | 0.001 | 0.015 | 0.001 | 1100 | 24.3 |
| 21.8 | 0.412 | 0.000 | 0.002 | 0.002 | 0.001 | 0.000 | 0.002 | 0.005 | 0.001 | 0.000 | 0.002 | 0.002 | 0.001 | 0.000 | 0.013 | 0.000 | 747 | 16.7 |
| 22.0 | 0.293 | 0.000 | 0.001 | 0.001 | 0.000 | 0.000 | 0.002 | 0.003 | 0.001 | 0.000 | 0.002 | 0.001 | 0.001 | 0.000 | 0.013 | 0.000 | 489 | 11.2 |
| 22.2 | 0.155 | 0.000 | 0.000 | 0.000 | 0.000 | 0.000 | 0.001 | 0.002 | 0.000 | 0.000 | 0.001 | 0.000 | 0.000 | 0.000 | 0.011 | 0.000 | 284 | 6.66 |
| 22.4 | 0.041 | 0.000 | 0.000 | 0.000 | 0.000 | 0.000 | 0.000 | 0.000 | 0.000 | 0.000 | 0.000 | 0.000 | 0.000 | 0.000 | 0.004 | 0.000 | 126 | 3.03 |
| 22.6 | 0.003 | 0.000 | 0.000 | 0.000 | 0.000 | 0.000 | 0.000 | 0.000 | 0.000 | 0.000 | 0.000 | 0.000 | 0.000 | 0.000 | 0.000 | 0.000 | 38 | 0.935 |
| 25.4 | 0.000 | 0.000 | 0.000 | 0.000 | 0.000 | 0.000 | 0.000 | 0.003 | 0.000 | 0.000 | 0.000 | 0.000 | 0.000 | 0.000 | 0.000 | 0.000 | 88.6 | 1.2 |
| 25.6 | 0.004 | 0.000 | 0.000 | 0.000 | 0.000 | 0.000 | 0.000 | 0.091 | 0.000 | 0.000 | 0.000 | 0.000 | 0.000 | 0.000 | 0.000 | 0.000 | 317 | 4.31 |
| 25.8 | 0.023 | 0.002 | 0.000 | 0.000 | 0.000 | 0.000 | 0.000 | 0.527 | 0.000 | 0.000 | 0.000 | 0.000 | 0.000 | 0.000 | 0.000 | 0.000 | 650 | 8.86 |
| 26.0 | 0.040 | 0.003 | 0.000 | 0.000 | 0.000 | 0.000 | 0.000 | 0.736 | 0.000 | 0.000 | 0.000 | 0.000 | 0.000 | 0.000 | 0.000 | 0.000 | 785 | 10.7 |
| 26.2 | 0.027 | 0.001 | 0.000 | 0.000 | 0.000 | 0.000 | 0.000 | 0.373 | 0.000 | 0.000 | 0.000 | 0.000 | 0.000 | 0.000 | 0.000 | 0.000 | 572 | 7.84 |
| 26.4 | 0.006 | 0.000 | 0.000 | 0.000 | 0.000 | 0.000 | 0.000 | 0.069 | 0.000 | 0.000 | 0.000 | 0.000 | 0.000 | 0.000 | 0.000 | 0.000 | 254 | 3.5 |
| 26.6 | 0.000 | 0.000 | 0.000 | 0.000 | 0.000 | 0.000 | 0.000 | 0.003 | 0.000 | 0.000 | 0.000 | 0.000 | 0.000 | 0.000 | 0.000 | 0.000 | 68.6 | 0.948 |

The peaks at 1.5 keV are below. A peak's place in LAK is the energy that has the same share of the electrons above it.

| Phase | Binding energy (eV) | In LAK (eV) | Height (b/eV per atom) | Made of |
| --- | --- | --- | --- | --- |
| F2-67 | 0.9 ± <0.1 | 0.9 | 273 | F p 71%, In d 17% |
| F2-67 | 11.1 ± 0.1 | 11.2 | 2840 | In d 100% |
| F2-67 | 16.4 ± 0.1 | 16.3 | 648 | Sm p 94% |
| F2-67 | 21.3 ± 0.6 | 21.9 | 1490 | F s 94% |
| F2-67 | 26.0 ± 0.3 | 26.3 | 785 | Sc p 94% |

### ScF3, a competing phase

In r²SCAN, on a 7×6×6 mesh, the highest filled level is at -2.0400 eV. The settings and the last cycles are below, and then, as a sample of VASP's projections, those of the highest filled band at the first k-point. The atoms are 6 F, 2 Sc, in that order.

```
ENCUT = 500
ISMEAR = 0
SIGMA = 0.03
METAGGA = R2SCAN
LORBIT = 1
RWIGS = 0.85 1.45

       N       E                     dE             d eps       ncg     rms          rms(c)
DAV:   7    -0.804153529635E+02    0.21870E-04   -0.11578E-04 16512   0.116E-01    0.409E-03
DAV:   8    -0.804153479905E+02    0.49730E-05   -0.48360E-06  8160   0.436E-02
   1 F= -.80415348E+02 E0= -.80415348E+02  d E =-.124671E-39

band    32 # energy   -2.06870713 # occ.  2.00000000
ion      s     py     pz     px    dxy    dyz    dz2    dxz  x2-y2  fy3x2   fxyz   fyz2    fz3   fxz2   fzx2    fx3    tot
    1  0.000  0.000  0.090  0.072  0.000  0.000  0.000  0.000  0.000  0.000  0.000  0.000  0.000  0.000  0.000  0.000  0.162
    2  0.000  0.000  0.081  0.072  0.000  0.000  0.000  0.000  0.000  0.000  0.000  0.000  0.000  0.000  0.000  0.000  0.154
    3  0.000  0.000  0.000  0.081  0.000  0.000  0.000  0.000  0.000  0.000  0.000  0.000  0.000  0.000  0.000  0.000  0.081
    4  0.000  0.000  0.090  0.072  0.000  0.000  0.000  0.000  0.000  0.000  0.000  0.000  0.000  0.000  0.000  0.000  0.162
    5  0.000  0.000  0.081  0.072  0.000  0.000  0.000  0.000  0.000  0.000  0.000  0.000  0.000  0.000  0.000  0.000  0.154
    6  0.000  0.000  0.000  0.081  0.000  0.000  0.000  0.000  0.000  0.000  0.000  0.000  0.000  0.000  0.000  0.000  0.081
    7  0.000  0.000  0.000  0.000  0.001  0.002  0.000  0.000  0.002  0.000  0.000  0.000  0.000  0.000  0.000  0.000  0.006
    8  0.000  0.000  0.000  0.000  0.002  0.002  0.000  0.000  0.002  0.000  0.000  0.000  0.000  0.000  0.000  0.000  0.006
tot    0.000  0.001  0.343  0.449  0.003  0.004  0.000  0.000  0.004  0.000  0.000  0.000  0.000  0.000  0.000  0.000  0.806
```

In LAK, on a 7×6×6 mesh, the highest filled level is at -2.0259 eV. The settings and the last cycles are below, and then, as a sample of VASP's projections, those of the highest filled band at the first k-point. The atoms are 6 F, 2 Sc, in that order.

```
ENCUT = 500
ISMEAR = 0
SIGMA = 0.03
METAGGA = LAK
LORBIT = 1
RWIGS = 0.85 1.45

       N       E                     dE             d eps       ncg     rms          rms(c)
DAV:   8    -0.501001994373E+02   -0.10225E-04   -0.34332E-05 10784   0.725E-02    0.134E-02
DAV:   9    -0.501002044467E+02   -0.50093E-05   -0.14258E-05  9336   0.588E-02
   1 F= -.50100204E+02 E0= -.50100204E+02  d E =-.340422E-13

band    32 # energy   -2.05471868 # occ.  2.00000000
ion      s     py     pz     px    dxy    dyz    dz2    dxz  x2-y2  fy3x2   fxyz   fyz2    fz3   fxz2   fzx2    fx3    tot
    1  0.000  0.000  0.094  0.071  0.000  0.000  0.000  0.000  0.000  0.000  0.000  0.000  0.000  0.000  0.000  0.000  0.165
    2  0.000  0.001  0.075  0.072  0.000  0.000  0.000  0.000  0.000  0.000  0.000  0.000  0.000  0.000  0.000  0.000  0.149
    3  0.000  0.001  0.001  0.081  0.000  0.000  0.000  0.000  0.000  0.000  0.000  0.000  0.000  0.000  0.000  0.000  0.083
    4  0.000  0.000  0.094  0.071  0.000  0.000  0.000  0.000  0.000  0.000  0.000  0.000  0.000  0.000  0.000  0.000  0.165
    5  0.000  0.001  0.075  0.072  0.000  0.000  0.000  0.000  0.000  0.000  0.000  0.000  0.000  0.000  0.000  0.000  0.149
    6  0.000  0.001  0.001  0.081  0.000  0.000  0.000  0.000  0.000  0.000  0.000  0.000  0.000  0.000  0.000  0.000  0.083
    7  0.000  0.000  0.000  0.000  0.001  0.002  0.000  0.000  0.003  0.000  0.000  0.000  0.000  0.000  0.000  0.000  0.006
    8  0.000  0.000  0.000  0.000  0.002  0.002  0.000  0.000  0.002  0.000  0.000  0.000  0.000  0.000  0.000  0.000  0.006
tot    0.000  0.004  0.341  0.448  0.003  0.004  0.000  0.000  0.004  0.000  0.000  0.000  0.000  0.000  0.000  0.000  0.805
```

The filled states of r²SCAN, per eV and atom, summed from VASP's projections with a Gaussian of standard deviation 0.15 eV, and the two spectra in barns per eV and atom, are below. Rows with next to no filled states are left out.

| Binding energy (eV) | F s | F p | Sc s | Sc p | Sc d | Sc f | At 1.5 keV | At 6 keV |
| --- | --- | --- | --- | --- | --- | --- | --- | --- |
| -0.4 | 0.000 | 0.008 | 0.000 | 0.000 | 0.000 | 0.000 | 20.2 | 0.12 |
| -0.2 | 0.000 | 0.201 | 0.000 | 0.001 | 0.001 | 0.001 | 76 | 0.448 |
| 0.0 | 0.001 | 1.155 | 0.002 | 0.006 | 0.007 | 0.013 | 173 | 1.02 |
| 0.2 | 0.001 | 2.123 | 0.002 | 0.013 | 0.018 | 0.035 | 253 | 1.5 |
| 0.4 | 0.002 | 1.825 | 0.002 | 0.014 | 0.025 | 0.037 | 259 | 1.55 |
| 0.6 | 0.002 | 1.234 | 0.002 | 0.015 | 0.028 | 0.025 | 218 | 1.34 |
| 0.8 | 0.002 | 1.046 | 0.002 | 0.017 | 0.037 | 0.022 | 183 | 1.2 |
| 1.0 | 0.002 | 0.897 | 0.003 | 0.026 | 0.041 | 0.020 | 176 | 1.23 |
| 1.2 | 0.002 | 1.001 | 0.004 | 0.053 | 0.050 | 0.022 | 191 | 1.44 |
| 1.4 | 0.002 | 1.139 | 0.007 | 0.074 | 0.065 | 0.022 | 209 | 1.66 |
| 1.6 | 0.002 | 1.094 | 0.010 | 0.065 | 0.085 | 0.017 | 211 | 1.76 |
| 1.8 | 0.002 | 1.028 | 0.014 | 0.048 | 0.104 | 0.012 | 199 | 1.77 |
| 2.0 | 0.001 | 0.927 | 0.019 | 0.037 | 0.115 | 0.009 | 182 | 1.79 |
| 2.2 | 0.001 | 0.728 | 0.027 | 0.027 | 0.112 | 0.006 | 167 | 1.92 |
| 2.4 | 0.001 | 0.723 | 0.044 | 0.018 | 0.144 | 0.004 | 157 | 2.08 |
| 2.6 | 0.001 | 0.735 | 0.053 | 0.008 | 0.167 | 0.002 | 131 | 1.88 |
| 2.8 | 0.000 | 0.305 | 0.023 | 0.002 | 0.072 | 0.000 | 79.6 | 1.18 |
| 3.0 | 0.000 | 0.030 | 0.002 | 0.000 | 0.007 | 0.000 | 30.3 | 0.457 |
| 3.2 | 0.000 | 0.001 | 0.000 | 0.000 | 0.000 | 0.000 | 6.77 | 0.103 |
| 19.4 | 0.002 | 0.000 | 0.000 | 0.000 | 0.000 | 0.000 | 110 | 2.2 |
| 19.6 | 0.079 | 0.000 | 0.000 | 0.015 | 0.000 | 0.001 | 437 | 8.77 |
| 19.8 | 0.587 | 0.000 | 0.000 | 0.108 | 0.002 | 0.010 | 1020 | 20.6 |
| 20.0 | 1.082 | 0.001 | 0.002 | 0.184 | 0.008 | 0.016 | 1510 | 30.5 |
| 20.2 | 0.939 | 0.001 | 0.004 | 0.127 | 0.015 | 0.011 | 1630 | 33.3 |
| 20.4 | 0.887 | 0.001 | 0.006 | 0.076 | 0.024 | 0.006 | 1580 | 32.6 |
| 20.6 | 1.028 | 0.001 | 0.012 | 0.044 | 0.034 | 0.003 | 1470 | 30.8 |
| 20.8 | 0.866 | 0.001 | 0.016 | 0.018 | 0.026 | 0.001 | 1150 | 24.2 |
| 21.0 | 0.290 | 0.000 | 0.008 | 0.004 | 0.007 | 0.000 | 629 | 13.4 |
| 21.2 | 0.029 | 0.000 | 0.001 | 0.000 | 0.000 | 0.000 | 220 | 4.69 |
| 21.4 | 0.001 | 0.000 | 0.000 | 0.000 | 0.000 | 0.000 | 46.5 | 0.996 |
| 24.6 | 0.000 | 0.000 | 0.000 | 0.004 | 0.000 | 0.000 | 148 | 1.98 |
| 24.8 | 0.001 | 0.001 | 0.000 | 0.133 | 0.000 | 0.000 | 599 | 8.01 |
| 25.0 | 0.015 | 0.008 | 0.000 | 0.966 | 0.000 | 0.000 | 1460 | 19.6 |
| 25.2 | 0.064 | 0.013 | 0.000 | 1.840 | 0.001 | 0.001 | 2290 | 31.2 |
| 25.4 | 0.146 | 0.009 | 0.000 | 1.926 | 0.001 | 0.002 | 2520 | 34.7 |
| 25.6 | 0.151 | 0.004 | 0.000 | 1.464 | 0.000 | 0.002 | 1950 | 27.1 |
| 25.8 | 0.041 | 0.001 | 0.000 | 0.368 | 0.000 | 0.001 | 999 | 14 |
| 26.0 | 0.002 | 0.000 | 0.000 | 0.020 | 0.000 | 0.000 | 312 | 4.38 |

The peaks at 1.5 keV are below. A peak's place in LAK is the energy that has the same share of the electrons above it.

| Phase | Binding energy (eV) | In LAK (eV) | Height (b/eV per atom) | Made of |
| --- | --- | --- | --- | --- |
| ScF3 | 0.3 ± <0.1 | 0.3 | 265 | F p 95% |
| ScF3 | 1.5 ± <0.1 | 1.5 | 212 | F p 76%, Sc p 18% |
| ScF3 | 20.2 ± 0.6 | 20.8 | 1630 | F s 89%, Sc p 11% |
| ScF3 | 25.4 ± 0.3 | 25.7 | 2520 | Sc p 93% |

### SmF3, a competing phase

In r²SCAN, on a 6×4×4 mesh, the highest filled level is at -0.7887 eV. The settings and the last cycles are below, and then, as a sample of VASP's projections, those of the highest filled band at the first k-point. The atoms are 12 F, 4 Sm, in that order.

```
ENCUT = 500
ISMEAR = 0
SIGMA = 0.03
METAGGA = R2SCAN
LORBIT = 1
RWIGS = 0.85 1.45

       N       E                     dE             d eps       ncg     rms          rms(c)
DAV:   6    -0.227950788725E+03    0.97626E-04   -0.50784E-05  5416   0.648E-02    0.276E-02
DAV:   7    -0.227950776766E+03    0.11959E-04   -0.10463E-04  7040   0.670E-02
   1 F= -.22795078E+03 E0= -.22795078E+03  d E =-.562040E-32

band    64 # energy   -0.79624268 # occ.  2.00000000
ion      s     py     pz     px    dxy    dyz    dz2    dxz  x2-y2    tot
    1  0.000  0.000  0.069  0.000  0.000  0.000  0.000  0.000  0.000  0.069
    2  0.000  0.000  0.069  0.000  0.000  0.000  0.000  0.000  0.000  0.069
    3  0.000  0.000  0.069  0.000  0.000  0.000  0.000  0.000  0.000  0.069
    4  0.000  0.000  0.069  0.000  0.000  0.000  0.000  0.000  0.000  0.069
    5  0.000  0.000  0.067  0.000  0.000  0.000  0.000  0.000  0.000  0.067
    6  0.000  0.000  0.067  0.000  0.000  0.000  0.000  0.000  0.000  0.067
    7  0.000  0.000  0.067  0.000  0.000  0.000  0.000  0.000  0.000  0.067
    8  0.000  0.000  0.067  0.000  0.000  0.000  0.000  0.000  0.000  0.067
    9  0.000  0.000  0.067  0.000  0.000  0.000  0.000  0.000  0.000  0.067
   10  0.000  0.000  0.067  0.000  0.000  0.000  0.000  0.000  0.000  0.067
   11  0.000  0.000  0.067  0.000  0.000  0.000  0.000  0.000  0.000  0.067
   12  0.000  0.000  0.067  0.000  0.000  0.000  0.000  0.000  0.000  0.067
   13  0.000  0.000  0.002  0.000  0.000  0.000  0.000  0.000  0.001  0.003
   14  0.000  0.000  0.002  0.000  0.000  0.000  0.000  0.000  0.001  0.003
   15  0.000  0.000  0.002  0.000  0.000  0.000  0.000  0.000  0.001  0.003
   16  0.000  0.000  0.002  0.000  0.000  0.000  0.000  0.000  0.001  0.003
tot    0.000  0.000  0.822  0.002  0.000  0.000  0.000  0.000  0.003  0.828
```

In LAK, on a 6×4×4 mesh, the highest filled level is at -0.7154 eV. The settings and the last cycles are below, and then, as a sample of VASP's projections, those of the highest filled band at the first k-point. The atoms are 12 F, 4 Sm, in that order.

```
ENCUT = 500
ISMEAR = 0
SIGMA = 0.03
METAGGA = LAK
LORBIT = 1
RWIGS = 0.85 1.45

       N       E                     dE             d eps       ncg     rms          rms(c)
DAV:   8     0.957933481774E+02   -0.25479E-04   -0.25960E-05  4464   0.510E-02    0.394E-03
DAV:   9     0.957933449597E+02   -0.32178E-05   -0.41741E-05  5344   0.229E-02
   1 F= 0.95793345E+02 E0= 0.95793345E+02  d E =-.809516E-14

band    64 # energy   -0.73019117 # occ.  2.00000000
ion      s     py     pz     px    dxy    dyz    dz2    dxz  x2-y2    tot
    1  0.000  0.000  0.069  0.000  0.000  0.000  0.000  0.000  0.000  0.069
    2  0.000  0.000  0.069  0.000  0.000  0.000  0.000  0.000  0.000  0.069
    3  0.000  0.000  0.069  0.000  0.000  0.000  0.000  0.000  0.000  0.069
    4  0.000  0.000  0.069  0.000  0.000  0.000  0.000  0.000  0.000  0.069
    5  0.000  0.000  0.067  0.000  0.000  0.000  0.000  0.000  0.000  0.068
    6  0.000  0.000  0.067  0.000  0.000  0.000  0.000  0.000  0.000  0.068
    7  0.000  0.000  0.067  0.000  0.000  0.000  0.000  0.000  0.000  0.068
    8  0.000  0.000  0.067  0.000  0.000  0.000  0.000  0.000  0.000  0.068
    9  0.000  0.000  0.067  0.000  0.000  0.000  0.000  0.000  0.000  0.068
   10  0.000  0.000  0.067  0.000  0.000  0.000  0.000  0.000  0.000  0.068
   11  0.000  0.000  0.067  0.000  0.000  0.000  0.000  0.000  0.000  0.068
   12  0.000  0.000  0.067  0.000  0.000  0.000  0.000  0.000  0.000  0.068
   13  0.000  0.000  0.002  0.000  0.000  0.000  0.000  0.000  0.001  0.003
   14  0.000  0.000  0.002  0.000  0.000  0.000  0.000  0.000  0.001  0.003
   15  0.000  0.000  0.002  0.000  0.000  0.000  0.000  0.000  0.001  0.003
   16  0.000  0.000  0.002  0.000  0.000  0.000  0.000  0.000  0.001  0.003
tot    0.000  0.000  0.821  0.002  0.000  0.000  0.000  0.000  0.003  0.827
```

The filled states of r²SCAN, per eV and atom, summed from VASP's projections with a Gaussian of standard deviation 0.15 eV, and the two spectra in barns per eV and atom, are below. Rows with next to no filled states are left out.

| Binding energy (eV) | F s | F p | Sm s | Sm p | Sm d | At 1.5 keV | At 6 keV |
| --- | --- | --- | --- | --- | --- | --- | --- |
| -0.4 | 0.000 | 0.006 | 0.000 | 0.000 | 0.000 | 14.6 | 0.13 |
| -0.2 | 0.000 | 0.145 | 0.000 | 0.000 | 0.000 | 53.7 | 0.511 |
| 0.0 | 0.000 | 0.776 | 0.000 | 0.003 | 0.002 | 122 | 1.28 |
| 0.2 | 0.000 | 1.260 | 0.001 | 0.009 | 0.005 | 188 | 2.23 |
| 0.4 | 0.001 | 1.265 | 0.001 | 0.013 | 0.010 | 224 | 3.08 |
| 0.6 | 0.001 | 1.178 | 0.001 | 0.017 | 0.014 | 244 | 3.85 |
| 0.8 | 0.001 | 1.217 | 0.001 | 0.022 | 0.021 | 267 | 4.69 |
| 1.0 | 0.002 | 1.335 | 0.002 | 0.028 | 0.032 | 290 | 5.44 |
| 1.2 | 0.002 | 1.247 | 0.003 | 0.027 | 0.037 | 298 | 5.83 |
| 1.4 | 0.002 | 1.209 | 0.004 | 0.026 | 0.042 | 291 | 5.84 |
| 1.6 | 0.002 | 1.099 | 0.005 | 0.023 | 0.045 | 272 | 5.59 |
| 1.8 | 0.002 | 0.876 | 0.005 | 0.020 | 0.038 | 245 | 5.24 |
| 2.0 | 0.002 | 0.805 | 0.006 | 0.021 | 0.036 | 223 | 4.96 |
| 2.2 | 0.002 | 0.706 | 0.006 | 0.018 | 0.035 | 210 | 4.75 |
| 2.4 | 0.002 | 0.689 | 0.008 | 0.015 | 0.041 | 207 | 4.68 |
| 2.6 | 0.002 | 0.732 | 0.010 | 0.015 | 0.051 | 208 | 4.65 |
| 2.8 | 0.002 | 0.673 | 0.011 | 0.012 | 0.053 | 194 | 4.32 |
| 3.0 | 0.001 | 0.551 | 0.010 | 0.008 | 0.049 | 157 | 3.46 |
| 3.2 | 0.000 | 0.318 | 0.006 | 0.004 | 0.031 | 101 | 2.2 |
| 3.4 | 0.000 | 0.083 | 0.002 | 0.001 | 0.008 | 46.5 | 1.01 |
| 3.6 | 0.000 | 0.007 | 0.000 | 0.000 | 0.001 | 14.1 | 0.307 |
| 15.2 | 0.000 | 0.000 | 0.000 | 0.001 | 0.000 | 53 | 2.73 |
| 15.4 | 0.004 | 0.000 | 0.000 | 0.029 | 0.000 | 236 | 12.2 |
| 15.6 | 0.038 | 0.001 | 0.000 | 0.260 | 0.000 | 639 | 33 |
| 15.8 | 0.091 | 0.004 | 0.000 | 0.664 | 0.000 | 1130 | 58.7 |
| 16.0 | 0.093 | 0.006 | 0.000 | 0.795 | 0.000 | 1500 | 78.6 |
| 16.2 | 0.075 | 0.009 | 0.000 | 0.858 | 0.000 | 1800 | 95.8 |
| 16.4 | 0.059 | 0.014 | 0.000 | 1.172 | 0.000 | 2140 | 115 |
| 16.6 | 0.039 | 0.022 | 0.000 | 1.559 | 0.000 | 2190 | 119 |
| 16.8 | 0.014 | 0.015 | 0.000 | 0.980 | 0.000 | 1590 | 86.9 |
| 17.0 | 0.002 | 0.003 | 0.000 | 0.180 | 0.000 | 737 | 40.3 |
| 17.2 | 0.000 | 0.000 | 0.000 | 0.008 | 0.000 | 204 | 11.2 |
| 20.4 | 0.008 | 0.000 | 0.000 | 0.000 | 0.000 | 171 | 3.74 |
| 20.6 | 0.182 | 0.000 | 0.000 | 0.003 | 0.001 | 592 | 13.1 |
| 20.8 | 0.904 | 0.000 | 0.001 | 0.016 | 0.006 | 1230 | 27.2 |
| 21.0 | 1.311 | 0.000 | 0.002 | 0.036 | 0.008 | 1600 | 36.1 |
| 21.2 | 0.897 | 0.000 | 0.002 | 0.045 | 0.005 | 1500 | 34.6 |
| 21.4 | 0.607 | 0.000 | 0.002 | 0.050 | 0.003 | 1280 | 30.8 |
| 21.6 | 0.721 | 0.000 | 0.004 | 0.077 | 0.002 | 1210 | 30.3 |
| 21.8 | 0.793 | 0.000 | 0.004 | 0.101 | 0.001 | 1070 | 27.3 |
| 22.0 | 0.329 | 0.000 | 0.001 | 0.047 | 0.001 | 667 | 17.2 |
| 22.2 | 0.035 | 0.000 | 0.000 | 0.005 | 0.000 | 258 | 6.72 |
| 22.4 | 0.001 | 0.000 | 0.000 | 0.000 | 0.000 | 58.8 | 1.54 |

The peaks at 1.5 keV are below. A peak's place in LAK is the energy that has the same share of the electrons above it.

| Phase | Binding energy (eV) | In LAK (eV) | Height (b/eV per atom) | Made of |
| --- | --- | --- | --- | --- |
| SmF3 | 1.2 ± <0.1 | 1.2 | 298 | F p 62%, Sm p 22%, Sm d 14% |
| SmF3 | 16.5 ± 0.1 | 16.4 | 2230 | Sm p 97% |
| SmF3 | 21.0 ± 0.6 | 21.6 | 1600 | F s 96% |

### InF3, a competing phase

In r²SCAN, on a 7×7×6 mesh, the highest filled level is at -1.7595 eV. The settings and the last cycles are below, and then, as a sample of VASP's projections, those of the highest filled band at the first k-point. The atoms are 6 F, 2 In, in that order.

```
ENCUT = 500
ISMEAR = 0
SIGMA = 0.03
METAGGA = R2SCAN
LORBIT = 1
RWIGS = 0.85 1.42

       N       E                     dE             d eps       ncg     rms          rms(c)
DAV:   9    -0.862487794231E+02    0.14213E-04   -0.37135E-05  8568   0.103E-01    0.305E-01
DAV:  10    -0.862487754721E+02    0.39510E-05   -0.14633E-05  7064   0.109E-01
   1 F= -.86248775E+02 E0= -.86248775E+02  d E =-.694237E-19

band    34 # energy   -1.75948328 # occ.  2.00000000
ion      s     py     pz     px    dxy    dyz    dz2    dxz  x2-y2  fy3x2   fxyz   fyz2    fz3   fxz2   fzx2    fx3    tot
    1  0.000  0.000  0.000  0.138  0.000  0.000  0.000  0.000  0.000  0.000  0.000  0.000  0.000  0.000  0.000  0.000  0.138
    2  0.000  0.000  0.000  0.113  0.000  0.000  0.000  0.000  0.000  0.000  0.000  0.000  0.000  0.000  0.000  0.000  0.113
    3  0.000  0.000  0.000  0.138  0.000  0.000  0.000  0.000  0.000  0.000  0.000  0.000  0.000  0.000  0.000  0.000  0.138
    4  0.000  0.000  0.000  0.113  0.000  0.000  0.000  0.000  0.000  0.000  0.000  0.000  0.000  0.000  0.000  0.000  0.113
    5  0.000  0.000  0.000  0.138  0.000  0.000  0.000  0.000  0.000  0.000  0.000  0.000  0.000  0.000  0.000  0.000  0.138
    6  0.000  0.000  0.000  0.138  0.000  0.000  0.000  0.000  0.000  0.000  0.000  0.000  0.000  0.000  0.000  0.000  0.138
    7  0.000  0.000  0.000  0.000  0.000  0.000  0.000  0.012  0.017  0.000  0.000  0.000  0.000  0.000  0.000  0.000  0.029
    8  0.000  0.000  0.000  0.000  0.000  0.000  0.000  0.012  0.017  0.000  0.000  0.000  0.000  0.000  0.000  0.000  0.029
tot    0.000  0.002  0.001  0.778  0.001  0.000  0.000  0.024  0.033  0.000  0.000  0.000  0.000  0.000  0.000  0.000  0.838
```

In LAK, on a 7×7×6 mesh, the highest filled level is at -1.7295 eV. The settings and the last cycles are below, and then, as a sample of VASP's projections, those of the highest filled band at the first k-point. The atoms are 6 F, 2 In, in that order.

```
ENCUT = 500
ISMEAR = 0
SIGMA = 0.03
METAGGA = LAK
LORBIT = 1
RWIGS = 0.85 1.42

       N       E                     dE             d eps       ncg     rms          rms(c)
DAV:  13     0.257077064287E+02    0.12492E-04   -0.37615E-06  6224   0.525E-02    0.301E-02
DAV:  14     0.257077015545E+02   -0.48742E-05   -0.19674E-06  6200   0.593E-02
   1 F= 0.25707702E+02 E0= 0.25707702E+02  d E =-.189891E-18

band    34 # energy   -1.72947571 # occ.  2.00000000
ion      s     py     pz     px    dxy    dyz    dz2    dxz  x2-y2  fy3x2   fxyz   fyz2    fz3   fxz2   fzx2    fx3    tot
    1  0.000  0.000  0.002  0.132  0.000  0.000  0.000  0.000  0.000  0.000  0.000  0.000  0.000  0.000  0.000  0.000  0.134
    2  0.000  0.000  0.000  0.125  0.000  0.000  0.000  0.000  0.000  0.000  0.000  0.000  0.000  0.000  0.000  0.000  0.125
    3  0.000  0.000  0.002  0.132  0.000  0.000  0.000  0.000  0.000  0.000  0.000  0.000  0.000  0.000  0.000  0.000  0.134
    4  0.000  0.000  0.000  0.125  0.000  0.000  0.000  0.000  0.000  0.000  0.000  0.000  0.000  0.000  0.000  0.000  0.125
    5  0.000  0.000  0.002  0.132  0.000  0.000  0.000  0.000  0.000  0.000  0.000  0.000  0.000  0.000  0.000  0.000  0.134
    6  0.000  0.000  0.002  0.132  0.000  0.000  0.000  0.000  0.000  0.000  0.000  0.000  0.000  0.000  0.000  0.000  0.134
    7  0.000  0.000  0.000  0.000  0.000  0.000  0.000  0.009  0.014  0.000  0.000  0.000  0.000  0.000  0.000  0.000  0.023
    8  0.000  0.000  0.000  0.000  0.000  0.000  0.000  0.009  0.014  0.000  0.000  0.000  0.000  0.000  0.000  0.000  0.023
tot    0.000  0.000  0.008  0.776  0.000  0.000  0.000  0.018  0.028  0.000  0.000  0.000  0.000  0.000  0.000  0.000  0.831
```

The filled states of r²SCAN, per eV and atom, summed from VASP's projections with a Gaussian of standard deviation 0.15 eV, and the two spectra in barns per eV and atom, are below. Rows with next to no filled states are left out.

| Binding energy (eV) | F s | F p | In s | In p | In d | In f | At 1.5 keV | At 6 keV |
| --- | --- | --- | --- | --- | --- | --- | --- | --- |
| -0.4 | 0.000 | 0.007 | 0.000 | 0.000 | 0.000 | 0.000 | 42.7 | 0.392 |
| -0.2 | 0.000 | 0.191 | 0.000 | 0.000 | 0.010 | 0.001 | 167 | 1.53 |
| 0.0 | 0.000 | 1.317 | 0.000 | 0.001 | 0.064 | 0.008 | 387 | 3.56 |
| 0.2 | 0.001 | 2.587 | 0.001 | 0.004 | 0.119 | 0.019 | 556 | 5.11 |
| 0.4 | 0.001 | 2.095 | 0.001 | 0.008 | 0.081 | 0.021 | 538 | 5.02 |
| 0.6 | 0.002 | 1.488 | 0.002 | 0.014 | 0.044 | 0.020 | 417 | 4.06 |
| 0.8 | 0.003 | 1.142 | 0.003 | 0.016 | 0.034 | 0.016 | 320 | 3.43 |
| 1.0 | 0.004 | 0.846 | 0.007 | 0.018 | 0.027 | 0.010 | 282 | 3.44 |
| 1.2 | 0.007 | 0.982 | 0.012 | 0.028 | 0.034 | 0.010 | 284 | 3.79 |
| 1.4 | 0.007 | 1.020 | 0.008 | 0.035 | 0.039 | 0.010 | 273 | 3.8 |
| 1.6 | 0.004 | 0.593 | 0.003 | 0.030 | 0.026 | 0.006 | 222 | 3.26 |
| 1.8 | 0.003 | 0.353 | 0.003 | 0.029 | 0.019 | 0.003 | 174 | 2.83 |
| 2.0 | 0.003 | 0.336 | 0.004 | 0.035 | 0.019 | 0.003 | 159 | 2.89 |
| 2.2 | 0.003 | 0.383 | 0.005 | 0.047 | 0.019 | 0.005 | 164 | 3.25 |
| 2.4 | 0.003 | 0.440 | 0.005 | 0.063 | 0.015 | 0.007 | 166 | 3.52 |
| 2.6 | 0.002 | 0.450 | 0.005 | 0.071 | 0.009 | 0.008 | 146 | 3.3 |
| 2.8 | 0.001 | 0.274 | 0.005 | 0.045 | 0.004 | 0.005 | 108 | 2.64 |
| 3.0 | 0.001 | 0.127 | 0.010 | 0.019 | 0.002 | 0.002 | 79.6 | 2.24 |
| 3.2 | 0.002 | 0.146 | 0.025 | 0.016 | 0.004 | 0.002 | 78.6 | 2.56 |
| 3.4 | 0.003 | 0.164 | 0.038 | 0.015 | 0.005 | 0.002 | 95.2 | 3.36 |
| 3.6 | 0.004 | 0.201 | 0.058 | 0.014 | 0.007 | 0.002 | 114 | 4.21 |
| 3.8 | 0.005 | 0.208 | 0.070 | 0.012 | 0.008 | 0.002 | 120 | 4.65 |
| 4.0 | 0.004 | 0.180 | 0.067 | 0.009 | 0.006 | 0.002 | 110 | 4.44 |
| 4.2 | 0.002 | 0.142 | 0.056 | 0.006 | 0.003 | 0.001 | 88.8 | 3.8 |
| 4.4 | 0.001 | 0.110 | 0.047 | 0.004 | 0.001 | 0.001 | 66.5 | 3.02 |
| 4.6 | 0.001 | 0.078 | 0.037 | 0.002 | 0.000 | 0.000 | 45.2 | 2.15 |
| 4.8 | 0.000 | 0.036 | 0.018 | 0.001 | 0.000 | 0.000 | 25 | 1.23 |
| 5.0 | 0.000 | 0.007 | 0.003 | 0.000 | 0.000 | 0.000 | 9.98 | 0.501 |
| 9.6 | 0.000 | 0.000 | 0.000 | 0.000 | 0.005 | 0.000 | 167 | 2.13 |
| 9.8 | 0.004 | 0.001 | 0.000 | 0.000 | 0.088 | 0.000 | 651 | 8.3 |
| 10.0 | 0.015 | 0.007 | 0.000 | 0.000 | 0.399 | 0.000 | 1920 | 24.4 |
| 10.2 | 0.023 | 0.018 | 0.001 | 0.001 | 0.960 | 0.000 | 4590 | 58.1 |
| 10.4 | 0.021 | 0.039 | 0.002 | 0.002 | 3.020 | 0.000 | 8030 | 102 |
| 10.6 | 0.016 | 0.056 | 0.002 | 0.002 | 4.228 | 0.000 | 9190 | 116 |
| 10.8 | 0.010 | 0.055 | 0.002 | 0.001 | 1.923 | 0.000 | 6770 | 85.5 |
| 11.0 | 0.005 | 0.046 | 0.001 | 0.001 | 0.822 | 0.000 | 3500 | 44.3 |
| 11.2 | 0.001 | 0.018 | 0.000 | 0.000 | 0.289 | 0.000 | 1420 | 18 |
| 11.4 | 0.000 | 0.002 | 0.000 | 0.000 | 0.031 | 0.000 | 444 | 5.6 |
| 11.6 | 0.000 | 0.000 | 0.000 | 0.000 | 0.001 | 0.000 | 92.9 | 1.17 |
| 20.4 | 0.004 | 0.000 | 0.000 | 0.000 | 0.000 | 0.000 | 220 | 4.64 |
| 20.6 | 0.161 | 0.000 | 0.000 | 0.003 | 0.003 | 0.001 | 899 | 19 |
| 20.8 | 1.359 | 0.002 | 0.002 | 0.023 | 0.031 | 0.010 | 2090 | 44 |
| 21.0 | 2.552 | 0.004 | 0.011 | 0.036 | 0.071 | 0.015 | 2800 | 59.2 |
| 21.2 | 1.459 | 0.003 | 0.021 | 0.014 | 0.037 | 0.006 | 2260 | 48 |
| 21.4 | 0.456 | 0.001 | 0.014 | 0.003 | 0.006 | 0.001 | 1150 | 24.7 |
| 21.6 | 0.075 | 0.000 | 0.003 | 0.000 | 0.000 | 0.000 | 391 | 8.45 |
| 21.8 | 0.004 | 0.000 | 0.000 | 0.000 | 0.000 | 0.000 | 88.8 | 1.94 |

The peaks at 1.5 keV are below. A peak's place in LAK is the energy that has the same share of the electrons above it.

| Phase | Binding energy (eV) | In LAK (eV) | Height (b/eV per atom) | Made of |
| --- | --- | --- | --- | --- |
| InF3 | 0.3 ± <0.1 | 0.3 | 570 | F p 53%, In d 46% |
| InF3 | 3.8 ± 0.1 | 3.7 | 120 | In s 44%, F p 24%, In d 18% |
| InF3 | 10.6 ± 0.1 | 10.7 | 9190 | In d 100% |
| InF3 | 21.0 ± 0.6 | 21.6 | 2800 | F s 94% |

### MgF2, a competing phase

In r²SCAN, on a 9×6×6 mesh, the highest filled level is at -1.1627 eV. The settings and the last cycles are below, and then, as a sample of VASP's projections, those of the highest filled band at the first k-point. The atoms are 4 F, 2 Mg, in that order.

```
ENCUT = 500
ISMEAR = 0
SIGMA = 0.03
METAGGA = R2SCAN
LORBIT = 1
RWIGS = 0.85 1.41

       N       E                     dE             d eps       ncg     rms          rms(c)
DAV:   6    -0.438673280477E+02   -0.63390E-05   -0.16594E-05  2800   0.427E-02    0.485E-03
DAV:   7    -0.438673283033E+02   -0.25561E-06   -0.89227E-07  2256   0.184E-02
   1 F= -.43867328E+02 E0= -.43867328E+02  d E =-.163159E-19

band    16 # energy   -1.16266984 # occ.  2.00000000
ion      s     py     pz     px    dxy    dyz    dz2    dxz  x2-y2    tot
    1  0.000  0.103  0.000  0.103  0.000  0.000  0.000  0.000  0.000  0.205
    2  0.000  0.103  0.000  0.103  0.000  0.000  0.000  0.000  0.000  0.205
    3  0.000  0.103  0.000  0.103  0.000  0.000  0.000  0.000  0.000  0.205
    4  0.000  0.103  0.000  0.103  0.000  0.000  0.000  0.000  0.000  0.205
    5  0.000  0.000  0.000  0.000  0.000  0.000  0.000  0.000  0.000  0.000
    6  0.000  0.000  0.000  0.000  0.000  0.000  0.000  0.000  0.000  0.000
tot    0.000  0.411  0.000  0.411  0.000  0.000  0.000  0.000  0.000  0.821
```

In LAK, on a 9×6×6 mesh, the highest filled level is at -1.1526 eV. The settings and the last cycles are below, and then, as a sample of VASP's projections, those of the highest filled band at the first k-point. The atoms are 4 F, 2 Mg, in that order.

```
ENCUT = 500
ISMEAR = 0
SIGMA = 0.03
METAGGA = LAK
LORBIT = 1
RWIGS = 0.85 1.41

       N       E                     dE             d eps       ncg     rms          rms(c)
DAV:   5    -0.308143554619E+02    0.10666E-03   -0.31052E-04  3856   0.290E-01    0.182E-02
DAV:   6    -0.308143605015E+02   -0.50396E-05   -0.11350E-05  2288   0.503E-02
   1 F= -.30814361E+02 E0= -.30814361E+02  d E =-.146921E-34

band    16 # energy   -1.15263006 # occ.  2.00000000
ion      s     py     pz     px    dxy    dyz    dz2    dxz  x2-y2    tot
    1  0.000  0.103  0.000  0.103  0.000  0.000  0.000  0.000  0.000  0.205
    2  0.000  0.103  0.000  0.103  0.000  0.000  0.000  0.000  0.000  0.205
    3  0.000  0.103  0.000  0.103  0.000  0.000  0.000  0.000  0.000  0.205
    4  0.000  0.103  0.000  0.103  0.000  0.000  0.000  0.000  0.000  0.205
    5  0.000  0.000  0.000  0.000  0.000  0.000  0.000  0.000  0.000  0.000
    6  0.000  0.000  0.000  0.000  0.000  0.000  0.000  0.000  0.000  0.000
tot    0.000  0.410  0.000  0.410  0.000  0.000  0.000  0.000  0.000  0.821
```

The filled states of r²SCAN, per eV and atom, summed from VASP's projections with a Gaussian of standard deviation 0.15 eV, and the two spectra in barns per eV and atom, are below. Rows with next to no filled states are left out.

| Binding energy (eV) | F s | F p | Mg s | Mg p | Mg d | At 1.5 keV | At 6 keV |
| --- | --- | --- | --- | --- | --- | --- | --- |
| -0.2 | 0.000 | 0.008 | 0.000 | 0.000 | 0.000 | 6.76 | 0.0373 |
| 0.0 | 0.000 | 0.073 | 0.000 | 0.000 | 0.000 | 25.6 | 0.141 |
| 0.2 | 0.000 | 0.326 | 0.000 | 0.001 | 0.002 | 68 | 0.377 |
| 0.4 | 0.000 | 0.913 | 0.001 | 0.006 | 0.010 | 127 | 0.706 |
| 0.6 | 0.001 | 1.378 | 0.002 | 0.012 | 0.022 | 168 | 0.942 |
| 0.8 | 0.000 | 1.160 | 0.002 | 0.014 | 0.027 | 174 | 0.977 |
| 1.0 | 0.001 | 0.920 | 0.002 | 0.019 | 0.043 | 172 | 0.98 |
| 1.2 | 0.001 | 1.316 | 0.004 | 0.038 | 0.093 | 187 | 1.08 |
| 1.4 | 0.001 | 1.415 | 0.006 | 0.060 | 0.098 | 193 | 1.13 |
| 1.6 | 0.001 | 1.057 | 0.008 | 0.066 | 0.056 | 172 | 1.06 |
| 1.8 | 0.002 | 0.834 | 0.012 | 0.065 | 0.032 | 146 | 0.953 |
| 2.0 | 0.002 | 0.736 | 0.015 | 0.062 | 0.023 | 128 | 0.897 |
| 2.2 | 0.003 | 0.665 | 0.018 | 0.052 | 0.022 | 117 | 0.869 |
| 2.4 | 0.003 | 0.606 | 0.019 | 0.043 | 0.027 | 108 | 0.845 |
| 2.6 | 0.003 | 0.555 | 0.021 | 0.045 | 0.027 | 103 | 0.837 |
| 2.8 | 0.002 | 0.548 | 0.024 | 0.058 | 0.024 | 101 | 0.879 |
| 3.0 | 0.002 | 0.510 | 0.034 | 0.056 | 0.021 | 103 | 1 |
| 3.2 | 0.002 | 0.488 | 0.061 | 0.045 | 0.019 | 106 | 1.18 |
| 3.4 | 0.002 | 0.493 | 0.079 | 0.042 | 0.016 | 101 | 1.23 |
| 3.6 | 0.002 | 0.343 | 0.063 | 0.027 | 0.010 | 78.7 | 1.01 |
| 3.8 | 0.001 | 0.160 | 0.034 | 0.011 | 0.005 | 47.7 | 0.64 |
| 4.0 | 0.000 | 0.055 | 0.014 | 0.002 | 0.002 | 22.2 | 0.31 |
| 4.2 | 0.000 | 0.012 | 0.003 | 0.000 | 0.001 | 7.88 | 0.114 |
| 4.4 | 0.000 | 0.001 | 0.000 | 0.000 | 0.000 | 2.02 | 0.03 |
| 20.6 | 0.014 | 0.000 | 0.000 | 0.000 | 0.001 | 279 | 5.92 |
| 20.8 | 0.325 | 0.000 | 0.001 | 0.006 | 0.011 | 915 | 19.4 |
| 21.0 | 1.469 | 0.000 | 0.003 | 0.033 | 0.046 | 1750 | 37.2 |
| 21.2 | 1.719 | 0.000 | 0.011 | 0.048 | 0.039 | 2080 | 44.1 |
| 21.4 | 1.092 | 0.000 | 0.021 | 0.033 | 0.014 | 1680 | 35.6 |
| 21.6 | 0.571 | 0.000 | 0.021 | 0.013 | 0.004 | 1020 | 21.7 |
| 21.8 | 0.237 | 0.000 | 0.013 | 0.004 | 0.001 | 497 | 10.6 |
| 22.0 | 0.056 | 0.000 | 0.004 | 0.001 | 0.000 | 188 | 4.01 |
| 22.2 | 0.004 | 0.000 | 0.000 | 0.000 | 0.000 | 51.4 | 1.09 |

The peaks at 1.5 keV are below. A peak's place in LAK is the energy that has the same share of the electrons above it.

| Phase | Binding energy (eV) | In LAK (eV) | Height (b/eV per atom) | Made of |
| --- | --- | --- | --- | --- |
| MgF2 | 1.3 ± <0.1 | 1.3 | 193 | F p 96% |
| MgF2 | 21.2 ± 0.6 | 21.8 | 2080 | F s 100% |

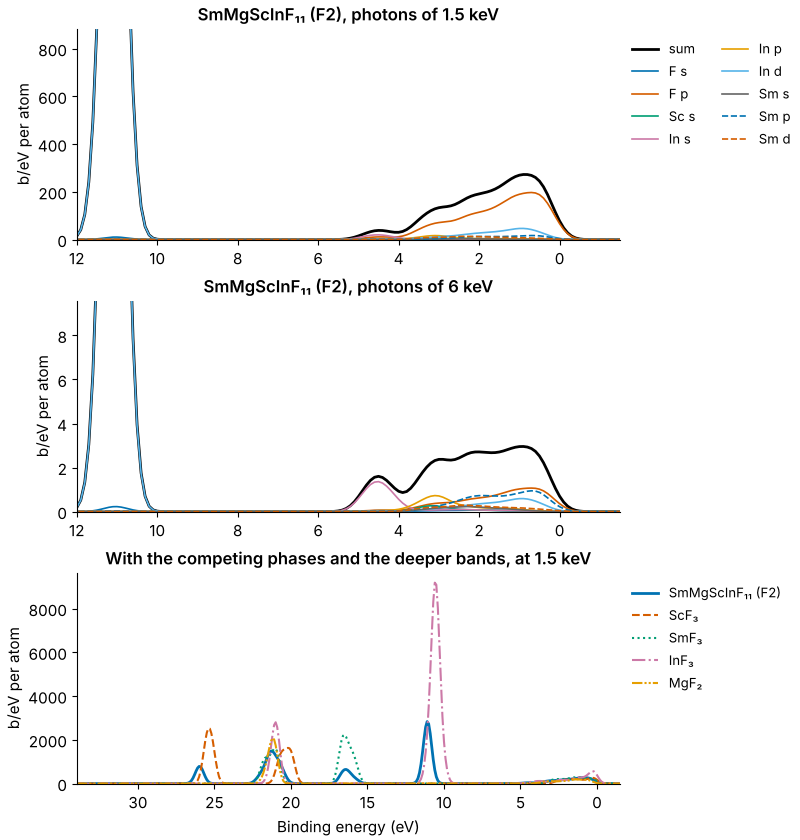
The valence photoemission of SmMgScInF11 (F2) in r²SCAN without spin–orbit coupling, by orbital at two photon energies, and beside its competing phases. Each crystal's energies are counted from its own valence top, or Fermi level if it has no gap, and lines are drawn 0.6 eV wide. The first two panels are scaled to the upper band, so a deeper peak may run off them.

### Wall times

Each is the whole time from the start to the converged result. Like runs can differ several times over from one machine to another.

```
VASP, r²SCAN, valence states, SmMgScInF11 (F2-67), 45 atoms, 500 eV, 5×4×2 k-points: 27.0 min on 16 virtual CPU cores (AMD EPYC)
VASP, LAK, valence states, SmMgScInF11 (F2-67), 45 atoms, 500 eV, 5×4×2 k-points: 22.5 min on 16 virtual CPU cores (AMD EPYC)
VASP, r²SCAN, valence states, ScF3, 8 atoms, 500 eV, 7×6×6 k-points: 1.2 min on 16 virtual CPU cores (AMD EPYC)
VASP, LAK, valence states, ScF3, 8 atoms, 500 eV, 7×6×6 k-points: 1.8 min on 16 virtual CPU cores (AMD EPYC)
VASP, r²SCAN, valence states, SmF3, 16 atoms, 500 eV, 6×4×4 k-points: 1.2 min on 16 virtual CPU cores (AMD EPYC)
VASP, LAK, valence states, SmF3, 16 atoms, 500 eV, 6×4×4 k-points: 1.6 min on 16 virtual CPU cores (AMD EPYC)
VASP, r²SCAN, valence states, InF3, 8 atoms, 500 eV, 7×7×6 k-points: 0.87 min on 16 virtual CPU cores (AMD EPYC)
VASP, LAK, valence states, InF3, 8 atoms, 500 eV, 7×7×6 k-points: 1.4 min on 16 virtual CPU cores (AMD EPYC)
VASP, r²SCAN, valence states, MgF2, 6 atoms, 500 eV, 9×6×6 k-points: 0.35 min on 16 virtual CPU cores (Intel(R) Xeon(R) Processor @ 2.80GHz)
VASP, LAK, valence states, MgF2, 6 atoms, 500 eV, 9×6×6 k-points: 0.48 min on 16 virtual CPU cores (Intel(R) Xeon(R) Processor @ 2.80GHz)
```

## X-ray absorption at the K edges of SmMgScInF11, polymorph F2

At a K edge an X-ray lifts a 1s electron into the empty states that have p character at the same atom. The edge's place follows the atom's charge, and its shape the neighbours' arrangement, so it is a fingerprint of the site that needs no long-range order. An electron-loss spectrum at small angles has the same shape.

The hole pulls those states down, so it is put in. For each absorbing site a supercell is converged in r²SCAN at a cutoff of 450 eV, with the atoms held and one electron taken from that atom's 1s shell. With that density held, many more bands are found on a mesh at least as fine, and VASP sums the dipole transitions into the imaginary permittivity ε₂. It prints that multiplied by the factor CH_AMPLIFICATION, and the cross-section is σ = ωε₂V/c, with V the supercell's volume.

A transition's energy is the cost of making the hole, plus the empty level's own energy, which in a metal is counted from the Fermi level. That holds a constant of the absorber's PAW file, so only differences between crystals have meaning. The absorbing atom can have a fuller PAW file than the others, with its hole or without, so one supercell's energy and count of electrons can differ from one absorbing element to the next. The holes are made on sites that are picked to differ in the ground state's core levels and in neighbours, and each stands for the sites that are most like it in both. Quadrupole transitions, spin–orbit coupling, vibrations, multiplets and the hole's lifetime are left out.

Ordering of polymorph F2: F2-67, P1, 45 atoms, standing for orderings with 94% of the polymorph's weight at 300 K. The 4f shell of Sm is frozen in the core, without spin.

For reference, ScF3, SmF3, InF3 and MgF2 are relaxed in the same way and put through the same calculation. They made up the lowest mixture of competing phases at 0 K in the learned potential of the structure search. DFT may favour another mixture, so a sample that split could hold other phases, with other spectra.

### SmMgScInF11, polymorph F2, ordering F2-67

Within 0.02 Å its space group is P1, and its cell of 45 atoms has these vectors in Å, which fix x, y and z: a₁ = (5.4447, 0.0009, -0.0024); a₂ = (0.0969, 6.7566, -0.0008); a₃ = (1.5487, 0.1040, 16.5124). Each atom's number in VASP's tables for this cell (a supercell has its own), its site and its fractional coordinates are:

(This output is printed above, under “Field gradients at the nuclei of SmMgScInF11, polymorph F2”.)

(This table is printed above, under “Field gradients at the nuclei of SmMgScInF11, polymorph F2”.)

Its holes are made in a supercell of 90 atoms, in which a hole's images lie at least 8.6 Å away. The electron leaves the cell, whose charge a uniform background cancels.

With this electronic permittivity, from r²SCAN for independent particles, the images' energy is 0.713 eV.

```
  frequency dependent      REAL DIELECTRIC FUNCTION (independent particle, no local field effects) density-density
     E(ev)        X           Y           Z
  ------------------------------------------------
    0.000000    2.234847    2.216790    2.254052
```

Only the diagonal is shown and used.

A hole in F2's 1s shell, on a 2×2×1 mesh. The settings with the hole are below, and then the last cycles without it and with it.

(This output is printed above, under “Core-level photoemission of SmMgScInF11, polymorph F2”.)

The transitions use 992 bands on a 3×3×2 mesh, and are amplified 20000 times. These are VASP's rows round the strongest, with the energy in eV on its own scale and ε₂ along xx, yy and zz, cut of the off-diagonal columns, which aren't used:

```
    668.091318548305      0.093719828643      0.087461800796      0.075813158443
    668.117438639689      0.060268877357      0.076721801525      0.041845345714
    668.143558731073      0.026847851247      0.100863001502      0.029826503284
    668.169678822457      0.010942654487      0.365409879342      0.092273023615
    668.195798913841      0.012723495245      1.140202821279      0.288623809219
    668.221919005225      0.023026131622      2.136235666594      0.542178071877
    668.248039096609      0.030747275238      2.346643849426      0.595452462484
    668.274159187993      0.032118498420      1.536714542885      0.385802263867
    668.300279279377      0.031257178097      0.661101159501      0.156603741765
    668.326399370761      0.032708956354      0.284450544650      0.057976036466
    668.352519462145      0.036504857726      0.196968670515      0.043327155257
    668.378639553529      0.037980713960      0.149614781823      0.045890334604
    668.404759644913      0.037680696164      0.103096490374      0.044948901022
```

In the strongest row the mean of xx, yy and zz is 0.991, so before any further broadening σ = 668.2 eV × (0.991/20000) × 1215 Å³/(ħc = 1973.3 eV Å) = 2.04 Mb, as 1 Å² is 100 Mb. The table's scale differs from the bands' by a constant, and on theirs that row is at 4.87 eV.

With the PAW file's arbitrary constant, the hole changes the energy by (-1131.720) − (-954.474) = -177.246 eV, and the lowest empty level is at 4.147 eV. So on the scale with that constant, which isn't the photon's energy, the transitions begin at -173.099 eV. This site stands for F2, F13.

A hole in F4's 1s shell, on a 2×2×1 mesh. The settings with the hole are below, and then the last cycles without it and with it.

(This output is printed above, under “Core-level photoemission of SmMgScInF11, polymorph F2”.)

The transitions use 992 bands on a 3×3×2 mesh, and are amplified 20000 times. These are VASP's rows round the strongest, with the energy in eV on its own scale and ε₂ along xx, yy and zz, cut of the off-diagonal columns, which aren't used:

```
    667.893066941301      0.000608630350      0.000042854704      0.000529809798
    667.919009232388      0.009181668118      0.000654368946      0.008022844220
    667.944951523474      0.081555846315      0.005892488168      0.071589142366
    667.970893814561      0.427239635394      0.031349710974      0.377101773786
    667.996836105648      1.322542657988      0.098749065768      1.175064071065
    668.022778396734      2.424452073657      0.184570599160      2.170919176168
    668.048720687821      2.638098680356      0.205153826045      2.383549708943
    668.074662978907      1.707817580667      0.135875280926      1.558715037819
    668.100605269994      0.659107538820      0.053702356520      0.608231276242
    668.126547561081      0.151881512407      0.012675994647      0.141791277163
    668.152489852167      0.020913786051      0.001786839703      0.019754407005
    668.178432143254      0.001720715493      0.000150327530      0.001643897975
    668.204374434341      0.000085634700      0.000008703125      0.000082121275
```

In the strongest row the mean of xx, yy and zz is 1.74, so before any further broadening σ = 668.0 eV × (1.74/20000) × 1215 Å³/(ħc = 1973.3 eV Å) = 3.58 Mb, as 1 Å² is 100 Mb. The table's scale differs from the bands' by a constant, and on theirs that row is at 4.67 eV.

With the PAW file's arbitrary constant, the hole changes the energy by (-1130.779) − (-954.472) = -176.306 eV, and the lowest empty level is at 2.677 eV. So on the scale with that constant, which isn't the photon's energy, the transitions begin at -173.629 eV. This site stands for F3, F4, F8.

A hole in F5's 1s shell, on a 2×2×1 mesh. The settings with the hole are below, and then the last cycles without it and with it.

(This output is printed above, under “Core-level photoemission of SmMgScInF11, polymorph F2”.)

The transitions use 992 bands on a 3×3×2 mesh, and are amplified 20000 times. These are VASP's rows round the strongest, with the energy in eV on its own scale and ε₂ along xx, yy and zz, cut of the off-diagonal columns, which aren't used:

```
    670.126464765814      0.308963486881      0.994233519112      0.148288701966
    670.152724842991      0.318647311528      1.038518120157      0.169410726862
    670.178984920167      0.333161468617      1.080550827802      0.249553510790
    670.205244997343      0.360238287693      1.100320267058      0.397672323368
    670.231505074520      0.437509227640      1.215896628649      0.629754562121
    670.257765151696      0.569084282334      1.453456755312      0.916346098956
    670.284025228873      0.635312462500      1.515755244221      1.083427179255
    670.310285306049      0.521384094858      1.174806614899      0.946529245105
    670.336545383226      0.301799725611      0.645903593609      0.598515392543
    670.362805460402      0.126321168231      0.257958555583      0.280222678850
    670.389065537579      0.039540925240      0.086421794118      0.096797280026
    670.415325614755      0.011591471937      0.093317100891      0.024224656504
    670.441585691932      0.014199222506      0.345486819725      0.008435395767
```

In the strongest row the mean of xx, yy and zz is 1.08, so before any further broadening σ = 670.3 eV × (1.08/20000) × 1215 Å³/(ħc = 1973.3 eV Å) = 2.22 Mb, as 1 Å² is 100 Mb. The table's scale differs from the bands' by a constant, and on theirs that row is at 6.90 eV.

With the PAW file's arbitrary constant, the hole changes the energy by (-1130.994) − (-954.473) = -176.521 eV, and the lowest empty level is at 3.442 eV. So on the scale with that constant, which isn't the photon's energy, the transitions begin at -173.080 eV. This site stands for F5, F9, F26.

A hole in F7's 1s shell, on a 2×2×1 mesh. The settings with the hole are below, and then the last cycles without it and with it.

(This output is printed above, under “Core-level photoemission of SmMgScInF11, polymorph F2”.)

The transitions use 992 bands on a 3×3×2 mesh, and are amplified 20000 times. These are VASP's rows round the strongest, with the energy in eV on its own scale and ε₂ along xx, yy and zz, cut of the off-diagonal columns, which aren't used:

```
    667.648623978932      0.011916830656      0.000307912952      0.018000706832
    667.674958911418      0.030010324053      0.000613569913      0.041605495902
    667.701293843904      0.105671279955      0.001163277060      0.116871877279
    667.727628776390      0.509044726013      0.003837022178      0.504247986448
    667.753963708877      1.750075305875      0.012463606385      1.702945625801
    667.780298641363      3.564483770922      0.025477731609      3.453642872965
    667.806633573849      4.214902855945      0.030735456607      4.061469529732
    667.832968506335      2.915535719806      0.022175698899      2.773631644639
    667.859303438821      1.209863260377      0.009987361116      1.115641962142
    667.885638371307      0.318230537039      0.003008884276      0.273771194932
    667.911973303793      0.058174805083      0.000680173765      0.044167326622
    667.938308236279      0.010721474680      0.000412927314      0.006487599950
    667.964643168765      0.014310707718      0.001573199153      0.006564214975
```

In the strongest row the mean of xx, yy and zz is 2.77, so before any further broadening σ = 667.8 eV × (2.77/20000) × 1215 Å³/(ħc = 1973.3 eV Å) = 5.69 Mb, as 1 Å² is 100 Mb. The table's scale differs from the bands' by a constant, and on theirs that row is at 4.42 eV.

With the PAW file's arbitrary constant, the hole changes the energy by (-1131.117) − (-954.471) = -176.646 eV, and the lowest empty level is at 3.141 eV. So on the scale with that constant, which isn't the photon's energy, the transitions begin at -173.505 eV. This site stands for F7, F30.

A hole in F10's 1s shell, on a 2×2×1 mesh. The settings with the hole are below, and then the last cycles without it and with it.

(This output is printed above, under “Core-level photoemission of SmMgScInF11, polymorph F2”.)

The transitions use 992 bands on a 3×3×2 mesh, and are amplified 20000 times. These are VASP's rows round the strongest, with the energy in eV on its own scale and ε₂ along xx, yy and zz, cut of the off-diagonal columns, which aren't used:

```
    669.742128282739      0.173966875504      0.322273788574      0.475603109240
    669.768156731826      0.215196003107      0.402211259229      0.552248002055
    669.794185180913      0.321913215789      0.405411360822      0.686569147805
    669.820213629999      0.538274314144      0.432636038360      1.019316983631
    669.846242079086      0.870178992324      0.557173896943      1.618848750119
    669.872270528173      1.152421941585      0.695094088096      2.213892181008
    669.898298977259      1.163188092957      0.710108425143      2.400198995329
    669.924327426346      0.901579674292      0.594846717953      2.100382460533
    669.950355875433      0.568858102524      0.459472406934      1.544078653052
    669.976384324519      0.321237723246      0.366506589107      0.976789158498
    670.002412773606      0.191548010315      0.333036234018      0.571731625724
    670.028441222693      0.148600649626      0.385407441621      0.388391253920
    670.054469671779      0.141184032067      0.496922568836      0.333029376604
```

In the strongest row the mean of xx, yy and zz is 1.42, so before any further broadening σ = 669.9 eV × (1.42/20000) × 1215 Å³/(ħc = 1973.3 eV Å) = 2.94 Mb, as 1 Å² is 100 Mb. The table's scale differs from the bands' by a constant, and on theirs that row is at 6.52 eV.

With the PAW file's arbitrary constant, the hole changes the energy by (-1131.371) − (-954.472) = -176.899 eV, and the lowest empty level is at 3.708 eV. So on the scale with that constant, which isn't the photon's energy, the transitions begin at -173.190 eV. This site stands for F1, F10, F11.

A hole in F12's 1s shell, on a 2×2×1 mesh. The settings with the hole are below, and then the last cycles without it and with it.

(This output is printed above, under “Core-level photoemission of SmMgScInF11, polymorph F2”.)

The transitions use 992 bands on a 3×3×2 mesh, and are amplified 20000 times. These are VASP's rows round the strongest, with the energy in eV on its own scale and ε₂ along xx, yy and zz, cut of the off-diagonal columns, which aren't used:

```
    666.072873635269      0.009055593155      2.034996346149      0.001633508653
    666.099270653874      0.015796433229      3.138382876845      0.006285879603
    666.125667672478      0.033595427957      2.771851181755      0.045901619708
    666.152064691083      0.137531290122      1.402405750267      0.270771007327
    666.178461709688      0.463381631540      0.407799441468      0.948246215329
    666.204858728293      0.929169564448      0.070847948714      1.907592034944
    666.231255746898      1.070505299246      0.010422701402      2.198296942955
    666.257652765503      0.706523491825      0.003004597410      1.450853962258
    666.284049784107      0.267055398384      0.001015160293      0.548389564642
    666.310446802712      0.057810158529      0.000217641677      0.118708551381
    666.336843821317      0.007166946433      0.000026964969      0.014716413956
    666.363240839922      0.000508851637      0.000001914739      0.001044838167
    666.389637858527      0.000020690703      0.000000077871      0.000042483765
```

In the strongest row the mean of xx, yy and zz is 1.09, so before any further broadening σ = 666.2 eV × (1.09/20000) × 1215 Å³/(ħc = 1973.3 eV Å) = 2.24 Mb, as 1 Å² is 100 Mb. The table's scale differs from the bands' by a constant, and on theirs that row is at 2.85 eV.

With the PAW file's arbitrary constant, the hole changes the energy by (-1131.196) − (-954.474) = -176.722 eV, and the lowest empty level is at 2.723 eV. So on the scale with that constant, which isn't the photon's energy, the transitions begin at -173.999 eV. This site stands for F12, F31.

A hole in F16's 1s shell, on a 2×2×1 mesh. The settings with the hole are below, and then the last cycles without it and with it.

(This output is printed above, under “Core-level photoemission of SmMgScInF11, polymorph F2”.)

The transitions use 992 bands on a 3×3×2 mesh, and are amplified 20000 times. These are VASP's rows round the strongest, with the energy in eV on its own scale and ε₂ along xx, yy and zz, cut of the off-diagonal columns, which aren't used:

```
    666.461891914067      0.004933269208      0.000000204479      0.004934410057
    666.487929881783      0.044941007087      0.000002267303      0.044987240446
    666.513967849499      0.243347947907      0.000018084618      0.244109394415
    666.540005817215      0.810357797774      0.000107656011      0.817054182987
    666.566043784931      1.779675528690      0.000449510615      1.813244657281
    666.592081752646      2.839444595164      0.001205886692      2.938983507539
    666.618119720362      3.499836360902      0.001974160463      3.685162150376
    666.644157688078      3.381052163991      0.001953354321      3.625648200632
    666.670195655794      2.714354047839      0.001215320101      2.979390309449
    666.696233623510      1.960094532934      0.000550655901      2.211379574150
    666.722271591226      1.338824889232      0.000268441190      1.567482794017
    666.748309558941      0.977242438050      0.000200992428      1.197072347137
    666.774347526657      0.696612979175      0.000156379475      0.875399043593
```

In the strongest row the mean of xx, yy and zz is 2.4, so before any further broadening σ = 666.6 eV × (2.4/20000) × 1215 Å³/(ħc = 1973.3 eV Å) = 4.92 Mb, as 1 Å² is 100 Mb. The table's scale differs from the bands' by a constant, and on theirs that row is at 3.24 eV.

With the PAW file's arbitrary constant, the hole changes the energy by (-1131.035) − (-954.475) = -176.561 eV, and the lowest empty level is at 2.232 eV. So on the scale with that constant, which isn't the photon's energy, the transitions begin at -174.329 eV. This site stands for F16, F20.

A hole in F18's 1s shell, on a 2×2×1 mesh. The settings with the hole are below, and then the last cycles without it and with it.

(This output is printed above, under “Core-level photoemission of SmMgScInF11, polymorph F2”.)

The transitions use 992 bands on a 3×3×2 mesh, and are amplified 20000 times. These are VASP's rows round the strongest, with the energy in eV on its own scale and ε₂ along xx, yy and zz, cut of the off-diagonal columns, which aren't used:

```
    665.845472113507      0.000103491164      0.411351590946      0.012410996298
    665.871493596915      0.000131031878      0.500171654315      0.015088957786
    665.897515080322      0.000160449442      0.468249743601      0.014104940560
    665.923536563730      0.000381463007      0.777078914722      0.023280016312
    665.949558047138      0.000925434428      1.858579747726      0.055345741407
    665.975579530545      0.001441395751      3.232360293716      0.095604632386
    666.001601013953      0.001417569004      3.781974619123      0.111131925633
    666.027622497361      0.001000492430      3.239060661043      0.095024317006
    666.053643980768      0.000606974205      2.185879455577      0.064513250455
    666.079665464176      0.000312899700      1.121250084799      0.033380015693
    666.105686947584      0.000113850022      0.392902843004      0.011770891979
    666.131708430991      0.000025763707      0.086440141287      0.002598602358
    666.157729914399      0.000003460972      0.011433962178      0.000344310184
```

In the strongest row the mean of xx, yy and zz is 1.3, so before any further broadening σ = 666.0 eV × (1.3/20000) × 1215 Å³/(ħc = 1973.3 eV Å) = 2.66 Mb, as 1 Å² is 100 Mb. The table's scale differs from the bands' by a constant, and on theirs that row is at 2.62 eV.

With the PAW file's arbitrary constant, the hole changes the energy by (-1130.860) − (-954.472) = -176.388 eV, and the lowest empty level is at 2.482 eV. So on the scale with that constant, which isn't the photon's energy, the transitions begin at -173.905 eV. This site stands for F17, F18.

A hole in F19's 1s shell, on a 2×2×1 mesh. The settings with the hole are below, and then the last cycles without it and with it.

(This output is printed above, under “Core-level photoemission of SmMgScInF11, polymorph F2”.)

The transitions use 992 bands on a 3×3×2 mesh, and are amplified 20000 times. These are VASP's rows round the strongest, with the energy in eV on its own scale and ε₂ along xx, yy and zz, cut of the off-diagonal columns, which aren't used:

```
    665.489715041504      0.121086462088      0.000250482120      0.059538291478
    665.515839104504      0.332596121614      0.000688452485      0.163336260309
    665.541963167503      0.599454547598      0.001245900540      0.292720778646
    665.568087230502      0.971959840636      0.002049866001      0.467373069777
    665.594211293501      1.845394577867      0.003965286007      0.874848770332
    665.620335356500      3.168741151802      0.006878319884      1.494495524545
    665.646459419499      3.933711947254      0.008553052378      1.850946324993
    665.672583482499      3.389914579119      0.007324936452      1.591260310330
    665.698707545498      1.990436544177      0.004250717623      0.931928629853
    665.724831608497      0.764493500380      0.001611057179      0.357097357825
    665.750955671496      0.183887483423      0.000382839844      0.085728606052
    665.777079734495      0.026858191899      0.000055356654      0.012502295989
    665.803203797494      0.002339243536      0.000004782873      0.001087615773
```

In the strongest row the mean of xx, yy and zz is 1.93, so before any further broadening σ = 665.6 eV × (1.93/20000) × 1215 Å³/(ħc = 1973.3 eV Å) = 3.96 Mb, as 1 Å² is 100 Mb. The table's scale differs from the bands' by a constant, and on theirs that row is at 2.26 eV.

With the PAW file's arbitrary constant, the hole changes the energy by (-1131.211) − (-954.474) = -176.737 eV, and the lowest empty level is at 2.166 eV. So on the scale with that constant, which isn't the photon's energy, the transitions begin at -174.571 eV. This site stands for F19, F23.

A hole in F22's 1s shell, on a 2×2×1 mesh. The settings with the hole are below, and then the last cycles without it and with it.

(This output is printed above, under “Core-level photoemission of SmMgScInF11, polymorph F2”.)

The transitions use 992 bands on a 3×3×2 mesh, and are amplified 20000 times. These are VASP's rows round the strongest, with the energy in eV on its own scale and ε₂ along xx, yy and zz, cut of the off-diagonal columns, which aren't used:

```
    665.959468117553      0.007411717329      0.334840410769      0.004825965606
    665.985751412036      0.006092694485      0.275566884594      0.003966781793
    666.012034706519      0.004997452248      0.228872447036      0.003256418871
    666.038318001002      0.011404938098      0.533531645356      0.007467621738
    666.064601295484      0.028652099908      1.364736965410      0.018918666882
    666.090884589967      0.046750772827      2.289661277926      0.031357111645
    666.117167884450      0.051004401459      2.598564065035      0.035217990348
    666.143451178933      0.042967285977      2.267535877640      0.030983984800
    666.169734473415      0.031654785581      1.683118662484      0.023763099677
    666.196017767898      0.019055701036      1.001366850848      0.014614871988
    666.222301062381      0.007926902984      0.411882261418      0.006129154938
    666.248584356864      0.002044670200      0.105589917414      0.001585403014
    666.274867651347      0.000312282500      0.016081844408      0.000242379822
```

In the strongest row the mean of xx, yy and zz is 0.895, so before any further broadening σ = 666.1 eV × (0.895/20000) × 1215 Å³/(ħc = 1973.3 eV Å) = 1.84 Mb, as 1 Å² is 100 Mb. The table's scale differs from the bands' by a constant, and on theirs that row is at 2.73 eV.

With the PAW file's arbitrary constant, the hole changes the energy by (-1130.710) − (-954.473) = -176.237 eV, and the lowest empty level is at 2.577 eV. So on the scale with that constant, which isn't the photon's energy, the transitions begin at -173.660 eV. This site stands for F14, F15, F21, F22, F25, F27, F28, F32.

A hole in F29's 1s shell, on a 2×2×1 mesh. The settings with the hole are below, and then the last cycles without it and with it.

(This output is printed above, under “Core-level photoemission of SmMgScInF11, polymorph F2”.)

The transitions use 992 bands on a 3×3×2 mesh, and are amplified 20000 times. These are VASP's rows round the strongest, with the energy in eV on its own scale and ε₂ along xx, yy and zz, cut of the off-diagonal columns, which aren't used:

```
    667.226005626890      0.011505039698      0.000733219175      0.014778629511
    667.252359864833      0.054006302233      0.000107923903      0.074371864054
    667.278714102776      0.232470099294      0.000340739709      0.323236196131
    667.305068340720      0.634745998792      0.000881004026      0.900102162905
    667.331422578663      1.205517258607      0.001491529629      1.775248465892
    667.357776816606      1.772262941153      0.002060453092      2.740219475764
    667.384131054550      2.056745041933      0.002929497137      3.336144084266
    667.410485292493      1.836994022077      0.003839521080      3.142283193957
    667.436839530437      1.287373889083      0.003634933191      2.340331450547
    667.463193768380      0.702686896747      0.002191793826      1.341540462047
    667.489548006323      0.271098072013      0.000802061911      0.531308818975
    667.515902244267      0.066519599694      0.000174755925      0.131787580746
    667.542256482210      0.009789268567      0.000024939804      0.019504927633
```

In the strongest row the mean of xx, yy and zz is 1.8, so before any further broadening σ = 667.4 eV × (1.8/20000) × 1215 Å³/(ħc = 1973.3 eV Å) = 3.7 Mb, as 1 Å² is 100 Mb. The table's scale differs from the bands' by a constant, and on theirs that row is at 4.00 eV.

With the PAW file's arbitrary constant, the hole changes the energy by (-1131.291) − (-954.470) = -176.821 eV, and the lowest empty level is at 2.914 eV. So on the scale with that constant, which isn't the photon's energy, the transitions begin at -173.907 eV. This site stands for F24, F29.

A hole in F33's 1s shell, on a 2×2×1 mesh. The settings with the hole are below, and then the last cycles without it and with it.

(This output is printed above, under “Core-level photoemission of SmMgScInF11, polymorph F2”.)

The transitions use 992 bands on a 3×3×2 mesh, and are amplified 20000 times. These are VASP's rows round the strongest, with the energy in eV on its own scale and ε₂ along xx, yy and zz, cut of the off-diagonal columns, which aren't used:

```
    668.278663346854      0.105054391097      0.131215903151      0.201124672712
    668.304958656327      0.126255047085      0.177486626725      0.308312465074
    668.331253965801      0.139365565988      0.217427115380      0.461290577996
    668.357549275274      0.159077519740      0.305634259464      0.724131561618
    668.383844584747      0.174873058167      0.473740888397      1.049671719636
    668.410139894221      0.170791212251      0.680324945211      1.316033683265
    668.436435203694      0.146874531548      0.773079044792      1.339869470740
    668.462730513167      0.103586680890      0.632042030746      1.002967484977
    668.489025822641      0.054747745988      0.376999490837      0.521584581992
    668.515321132114      0.024972025734      0.205409255588      0.191389640884
    668.541616441587      0.024798660994      0.192681169320      0.061905641454
    668.567911751060      0.043236018307      0.281602243120      0.037427350425
    668.594207060534      0.054046173887      0.315231711001      0.035470388638
```

In the strongest row the mean of xx, yy and zz is 0.753, so before any further broadening σ = 668.4 eV × (0.753/20000) × 1215 Å³/(ħc = 1973.3 eV Å) = 1.55 Mb, as 1 Å² is 100 Mb. The table's scale differs from the bands' by a constant, and on theirs that row is at 5.05 eV.

With the PAW file's arbitrary constant, the hole changes the energy by (-1131.093) − (-954.471) = -176.622 eV, and the lowest empty level is at 3.266 eV. So on the scale with that constant, which isn't the photon's energy, the transitions begin at -173.356 eV. This site stands for F6, F33.

A hole in Mg2's 1s shell, on a 2×2×1 mesh. The settings with the hole are below, and then the last cycles without it and with it.

```
ENCUT = 450
LREAL = Auto
NBANDS = 330
ISMEAR = 0
SIGMA = 0.03
NELECT = 632.0
METAGGA = R2SCAN
ICORELEVEL = 2
CLNT = 2
CLN = 1
CLL = 0
CLZ = 1

       N       E                     dE             d eps       ncg     rms          rms(c)
DAV:  10    -0.968617530826E+03    0.10560E-03   -0.47144E-04  2456   0.979E-02    0.213E-02
DAV:  11    -0.968617508582E+03    0.22244E-04   -0.10067E-04  1544   0.720E-02
   1 F= -.96861751E+03 E0= -.96861751E+03  d E =-.898425E-14
the core state eigenenergies are
  67-  1s  -1273.7318

       N       E                     dE             d eps       ncg     rms          rms(c)
DAV:  18    -0.130044853910E+04    0.95867E-04   -0.14611E-03  3302   0.154E-01    0.520E-02
DAV:  19    -0.130044850011E+04    0.38997E-04   -0.58466E-04  2712   0.828E-02
   1 F= -.13004485E+04 E0= -.13004485E+04  d E =-.469588E-35
```

The transitions use 1008 bands on a 3×3×2 mesh, and are amplified 60000 times. These are VASP's rows round the strongest, with the energy in eV on its own scale and ε₂ along xx, yy and zz, cut of the off-diagonal columns, which aren't used:

```
   1284.554932265572      0.611370575853      0.190699390139      0.511339851082
   1284.587680591581      0.567915068574      0.145218133167      0.482678763470
   1284.620428917590      0.679708933077      0.144117320310      0.462158036684
   1284.653177243599      0.838447298386      0.193452276467      0.408728832735
   1284.685925569607      1.107778487111      0.258808967471      0.406675447645
   1284.718673895616      1.494133247171      0.309201598352      0.434461480923
   1284.751422221625      1.586633633000      0.343984626267      0.462655161162
   1284.784170547634      1.343037983016      0.329906147596      0.471762920481
   1284.816918873642      1.190839985874      0.262961820298      0.432399256022
   1284.849667199651      1.017187336911      0.173343365705      0.433896556298
   1284.882415525660      0.798789790374      0.126718403581      0.543485910535
   1284.915163851669      0.657935423547      0.149672628371      0.659763283520
   1284.947912177677      0.684860506730      0.223314353691      0.685381857367
```

In the strongest row the mean of xx, yy and zz is 0.798, so before any further broadening σ = 1284.8 eV × (0.798/60000) × 1215 Å³/(ħc = 1973.3 eV Å) = 1.05 Mb, as 1 Å² is 100 Mb. The table's scale differs from the bands' by a constant, and on theirs that row is at 12.11 eV.

With the PAW file's arbitrary constant, the hole changes the energy by (-1300.449) − (-968.618) = -331.831 eV, and the lowest empty level is at 3.680 eV. So on the scale with that constant, which isn't the photon's energy, the transitions begin at -328.151 eV. This site stands for Mg1, Mg2.

A hole in Mg3's 1s shell, on a 2×2×1 mesh. The settings with the hole are below, and then the last cycles without it and with it.

```
ENCUT = 450
LREAL = Auto
NBANDS = 330
ISMEAR = 0
SIGMA = 0.03
NELECT = 632.0
METAGGA = R2SCAN
ICORELEVEL = 2
CLNT = 2
CLN = 1
CLL = 0
CLZ = 1

       N       E                     dE             d eps       ncg     rms          rms(c)
DAV:   9    -0.968622603505E+03    0.22242E-03   -0.95908E-04  3336   0.113E-01    0.685E-02
DAV:  10    -0.968622555861E+03    0.47644E-04   -0.64853E-04  2928   0.715E-02
   1 F= -.96862256E+03 E0= -.96862256E+03  d E =-.340403E-14
the core state eigenenergies are
  67-  1s  -1274.0353

       N       E                     dE             d eps       ncg     rms          rms(c)
DAV:  20    -0.130013255964E+04   -0.10396E-03   -0.15768E-03  3448   0.114E-01    0.127E-01
DAV:  21    -0.130013251440E+04    0.45240E-04   -0.45287E-04  2424   0.771E-02
   1 F= -.13001325E+04 E0= -.13001325E+04  d E =-.346609E-58
```

The transitions use 1008 bands on a 3×3×2 mesh, and are amplified 60000 times. These are VASP's rows round the strongest, with the energy in eV on its own scale and ε₂ along xx, yy and zz, cut of the off-diagonal columns, which aren't used:

```
   1280.103695342381      0.005519480670      0.569354475354      0.028336845412
   1280.136508091678      0.007809191220      0.553654569118      0.034590830597
   1280.169320840975      0.008336625121      0.466878410319      0.036609590360
   1280.202133590272      0.010110886006      0.398327497590      0.033956708746
   1280.234946339569      0.019319562030      0.862878273600      0.056198203914
   1280.267759088867      0.045823273785      2.063494450645      0.162759786521
   1280.300571838163      0.079474404035      2.802298228873      0.333378403427
   1280.333384587461      0.089164274473      2.078633706517      0.383049170379
   1280.366197336758      0.083347060377      0.961294585807      0.259125762968
   1280.399010086055      0.081045594569      0.412035042065      0.142779719639
   1280.431822835352      0.109037476448      0.376579057680      0.143544691669
   1280.464635584649      0.161641153513      0.414045539674      0.181296054624
   1280.497448333946      0.182366021377      0.265039509114      0.173396608725
```

In the strongest row the mean of xx, yy and zz is 1.07, so before any further broadening σ = 1280.3 eV × (1.07/60000) × 1215 Å³/(ħc = 1973.3 eV Å) = 1.41 Mb, as 1 Å² is 100 Mb. The table's scale differs from the bands' by a constant, and on theirs that row is at 7.66 eV.

With the PAW file's arbitrary constant, the hole changes the energy by (-1300.133) − (-968.623) = -331.510 eV, and the lowest empty level is at 3.278 eV. So on the scale with that constant, which isn't the photon's energy, the transitions begin at -328.232 eV. This site stands for Mg3.

A hole in Sc1's 1s shell, on a 2×2×1 mesh. The settings with the hole are below, and then the last cycles without it and with it.

```
ENCUT = 450
LREAL = Auto
NBANDS = 326
ISMEAR = 0
SIGMA = 0.03
METAGGA = R2SCAN
ICORELEVEL = 2
CLNT = 3
CLN = 1
CLL = 0
CLZ = 1
NELECT = 624.0

       N       E                     dE             d eps       ncg     rms          rms(c)
DAV:   8    -0.957061738230E+03    0.14411E-03   -0.75106E-04  3010   0.131E-01    0.309E-02
DAV:   9    -0.957061695157E+03    0.43073E-04   -0.46776E-04  2368   0.109E-01
   1 F= -.95706170E+03 E0= -.95706170E+03  d E =-.749560E-29
the core state eigenenergies are
  73-  1s  -4433.4031  2s   -481.4273  2p   -395.7968

       N       E                     dE             d eps       ncg     rms          rms(c)
DAV:  14    -0.102868629761E+04    0.20645E-03   -0.13607E-03  3136   0.124E-01    0.534E-02
DAV:  15    -0.102868630799E+04   -0.10377E-04   -0.51628E-04  2240   0.758E-02
   1 F= -.10286863E+04 E0= -.10286863E+04  d E =-.564202E-21
```

The transitions use 992 bands on a 3×3×2 mesh, and are amplified 800000 times. These are VASP's rows round the strongest, with the energy in eV on its own scale and ε₂ along xx, yy and zz, cut of the off-diagonal columns, which aren't used:

```
   4408.471979348342      0.254951025882      0.815048392037      0.329051470403
   4408.497777750355      0.324773387644      0.888337809923      0.274657208663
   4408.523576152368      0.485512988392      0.943354973927      0.302170834944
   4408.549374554381      0.607398286129      0.974685957515      0.398391298120
   4408.575172956394      0.635898655012      1.037355602331      0.496444278841
   4408.600971358407      0.600820274599      1.134491507851      0.543349123101
   4408.626769760420      0.553309082085      1.173991580613      0.571346679831
   4408.652568162433      0.533194506328      1.154843826208      0.603465205163
   4408.678366564446      0.524445047646      1.160354468191      0.592784338499
   4408.704164966460      0.488217537597      1.160144236607      0.525819779034
   4408.729963368472      0.422095313016      1.058683110269      0.430240215806
   4408.755761770485      0.356785976557      0.861261422167      0.343096253663
   4408.781560172499      0.322520566941      0.696136605650      0.319370731833
```

In the strongest row the mean of xx, yy and zz is 0.766, so before any further broadening σ = 4408.6 eV × (0.766/800000) × 1215 Å³/(ħc = 1973.3 eV Å) = 0.26 Mb, as 1 Å² is 100 Mb. The table's scale differs from the bands' by a constant, and on theirs that row is at 14.97 eV.

With the PAW file's arbitrary constant, the hole changes the energy by (-1028.686) − (-957.062) = -71.625 eV, and the lowest empty level is at -0.577 eV. So on the scale with that constant, which isn't the photon's energy, the transitions begin at -72.202 eV. This site stands for Sc1, Sc2.

A hole in Sc3's 1s shell, on a 2×2×1 mesh. The settings with the hole are below, and then the last cycles without it and with it.

```
ENCUT = 450
LREAL = Auto
NBANDS = 326
ISMEAR = 0
SIGMA = 0.03
METAGGA = R2SCAN
ICORELEVEL = 2
CLNT = 3
CLN = 1
CLL = 0
CLZ = 1
NELECT = 624.0

       N       E                     dE             d eps       ncg     rms          rms(c)
DAV:   7    -0.957055962357E+03    0.20588E-03   -0.76160E-04  3156   0.121E-01    0.499E-02
DAV:   8    -0.957055881411E+03    0.80946E-04   -0.33383E-04  1944   0.102E-01
   1 F= -.95705588E+03 E0= -.95705588E+03  d E =-.126513E-22
the core state eigenenergies are
  73-  1s  -4433.5708  2s   -481.5824  2p   -395.9531

       N       E                     dE             d eps       ncg     rms          rms(c)
DAV:  17    -0.102847986501E+04    0.27805E-03   -0.20574E-03  3552   0.168E-01    0.547E-02
DAV:  18    -0.102847987309E+04   -0.80801E-05   -0.29635E-04  1944   0.630E-02
   1 F= -.10284799E+04 E0= -.10284799E+04  d E =-.213753E-11
```

The transitions use 992 bands on a 3×3×2 mesh, and are amplified 800000 times. These are VASP's rows round the strongest, with the energy in eV on its own scale and ε₂ along xx, yy and zz, cut of the off-diagonal columns, which aren't used:

```
   4407.538495436354      0.285992015560      0.450892796369      0.282514087115
   4407.564300912529      0.302653055642      0.492625940601      0.294490962647
   4407.590106388703      0.305486961824      0.584953257806      0.297028193366
   4407.615911864877      0.284024805330      0.774378099218      0.325967696250
   4407.641717341052      0.293641180428      1.018282181126      0.367710200014
   4407.667522817226      0.343065261710      1.235167625993      0.387792756538
   4407.693328293401      0.376615949857      1.254198942929      0.388598418347
   4407.719133769575      0.375849030116      1.002940432130      0.404401091572
   4407.744939245750      0.355101508101      0.680086035159      0.418839514747
   4407.770744721925      0.329728772607      0.486050703428      0.383447866312
   4407.796550198099      0.319364446489      0.433468070464      0.305323941785
   4407.822355674273      0.318348089959      0.438442500293      0.215981240431
   4407.848161150448      0.320921971247      0.464097676503      0.145810840279
```

In the strongest row the mean of xx, yy and zz is 0.673, so before any further broadening σ = 4407.7 eV × (0.673/800000) × 1215 Å³/(ħc = 1973.3 eV Å) = 0.228 Mb, as 1 Å² is 100 Mb. The table's scale differs from the bands' by a constant, and on theirs that row is at 14.04 eV.

With the PAW file's arbitrary constant, the hole changes the energy by (-1028.480) − (-957.056) = -71.424 eV, and the lowest empty level is at -0.742 eV. So on the scale with that constant, which isn't the photon's energy, the transitions begin at -72.166 eV. This site stands for Sc3.

A hole in In1's 1s shell, on a 2×2×1 mesh. The settings with the hole are below, and then the last cycles without it and with it.

```
ENCUT = 450
LREAL = Auto
NBANDS = 331
ISMEAR = 0
SIGMA = 0.03
NELECT = 634.0
METAGGA = R2SCAN
ICORELEVEL = 2
CLNT = 4
CLN = 1
CLL = 0
CLZ = 1

       N       E                     dE             d eps       ncg     rms          rms(c)
DAV:   7    -0.954487103663E+03    0.15563E-03   -0.17356E-03  4592   0.159E-01    0.501E-02
DAV:   8    -0.954487074495E+03    0.29168E-04   -0.11965E-04  1632   0.754E-02
   1 F= -.95448707E+03 E0= -.95448707E+03  d E =-.625873E-44
the core state eigenenergies are
  79-  1s -27857.2455  2s  -4190.4715  2p  -3766.6306  3s   -801.1085  3p   -661.0822
       3d   -443.7070  4s   -121.0466  4p    -78.8707

       N       E                     dE             d eps       ncg     rms          rms(c)
DAV:  24    -0.675873615270E+03    0.31844E-03   -0.92038E-04  3440   0.335E-01    0.957E-02
DAV:  25    -0.675873533045E+03    0.82225E-04   -0.69275E-04  3032   0.162E-01
   1 F= -.67587353E+03 E0= -.67587353E+03  d E =-.292922E-45
```

The transitions use 1008 bands on a 3×3×2 mesh, and are amplified 3e+07 times. These are VASP's rows round the strongest, with the energy in eV on its own scale and ε₂ along xx, yy and zz, cut of the off-diagonal columns, which aren't used:

```
  27754.192133122779      1.283034287717      2.072656633230      0.167515860821
  27754.217106273700      1.246081690265      2.253500622027      0.192257762010
  27754.242079424621      1.396901807993      3.039350672758      0.270979789735
  27754.267052575538      2.166001681335      4.098310686213      0.421987094818
  27754.292025726460      3.933350496413      4.873494890657      0.655588351548
  27754.316998877381      6.087909034424      4.892726878948      0.918903996734
  27754.341972028302      7.331022549289      4.423990755292      1.112039772684
  27754.366945179223      7.255634963659      4.252022564459      1.165091459595
  27754.391918330144      6.585171582128      4.487295554346      1.090131220482
  27754.416891481062      5.811362874338      4.449576332207      0.944372992418
  27754.441864631983      4.720840637112      3.689253906187      0.775462444954
  27754.466837782904      3.264179307289      2.615785845404      0.640693001555
  27754.491810933825      1.998325344599      1.854503348233      0.573803357204
```

In the strongest row the mean of xx, yy and zz is 4.29, so before any further broadening σ = 27754.3 eV × (4.29/3e+07) × 1215 Å³/(ħc = 1973.3 eV Å) = 0.244 Mb, as 1 Å² is 100 Mb. The table's scale differs from the bands' by a constant, and on theirs that row is at 6.33 eV.

With the PAW file's arbitrary constant, the hole changes the energy by (-675.874) − (-954.487) = 278.614 eV, and the lowest empty level is at 0.842 eV. So on the scale with that constant, which isn't the photon's energy, the transitions begin at 279.455 eV. This site stands for In1, In2, In3.

### ScF3, a competing phase

Within 0.02 Å its space group is R-3c, and its cell of 8 atoms has these vectors in Å, which fix x, y and z: a₁ = (-2.6331, 4.5607, 0.0000); a₂ = (2.6331, 4.5607, 0.0000); a₃ = (2.6331, -1.5202, -4.7038). Each atom's number in VASP's tables for this cell (a supercell has its own), its site and its fractional coordinates are:

```
  1 F1    0.50000 0.13598 0.75000
  2 F1    0.11402 0.75000 0.75000
  3 F1    0.88598 0.36402 0.75000
  4 F1    0.50000 0.86402 0.25000
  5 F1    0.88598 0.25000 0.25000
  6 F1    0.11402 0.63598 0.25000
  7 Sc1   0.00000 0.00000 0.00000
  8 Sc1   0.00000 0.50000 0.50000
```

| Site | Atoms in the cell | Neighbours (within 1.2 times either atom's nearest, as they are or scaled by covalent radii, with no atom but hydrogen between; a cation among anions lists only those) |
| --- | --- | --- |
| F1 | 6 | 2 Sc at 2.01 Å |
| Sc1 | 2 | 6 F at 2.01 Å |

Its holes are made in a supercell of 48 atoms, in which a hole's images lie at least 9.3 Å away. The electron leaves the cell, whose charge a uniform background cancels.

With this electronic permittivity, from r²SCAN for independent particles, the images' energy is 1.026 eV.

(This output is printed above, under “Core-level photoemission of SmMgScInF11, polymorph F2”.)

A hole in F1's 1s shell, on a 2×2×2 mesh. The settings with the hole are below, and then the last cycles without it and with it.

(This output is printed above, under “Core-level photoemission of SmMgScInF11, polymorph F2”.)

The transitions use 576 bands on a 3×3×3 mesh, and are amplified 20000 times. These are VASP's rows round the strongest, with the energy in eV on its own scale and ε₂ along xx, yy and zz, cut of the off-diagonal columns, which aren't used:

```
    666.399296108430      0.182262907641      0.503323743914      0.004888991349
    666.425507229414      0.687729079977      1.883804753519      0.026130347721
    666.451718350399      1.595530322403      4.297696712137      0.105217719049
    666.477929471383      2.310074297237      5.904562004743      0.412862025751
    666.504140592367      2.375598324105      4.935281234159      1.485552133989
    666.530351713352      2.424229630449      2.778473141861      3.715596813440
    666.556562834336      2.644373034656      1.444139503242      5.631653361058
    666.582773955321      2.171642054348      0.831936728299      4.984335352964
    666.608985076305      1.096863441483      0.385012173980      2.554514200627
    666.635196197289      0.323991553033      0.111853528482      0.756754854534
    666.661407318274      0.055416375721      0.019081246543      0.129533689978
    666.687618439258      0.005478522995      0.001886321732      0.012810269098
    666.713829560243      0.000313066155      0.000108169852      0.000731961263
```

In the strongest row the mean of xx, yy and zz is 3.24, so before any further broadening σ = 666.6 eV × (3.24/20000) × 678 Å³/(ħc = 1973.3 eV Å) = 3.71 Mb, as 1 Å² is 100 Mb. The table's scale differs from the bands' by a constant, and on theirs that row is at 3.17 eV.

With the PAW file's arbitrary constant, the hole changes the energy by (-627.517) − (-451.366) = -176.152 eV, and the lowest empty level is at 3.069 eV. So on the scale with that constant, which isn't the photon's energy, the transitions begin at -173.082 eV. This site stands for F1.

A hole in Sc1's 1s shell, on a 2×2×2 mesh. The settings with the hole are below, and then the last cycles without it and with it.

```
ENCUT = 450
LREAL = Auto
NBANDS = 200
ISMEAR = 0
SIGMA = 0.03
METAGGA = R2SCAN
ICORELEVEL = 2
CLNT = 2
CLN = 1
CLL = 0
CLZ = 1
NELECT = 384.0

       N       E                     dE             d eps       ncg     rms          rms(c)
DAV:   7    -0.453948254919E+03   -0.25834E-03   -0.32287E-04  2696   0.870E-02    0.352E-02
DAV:   8    -0.453948220607E+03    0.34312E-04   -0.94149E-05  2184   0.790E-02
   1 F= -.45394822E+03 E0= -.45394822E+03  d E =-.111153E-11
the core state eigenenergies are
  37-  1s  -4433.8900  2s   -481.9411  2p   -396.3075

       N       E                     dE             d eps       ncg     rms          rms(c)
DAV:  14    -0.525269802489E+03    0.38556E-03   -0.74419E-04  4272   0.167E-01    0.495E-02
DAV:  15    -0.525269846355E+03   -0.43865E-04   -0.47788E-04  3304   0.818E-02
   1 F= -.52526985E+03 E0= -.52526985E+03  d E =-.437208E-37
```

The transitions use 576 bands on a 3×3×3 mesh, and are amplified 800000 times. These are VASP's rows round the strongest, with the energy in eV on its own scale and ε₂ along xx, yy and zz, cut of the off-diagonal columns, which aren't used:

```
   4409.607075232756      0.501742407196      0.748891322604      0.678107217110
   4409.632841514423      0.519529124435      0.639810793154      0.632618972315
   4409.658607796088      0.566504062018      0.518935281976      0.626005033767
   4409.684374077755      0.683978879235      0.489201506594      0.787797961747
   4409.710140359421      0.840205987515      0.575835384410      1.122666919602
   4409.735906641087      1.004580953501      0.683619010599      1.506583611329
   4409.761672922754      1.070064588930      0.709551258893      1.673638187114
   4409.787439204420      0.955452529619      0.646000866026      1.398374566668
   4409.813205486086      0.805565753017      0.570804771570      0.913854530327
   4409.838971767752      0.724263632013      0.504756118825      0.590195991015
   4409.864738049419      0.626995344684      0.414956716284      0.448315767303
   4409.890504331085      0.489950060316      0.325541707601      0.405573343097
   4409.916270612751      0.411939277784      0.284181804152      0.552851515997
```

In the strongest row the mean of xx, yy and zz is 1.15, so before any further broadening σ = 4409.8 eV × (1.15/800000) × 678 Å³/(ħc = 1973.3 eV Å) = 0.218 Mb, as 1 Å² is 100 Mb. The table's scale differs from the bands' by a constant, and on theirs that row is at 16.10 eV.

With the PAW file's arbitrary constant, the hole changes the energy by (-525.270) − (-453.948) = -71.322 eV, and the lowest empty level is at -0.741 eV. So on the scale with that constant, which isn't the photon's energy, the transitions begin at -72.062 eV. This site stands for Sc1.

### SmF3, a competing phase

Within 0.02 Å its space group is Pnma, and its cell of 16 atoms has these vectors in Å, which fix x, y and z: a₁ = (0.0000, 0.0000, 4.3643); a₂ = (6.6358, 0.0000, 0.0000); a₃ = (0.0000, 7.0131, 0.0000). Each atom's number in VASP's tables for this cell (a supercell has its own), its site and its fractional coordinates are:

(This output is printed above, under “Field gradients at the nuclei of SmMgScInF11, polymorph F2”.)

(This table is printed above, under “Field gradients at the nuclei of SmMgScInF11, polymorph F2”.)

Its holes are made in a supercell of 64 atoms, in which a hole's images lie at least 9.7 Å away. The electron leaves the cell, whose charge a uniform background cancels.

With this electronic permittivity, from r²SCAN for independent particles, the images' energy is 0.845 eV.

(This output is printed above, under “Core-level photoemission of SmMgScInF11, polymorph F2”.)

A hole in F2's 1s shell, on a 2×2×2 mesh. The settings with the hole are below, and then the last cycles without it and with it.

(This output is printed above, under “Core-level photoemission of SmMgScInF11, polymorph F2”.)

The transitions use 720 bands on a 3×3×3 mesh, and are amplified 20000 times. These are VASP's rows round the strongest, with the energy in eV on its own scale and ε₂ along xx, yy and zz, cut of the off-diagonal columns, which aren't used:

```
    670.311909075398      0.000389678724      0.007978183453      0.003519285137
    670.336250350844      0.003275650834      0.068224747296      0.030697433147
    670.360591626289      0.018709010813      0.378181142699      0.173900850488
    670.384932901735      0.076323411930      1.354906156415      0.640549924153
    670.409274177181      0.242699679771      3.130232939195      1.548328273021
    670.433615452627      0.652625988221      4.671504702723      2.535309353076
    670.457956728072      1.464519028378      4.571841870540      3.045020247531
    670.482298003518      2.500583376609      3.095330547024      3.034678311649
    670.506639278964      2.991715886536      1.650460480839      2.650670602565
    670.530980554410      2.397881884571      0.806585145330      1.862457412364
    670.555321829855      1.263504081062      0.366274289384      0.975914596222
    670.579663105301      0.445072670682      0.184728299372      0.494203370335
    670.604004380747      0.130514325135      0.187269458493      0.490747388693
```

In the strongest row the mean of xx, yy and zz is 3.03, so before any further broadening σ = 670.5 eV × (3.03/20000) × 812 Å³/(ħc = 1973.3 eV Å) = 4.18 Mb, as 1 Å² is 100 Mb. The table's scale differs from the bands' by a constant, and on theirs that row is at 7.07 eV.

With the PAW file's arbitrary constant, the hole changes the energy by (-1089.829) − (-911.763) = -178.066 eV, and the lowest empty level is at 6.666 eV. So on the scale with that constant, which isn't the photon's energy, the transitions begin at -171.400 eV. This site stands for F1, F2.

### InF3, a competing phase

Within 0.02 Å its space group is R-3c, and its cell of 8 atoms has these vectors in Å, which fix x, y and z: a₁ = (2.5616, 4.4367, 0.0000); a₂ = (-2.5616, 4.4367, 0.0000); a₃ = (0.0000, -2.9578, 4.9070). Each atom's number in VASP's tables for this cell (a supercell has its own), its site and its fractional coordinates are:

```
  1 F1    0.90311 0.25000 0.75000
  2 F1    0.59689 0.90311 0.75000
  3 F1    0.75000 0.40311 0.25000
  4 F1    0.40311 0.09689 0.25000
  5 F1    0.09689 0.75000 0.25000
  6 F1    0.25000 0.59689 0.75000
  7 In1   0.50000 0.50000 0.50000
  8 In1   0.00000 0.00000 0.00000
```

| Site | Atoms in the cell | Neighbours (within 1.2 times either atom's nearest, as they are or scaled by covalent radii, with no atom but hydrogen between; a cation among anions lists only those) |
| --- | --- | --- |
| F1 | 6 | 2 In at 2.08 Å |
| In1 | 2 | 6 F at 2.08 Å |

Its holes are made in a supercell of 48 atoms, in which a hole's images lie at least 9.2 Å away. The electron leaves the cell, whose charge a uniform background cancels.

With this electronic permittivity, from r²SCAN for independent particles, the images' energy is 1.101 eV.

(This output is printed above, under “Core-level photoemission of SmMgScInF11, polymorph F2”.)

A hole in F1's 1s shell, on a 2×2×2 mesh. The settings with the hole are below, and then the last cycles without it and with it.

(This output is printed above, under “Core-level photoemission of SmMgScInF11, polymorph F2”.)

The transitions use 528 bands on a 3×3×3 mesh, and are amplified 20000 times. These are VASP's rows round the strongest, with the energy in eV on its own scale and ε₂ along xx, yy and zz, cut of the off-diagonal columns, which aren't used:

```
    671.830395394476      0.670569551846      1.188853952148      0.738995634435
    671.853513083938      0.945994131101      1.776351479172      1.256398671742
    671.876630773400      1.272709919560      2.324519240061      1.829201720816
    671.899748462863      1.554401690281      2.670157933056      2.179543032417
    671.922866152325      1.829195583274      2.889759286936      2.319814068740
    671.945983841787      2.127929502139      2.901541024699      2.489430458626
    671.969101531250      2.359034106715      2.526890495845      2.753982834688
    671.992219220712      2.366271405974      1.915405755803      2.848457062214
    672.015336910175      2.068143291176      1.386123957839      2.561799295484
    672.038454599637      1.622339922539      1.080691930939      2.078377764048
    672.061572289099      1.266650469504      1.019149963755      1.681113482929
    672.084689978562      1.060902860406      1.249249306621      1.478043197902
    672.107807668024      0.966805622749      1.759852978024      1.498494291182
```

In the strongest row the mean of xx, yy and zz is 2.55, so before any further broadening σ = 672.0 eV × (2.55/20000) × 669 Å³/(ħc = 1973.3 eV Å) = 2.9 Mb, as 1 Å² is 100 Mb. The table's scale differs from the bands' by a constant, and on theirs that row is at 8.59 eV.

With the PAW file's arbitrary constant, the hole changes the energy by (-693.449) − (-516.295) = -177.154 eV, and the lowest empty level is at 2.405 eV. So on the scale with that constant, which isn't the photon's energy, the transitions begin at -174.749 eV. This site stands for F1.

A hole in In1's 1s shell, on a 2×2×2 mesh. The settings with the hole are below, and then the last cycles without it and with it.

```
ENCUT = 450
LREAL = Auto
NBANDS = 157
ISMEAR = 0
SIGMA = 0.03
NELECT = 298.0
METAGGA = R2SCAN
ICORELEVEL = 2
CLNT = 2
CLN = 1
CLL = 0
CLZ = 1

       N       E                     dE             d eps       ncg     rms          rms(c)
DAV:   8    -0.516392352042E+03    0.52447E-04   -0.20782E-05  1525   0.684E-02    0.232E-02
DAV:   9    -0.516392357874E+03   -0.58325E-05   -0.24000E-05  1452   0.537E-02
   1 F= -.51639236E+03 E0= -.51639236E+03  d E =-.332225E-15
the core state eigenenergies are
  37-  1s -27856.7826  2s  -4190.0170  2p  -3766.1750  3s   -800.6643  3p   -660.6380
       3d   -443.2620  4s   -120.6231  4p    -78.4506

       N       E                     dE             d eps       ncg     rms          rms(c)
DAV:  20    -0.238535477486E+03   -0.24196E-03   -0.32104E-03  4182   0.368E-01    0.154E-01
DAV:  21    -0.238535510139E+03   -0.32653E-04   -0.14922E-04  2036   0.842E-02
   1 F= -.23853551E+03 E0= -.23853551E+03  d E =-.168262E-11
```

The transitions use 528 bands on a 3×3×3 mesh, and are amplified 3e+07 times. These are VASP's rows round the strongest, with the energy in eV on its own scale and ε₂ along xx, yy and zz, cut of the off-diagonal columns, which aren't used:

```
  27755.715590220509     11.363251440475      7.214306301918      0.531319094315
  27755.740304298124     12.476649604581     10.110548741436      0.614900446918
  27755.765018375740     12.614777301884     11.788320283978      0.576815310750
  27755.789732453351     13.179023976007     12.956200584876      0.464967855624
  27755.814446530967     14.407111088717     14.567996647901      0.492259528481
  27755.839160608582     15.013163937782     16.383238320016      0.806043209502
  27755.863874686194     13.833977716474     17.363574626133      1.366345137195
  27755.888588763810     10.979820328980     15.966558314411      2.002825703357
  27755.913302841425      7.572124701467     11.790179612984      2.477722720819
  27755.938016919041      4.876407844486      6.689051168540      2.640756820364
  27755.962730996653      3.515743403978      3.097090597194      2.618413249599
  27755.987445074268      2.946562870629      1.646451039664      2.702710012449
  27756.012159151884      2.216272784614      1.270744526863      3.674852387660
```

In the strongest row the mean of xx, yy and zz is 10.9, so before any further broadening σ = 27755.9 eV × (10.9/3e+07) × 669 Å³/(ħc = 1973.3 eV Å) = 0.341 Mb, as 1 Å² is 100 Mb. The table's scale differs from the bands' by a constant, and on theirs that row is at 7.86 eV.

With the PAW file's arbitrary constant, the hole changes the energy by (-238.536) − (-516.392) = 277.857 eV, and the lowest empty level is at 1.587 eV. So on the scale with that constant, which isn't the photon's energy, the transitions begin at 279.444 eV. This site stands for In1.

### MgF2, a competing phase

Within 0.02 Å its space group is P42/mnm, and its cell of 6 atoms has these vectors in Å, which fix x, y and z: a₁ = (0.0000, 0.0000, 3.0290); a₂ = (4.5949, 0.0000, 0.0000); a₃ = (0.0000, 4.5949, 0.0000). Each atom's number in VASP's tables for this cell (a supercell has its own), its site and its fractional coordinates are:

```
  1 F1    0.00000 0.69724 0.69724
  2 F1    0.50000 0.80276 0.19724
  3 F1    0.00000 0.30276 0.30276
  4 F1    0.50000 0.19724 0.80276
  5 Mg1   0.50000 0.50000 0.50000
  6 Mg1   0.00000 0.00000 0.00000
```

| Site | Atoms in the cell | Neighbours (within 1.2 times either atom's nearest, as they are or scaled by covalent radii, with no atom but hydrogen between; a cation among anions lists only those) |
| --- | --- | --- |
| F1 | 4 | 3 Mg at 1.97–1.98 Å |
| Mg1 | 2 | 6 F at 1.97–1.98 Å |

Its holes are made in a supercell of 48 atoms, in which a hole's images lie at least 8.9 Å away. The electron leaves the cell, whose charge a uniform background cancels.

With this electronic permittivity, from r²SCAN for independent particles, the images' energy is 1.376 eV.

(This output is printed above, under “Core-level photoemission of SmMgScInF11, polymorph F2”.)

A hole in F1's 1s shell, on a 3×3×3 mesh. The settings with the hole are below, and then the last cycles without it and with it.

(This output is printed above, under “Core-level photoemission of SmMgScInF11, polymorph F2”.)

The transitions use 432 bands on a 4×4×4 mesh, and are amplified 20000 times. These are VASP's rows round the strongest, with the energy in eV on its own scale and ε₂ along xx, yy and zz, cut of the off-diagonal columns, which aren't used:

```
    672.423502515832      1.491509864725      1.491509864725      1.398157082963
    672.447221468799      1.575369562614      1.575369562614      1.123696008999
    672.470940421767      1.754929371096      1.754929371096      1.454204408995
    672.494659374735      1.910541101416      1.910541101416      1.992529007748
    672.518378327703      2.086655009835      2.086655009835      2.756673564387
    672.542097280671      2.258986106652      2.258986106652      3.830080734973
    672.565816233639      2.138317990561      2.138317990561      4.585902183217
    672.589535186607      1.669879641210      1.669879641210      4.349457621003
    672.613254139575      1.292035821629      1.292035821629      3.384030994182
    672.636973092543      1.359595463275      1.359595463275      2.421344197931
    672.660692045511      1.580968577060      1.580968577060      1.736041700249
    672.684410998479      1.413430675018      1.413430675018      1.146753315438
    672.708129951447      0.885930717034      0.885930717034      0.590417310418
```

In the strongest row the mean of xx, yy and zz is 2.95, so before any further broadening σ = 672.6 eV × (2.95/20000) × 512 Å³/(ħc = 1973.3 eV Å) = 2.58 Mb, as 1 Å² is 100 Mb. The table's scale differs from the bands' by a constant, and on theirs that row is at 9.18 eV.

With the PAW file's arbitrary constant, the hole changes the energy by (-527.901) − (-350.858) = -177.043 eV, and the lowest empty level is at 6.034 eV. So on the scale with that constant, which isn't the photon's energy, the transitions begin at -171.008 eV. This site stands for F1.

A hole in Mg1's 1s shell, on a 3×3×3 mesh. The settings with the hole are below, and then the last cycles without it and with it.

```
ENCUT = 450
LREAL = Auto
NBANDS = 140
ISMEAR = 0
SIGMA = 0.03
NELECT = 264.0
METAGGA = R2SCAN
ICORELEVEL = 2
CLNT = 2
CLN = 1
CLL = 0
CLZ = 1

       N       E                     dE             d eps       ncg     rms          rms(c)
DAV:   7    -0.364999981501E+03    0.96994E-04   -0.17466E-04  1940   0.140E-01    0.181E-02
DAV:   8    -0.364999966274E+03    0.15226E-04   -0.20062E-04  2016   0.902E-02
   1 F= -.36499997E+03 E0= -.36499997E+03  d E =-.153308E-11
the core state eigenenergies are
  33-  1s  -1273.2963

       N       E                     dE             d eps       ncg     rms          rms(c)
DAV:  11    -0.697617925692E+03   -0.45651E-04   -0.73560E-04  2556   0.112E-01    0.825E-02
DAV:  12    -0.697617888957E+03    0.36736E-04   -0.32346E-05  1288   0.364E-02
   1 F= -.69761789E+03 E0= -.69761789E+03  d E =-.284038E-37
```

The transitions use 432 bands on a 4×4×4 mesh, and are amplified 60000 times. These are VASP's rows round the strongest, with the energy in eV on its own scale and ε₂ along xx, yy and zz, cut of the off-diagonal columns, which aren't used:

```
   1286.935493086253      0.649505167160      0.649505167160      1.314781218376
   1286.968353101656      1.070144020116      1.070144020116      1.215378604274
   1287.001213117059      1.442682508170      1.442682508170      1.571086383423
   1287.034073132463      1.406179047038      1.406179047038      1.960659938300
   1287.066933147866      1.394860952496      1.394860952496      2.050622618662
   1287.099793163270      1.748365510636      1.748365510636      2.069083995350
   1287.132653178673      2.016051320023      2.016051320023      2.524174248416
   1287.165513194076      1.743790130605      1.743790130605      2.673803119345
   1287.198373209480      1.409861382407      1.409861382407      2.071018015088
   1287.231233224883      1.279581990490      1.279581990490      1.650537758139
   1287.264093240287      1.053057826702      1.053057826702      1.581604910579
   1287.296953255690      1.161068144929      1.161068144929      1.723510939951
   1287.329813271093      1.585272620579      1.585272620579      1.764482861248
```

In the strongest row the mean of xx, yy and zz is 2.19, so before any further broadening σ = 1287.1 eV × (2.19/60000) × 512 Å³/(ħc = 1973.3 eV Å) = 1.22 Mb, as 1 Å² is 100 Mb. The table's scale differs from the bands' by a constant, and on theirs that row is at 14.49 eV.

With the PAW file's arbitrary constant, the hole changes the energy by (-697.618) − (-365.000) = -332.618 eV, and the lowest empty level is at 5.785 eV. So on the scale with that constant, which isn't the photon's energy, the transitions begin at -326.833 eV. This site stands for Mg1.

### The spectra

Each is the mean over directions and sites, broadened by a Gaussian of 0.7 eV and a Lorentzian of 0.4 eV. Energies are counted from where the reference's curve first reaches half its greatest height. Two crystals' maxima need not be the same features. So the reference's whole curve is moved, in steps of 0.01 eV up to 4 either way, and scaled, until it fits the other best by least squares, leaving out the last 4 eV. The misfit is the root mean square of what is left, as a share of the curve's own, and the shift is given only where that is under 15%. Transitions are kept up to 20 eV above the lowest empty level, or until bands run out, so an edge with weak low states ends soon after its main peak. A charged cell's images would raise a tightly bound final state by their energy and lower a free one by as much, so they aren't corrected for. The error bar is the largest of the difference between two crystals' image energies, the fit's own uncertainty, taken as half the range of shifts whose misfit is within a tenth of the best, and the spectra's step of 0.05 eV. Sm's edge in SmMgScInF11 wasn't calculated. In F2-67 these sites' edges stand in for their element's other sites: F2, F4, F5, F7, F10, F12, F16, F18, F19, F22, F29 and F33 (of 33 sites); Mg2 and Mg3 (of 3 sites); Sc1 and Sc3 (of 3 sites); In1 (of 3 sites).

#### F

The curves' zero, the half height of ScF3's, lies at -173.43 eV on the scale with the file's constant. The cross-sections are in Mb per atom.

| Energy (eV) | SmMgScInF11 (F2) | ScF3 | SmF3 | InF3 | MgF2 |
| --- | --- | --- | --- | --- | --- |
| -4.30 | 0.00205 | 0.0018 | 0 | 0.0031 | 0 |
| -4.05 | 0.00242 | 0.00214 | 0 | 0.0036 | 0 |
| -3.80 | 0.00285 | 0.00259 | 0 | 0.00417 | 0 |
| -3.55 | 0.00333 | 0.00323 | 0 | 0.00486 | 0 |
| -3.30 | 0.00392 | 0.00427 | 0 | 0.00565 | 0 |
| -3.05 | 0.00465 | 0.00504 | 0.00178 | 0.00666 | 0 |
| -2.80 | 0.00566 | 0.00583 | 0.0026 | 0.00796 | 0 |
| -2.55 | 0.007 | 0.00676 | 0.00342 | 0.00966 | 0 |
| -2.30 | 0.00894 | 0.00794 | 0.00429 | 0.0121 | 0 |
| -2.05 | 0.012 | 0.00951 | 0.00517 | 0.0159 | 0 |
| -1.80 | 0.0177 | 0.0116 | 0.00598 | 0.0227 | 0 |
| -1.55 | 0.0284 | 0.0146 | 0.00687 | 0.0361 | 0 |
| -1.30 | 0.0459 | 0.019 | 0.00787 | 0.0611 | 0 |
| -1.05 | 0.0689 | 0.0259 | 0.00903 | 0.099 | 0 |
| -0.80 | 0.0994 | 0.0386 | 0.0104 | 0.141 | 0 |
| -0.55 | 0.144 | 0.0664 | 0.0121 | 0.189 | 0.0015 |
| -0.30 | 0.198 | 0.134 | 0.0141 | 0.276 | 0.00241 |
| -0.05 | 0.24 | 0.274 | 0.0168 | 0.413 | 0.00303 |
| +0.20 | 0.263 | 0.451 | 0.0202 | 0.526 | 0.00355 |
| +0.45 | 0.284 | 0.521 | 0.0249 | 0.545 | 0.00448 |
| +0.70 | 0.312 | 0.414 | 0.0316 | 0.491 | 0.00558 |
| +0.95 | 0.323 | 0.26 | 0.0419 | 0.402 | 0.00667 |
| +1.20 | 0.302 | 0.187 | 0.0595 | 0.316 | 0.00812 |
| +1.45 | 0.267 | 0.211 | 0.0944 | 0.258 | 0.0097 |
| +1.70 | 0.24 | 0.297 | 0.172 | 0.231 | 0.0116 |
| +1.95 | 0.225 | 0.413 | 0.335 | 0.216 | 0.0139 |
| +2.20 | 0.215 | 0.524 | 0.594 | 0.196 | 0.017 |
| +2.45 | 0.216 | 0.563 | 0.859 | 0.172 | 0.0212 |
| +2.70 | 0.239 | 0.475 | 1.02 | 0.154 | 0.0269 |
| +2.95 | 0.283 | 0.315 | 1.07 | 0.144 | 0.0338 |
| +3.20 | 0.335 | 0.195 | 1.03 | 0.136 | 0.0436 |
| +3.45 | 0.384 | 0.153 | 0.922 | 0.136 | 0.0619 |
| +3.70 | 0.426 | 0.16 | 0.77 | 0.154 | 0.1 |
| +3.95 | 0.454 | 0.182 | 0.606 | 0.201 | 0.171 |
| +4.20 | 0.471 | 0.206 | 0.466 | 0.316 | 0.27 |
| +4.45 | 0.486 | 0.226 | 0.367 | 0.532 | 0.377 |
| +4.70 | 0.5 | 0.244 | 0.299 | 0.779 | 0.485 |
| +4.95 | 0.499 | 0.268 | 0.248 | 0.896 | 0.613 |
| +5.20 | 0.482 | 0.312 | 0.205 | 0.848 | 0.769 |
| +5.45 | 0.462 | 0.352 | 0.167 | 0.759 | 0.877 |
| +5.70 | 0.449 | 0.355 | 0.138 | 0.697 | 0.87 |
| +5.95 | 0.442 | 0.331 | 0.123 | 0.635 | 0.83 |
| +6.20 | 0.436 | 0.325 | 0.121 | 0.558 | 0.864 |
| +6.45 | 0.431 | 0.347 | 0.133 | 0.49 | 0.924 |
| +6.70 | 0.427 | 0.374 | 0.159 | 0.447 | 0.943 |
| +6.95 | 0.425 | 0.394 | 0.19 | 0.441 | 0.935 |
| +7.20 | 0.427 | 0.407 | 0.213 | 0.469 | 0.912 |
| +7.45 | 0.432 | 0.422 | 0.224 | 0.511 | 0.859 |
| +7.70 | 0.436 | 0.449 | 0.234 | 0.538 | 0.786 |
| +7.95 | 0.435 | 0.473 | 0.25 | 0.536 | 0.722 |
| +8.20 | 0.431 | 0.471 | 0.274 | 0.521 | 0.699 |
| +8.45 | 0.427 | 0.442 | 0.3 | 0.512 | 0.713 |
| +8.70 | 0.422 | 0.414 | 0.324 | 0.498 | 0.727 |
| +8.95 | 0.416 | 0.407 | 0.35 | 0.46 | 0.737 |
| +9.20 | 0.409 | 0.417 | 0.397 | 0.395 | 0.755 |
| +9.45 | 0.405 | 0.435 | 0.461 | 0.328 | 0.772 |
| +9.70 | 0.402 | 0.459 | 0.511 | 0.284 | 0.765 |
| +9.95 | 0.401 | 0.486 | 0.524 | 0.265 | 0.726 |
| +10.20 | 0.401 | 0.51 | 0.504 | 0.255 | 0.677 |
| +10.45 | 0.403 | 0.518 | 0.465 | 0.241 | 0.624 |
| +10.70 | 0.406 | 0.498 | 0.422 | 0.222 | 0.559 |
| +10.95 | 0.405 | 0.459 | 0.391 | 0.205 | 0.495 |
| +11.20 | 0.398 | 0.417 | 0.378 | 0.193 | 0.437 |
| +11.45 | 0.385 | 0.378 | 0.377 | 0.182 | 0.379 |
| +11.70 | 0.369 | 0.343 | 0.376 | 0.171 | 0.325 |
| +11.95 | 0.355 | 0.314 | 0.378 | 0.159 | 0.286 |
| +12.20 | 0.345 | 0.299 | 0.39 | 0.147 | 0.255 |
| +12.45 | 0.338 | 0.304 | 0.41 | 0.136 | 0.229 |
| +12.70 | 0.334 | 0.321 | 0.439 | 0.128 | 0.22 |
| +12.95 | 0.333 | 0.337 | 0.487 | 0.123 | 0.228 |
| +13.20 | 0.334 | 0.34 | 0.55 | 0.12 | 0.243 |
| +13.45 | 0.335 | 0.329 | 0.599 | 0.118 | 0.253 |
| +13.70 | 0.337 | 0.315 | 0.606 | 0.119 | 0.25 |
| +13.95 | 0.336 | 0.308 | 0.569 | 0.124 | 0.231 |
| +14.20 | 0.332 | 0.303 | 0.512 | 0.134 | 0.205 |
| +14.45 | 0.325 | 0.292 | 0.456 | 0.147 | 0.182 |
| +14.70 | 0.318 | 0.271 | 0.413 | 0.157 | 0.164 |
| +14.95 | 0.311 | 0.257 | 0.389 | 0.163 | 0.15 |
| +15.20 | 0.304 | 0.255 | 0.381 | 0.164 | 0.141 |
| +15.45 | 0.296 | 0.255 | 0.373 | 0.174 | 0.141 |
| +15.70 | 0.288 | 0.25 | 0.351 | 0.201 | 0.147 |
| +15.95 | 0.281 | 0.241 | 0.323 | 0.244 | 0.161 |
| +16.20 | 0.277 | 0.23 | 0.299 | 0.288 | 0.182 |
| +16.45 | 0.273 | 0.22 | 0.281 | 0.331 | 0.206 |
| +16.70 | 0.271 | 0.218 | 0.264 | 0.375 | 0.225 |
| +16.95 | 0.271 | 0.227 | 0.247 | 0.403 | 0.225 |
| +17.20 | 0.273 | 0.242 | 0.235 | 0.404 | 0.208 |
| +17.45 | 0.277 | 0.255 | 0.226 | 0.4 | 0.193 |
| +17.70 | 0.281 | 0.262 | 0.222 |  | 0.187 |
| +17.95 |  | 0.268 | 0.222 |  | 0.18 |
| +18.20 |  | 0.279 | 0.226 |  | 0.171 |
| +18.45 |  | 0.288 | 0.229 |  | 0.166 |
| +18.70 |  | 0.29 | 0.229 |  | 0.166 |
| +18.95 |  | 0.283 | 0.226 |  | 0.173 |
| +19.20 |  | 0.268 | 0.219 |  | 0.185 |
| +19.45 |  |  | 0.209 |  | 0.2 |
| +19.70 |  |  | 0.201 |  | 0.225 |
| +19.95 |  |  | 0.199 |  | 0.27 |
| +20.20 |  |  | 0.199 |  | 0.331 |
| +20.45 |  |  | 0.199 |  | 0.394 |
| +20.70 |  |  | 0.202 |  | 0.443 |
| +20.95 |  |  |  |  | 0.469 |
| +21.20 |  |  |  |  | 0.475 |

#### Mg

The curves' zero, the half height of MgF2's, lies at -323.98 eV on the scale with the file's constant. The cross-sections are in Mb per atom.

| Energy (eV) | SmMgScInF11 (F2) | MgF2 |
| --- | --- | --- |
| -7.25 | 0 | 0 |
| -7.00 | 0 | 0 |
| -6.75 | 0 | 0 |
| -6.50 | 0.000654 | 0 |
| -6.25 | 0.000795 | 0 |
| -6.00 | 0.000998 | 0 |
| -5.75 | 0.00132 | 0 |
| -5.50 | 0.00171 | 0.00073 |
| -5.25 | 0.00222 | 0.00103 |
| -5.00 | 0.00309 | 0.00126 |
| -4.75 | 0.00452 | 0.00169 |
| -4.50 | 0.00708 | 0.00214 |
| -4.25 | 0.0112 | 0.00267 |
| -4.00 | 0.0164 | 0.00318 |
| -3.75 | 0.0221 | 0.00381 |
| -3.50 | 0.0274 | 0.00457 |
| -3.25 | 0.0314 | 0.00545 |
| -3.00 | 0.0349 | 0.00652 |
| -2.75 | 0.0406 | 0.00786 |
| -2.50 | 0.0484 | 0.0095 |
| -2.25 | 0.0548 | 0.0115 |
| -2.00 | 0.0582 | 0.0144 |
| -1.75 | 0.0621 | 0.0191 |
| -1.50 | 0.0714 | 0.0283 |
| -1.25 | 0.0904 | 0.0459 |
| -1.00 | 0.117 | 0.0743 |
| -0.75 | 0.141 | 0.11 |
| -0.50 | 0.163 | 0.152 |
| -0.25 | 0.195 | 0.209 |
| +0.00 | 0.242 | 0.286 |
| +0.25 | 0.29 | 0.367 |
| +0.50 | 0.334 | 0.415 |
| +0.75 | 0.378 | 0.432 |
| +1.00 | 0.406 | 0.452 |
| +1.25 | 0.407 | 0.477 |
| +1.50 | 0.396 | 0.482 |
| +1.75 | 0.391 | 0.468 |
| +2.00 | 0.4 | 0.453 |
| +2.25 | 0.413 | 0.44 |
| +2.50 | 0.422 | 0.422 |
| +2.75 | 0.429 | 0.401 |
| +3.00 | 0.441 | 0.384 |
| +3.25 | 0.465 | 0.373 |
| +3.50 | 0.498 | 0.359 |
| +3.75 | 0.537 | 0.343 |
| +4.00 | 0.575 | 0.332 |
| +4.25 | 0.6 | 0.323 |
| +4.50 | 0.603 | 0.313 |
| +4.75 | 0.585 | 0.31 |
| +5.00 | 0.548 | 0.335 |
| +5.25 | 0.492 | 0.397 |
| +5.50 | 0.428 | 0.482 |
| +5.75 | 0.368 | 0.544 |
| +6.00 | 0.316 | 0.54 |
| +6.25 | 0.273 | 0.486 |
| +6.50 | 0.239 | 0.438 |
| +6.75 | 0.213 | 0.418 |
| +7.00 | 0.195 | 0.414 |
| +7.25 | 0.183 | 0.407 |
| +7.50 | 0.174 | 0.381 |
| +7.75 | 0.169 | 0.336 |
| +8.00 | 0.169 | 0.286 |
| +8.25 | 0.174 | 0.24 |
| +8.50 | 0.181 | 0.2 |
| +8.75 | 0.186 | 0.168 |
| +9.00 | 0.187 | 0.149 |
| +9.25 | 0.183 | 0.143 |
| +9.50 | 0.177 | 0.144 |
| +9.75 | 0.169 | 0.148 |
| +10.00 | 0.162 | 0.147 |
| +10.25 | 0.156 | 0.138 |
| +10.50 | 0.151 | 0.13 |
| +10.75 | 0.145 | 0.127 |
| +11.00 | 0.141 | 0.129 |
| +11.25 | 0.139 | 0.133 |
| +11.50 | 0.142 | 0.143 |
| +11.75 | 0.148 | 0.153 |
| +12.00 | 0.153 | 0.157 |
| +12.25 | 0.158 | 0.159 |
| +12.50 | 0.162 | 0.163 |
| +12.75 | 0.163 | 0.164 |
| +13.00 | 0.158 | 0.157 |
| +13.25 | 0.151 | 0.146 |
| +13.50 | 0.145 | 0.135 |
| +13.75 | 0.143 | 0.129 |
| +14.00 | 0.146 | 0.127 |
| +14.25 | 0.15 | 0.124 |
| +14.50 | 0.153 | 0.12 |
| +14.75 |  | 0.123 |
| +15.00 |  | 0.132 |
| +15.25 |  | 0.142 |
| +15.50 |  | 0.14 |
| +15.75 |  | 0.128 |
| +16.00 |  | 0.114 |

#### Sc

The curves' zero, the half height of ScF3's, lies at -56.45 eV on the scale with the file's constant. The cross-sections are in Mb per atom.

| Energy (eV) | SmMgScInF11 (F2) | ScF3 |
| --- | --- | --- |
| -18.75 | 0 | 0 |
| -18.50 | 0 | 0 |
| -18.25 | 0 | 0 |
| -18.00 | 0 | 0 |
| -17.75 | 0 | 0 |
| -17.50 | 0 | 0 |
| -17.25 | 0 | 0 |
| -17.00 | 0 | 0 |
| -16.75 | 0 | 0 |
| -16.50 | 0 | 0 |
| -16.25 | 0.000214 | 0 |
| -16.00 | 0.000391 | 0 |
| -15.75 | 0.000564 | 0 |
| -15.50 | 0.000647 | 0 |
| -15.25 | 0.000677 | 0 |
| -15.00 | 0.000701 | 0 |
| -14.75 | 0.000666 | 0 |
| -14.50 | 0.000568 | 0 |
| -14.25 | 0.000506 | 0 |
| -14.00 | 0.000487 | 0 |
| -13.75 | 0.000412 | 0 |
| -13.50 | 0.000281 | 0 |
| -13.25 | 0.000179 | 0 |
| -13.00 | 0 | 0 |
| -12.75 | 0 | 0 |
| -12.50 | 0 | 0.000135 |
| -12.25 | 0.00017 | 0.00017 |
| -12.00 | 0.000207 | 0.000218 |
| -11.75 | 0.000269 | 0.000277 |
| -11.50 | 0.000386 | 0.000376 |
| -11.25 | 0.000596 | 0.000572 |
| -11.00 | 0.000924 | 0.000969 |
| -10.75 | 0.0013 | 0.00164 |
| -10.50 | 0.0016 | 0.00235 |
| -10.25 | 0.0018 | 0.00272 |
| -10.00 | 0.00209 | 0.00266 |
| -9.75 | 0.00263 | 0.00245 |
| -9.50 | 0.00328 | 0.00251 |
| -9.25 | 0.00385 | 0.00335 |
| -9.00 | 0.00448 | 0.00553 |
| -8.75 | 0.00545 | 0.00879 |
| -8.50 | 0.00685 | 0.0117 |
| -8.25 | 0.00857 | 0.0131 |
| -8.00 | 0.0104 | 0.0133 |
| -7.75 | 0.012 | 0.0134 |
| -7.50 | 0.0134 | 0.0137 |
| -7.25 | 0.0149 | 0.0141 |
| -7.00 | 0.0165 | 0.0149 |
| -6.75 | 0.0177 | 0.017 |
| -6.50 | 0.0188 | 0.0197 |
| -6.25 | 0.0201 | 0.0214 |
| -6.00 | 0.0218 | 0.0218 |
| -5.75 | 0.0235 | 0.0226 |
| -5.50 | 0.0249 | 0.0247 |
| -5.25 | 0.0258 | 0.027 |
| -5.00 | 0.0266 | 0.0288 |
| -4.75 | 0.0278 | 0.0305 |
| -4.50 | 0.0296 | 0.0334 |
| -4.25 | 0.032 | 0.0393 |
| -4.00 | 0.0343 | 0.0478 |
| -3.75 | 0.0357 | 0.0546 |
| -3.50 | 0.0364 | 0.0564 |
| -3.25 | 0.0366 | 0.0552 |
| -3.00 | 0.0371 | 0.0547 |
| -2.75 | 0.0391 | 0.0554 |
| -2.50 | 0.043 | 0.0564 |
| -2.25 | 0.0487 | 0.0575 |
| -2.00 | 0.0559 | 0.059 |
| -1.75 | 0.065 | 0.0601 |
| -1.50 | 0.0773 | 0.0606 |
| -1.25 | 0.0936 | 0.0614 |
| -1.00 | 0.113 | 0.0617 |
| -0.75 | 0.132 | 0.0608 |
| -0.50 | 0.147 | 0.0602 |
| -0.25 | 0.153 | 0.0611 |
| +0.00 | 0.149 | 0.0627 |
| +0.25 | 0.138 | 0.0659 |
| +0.50 | 0.127 | 0.0731 |
| +0.75 | 0.12 | 0.0855 |
| +1.00 | 0.116 | 0.1 |
| +1.25 | 0.114 | 0.112 |
| +1.50 | 0.111 | 0.119 |
| +1.75 | 0.107 | 0.123 |
| +2.00 | 0.103 | 0.125 |
| +2.25 | 0.0983 | 0.122 |
| +2.50 | 0.094 | 0.112 |
| +2.75 | 0.0888 | 0.0989 |
| +3.00 | 0.0829 | 0.0888 |
| +3.25 |  | 0.0826 |

#### In

The curves' zero, the half height of InF3's, lies at 285.18 eV on the scale with the file's constant. The cross-sections are in Mb per atom.

| Energy (eV) | SmMgScInF11 (F2) | InF3 |
| --- | --- | --- |
| -8.75 | 0 | 0 |
| -8.50 | 0 | 0 |
| -8.25 | 0 | 0 |
| -8.00 | 0 | 0 |
| -7.75 | 0 | 0 |
| -7.50 | 0 | 0 |
| -7.25 | 0 | 0 |
| -7.00 | 0 | 0 |
| -6.75 | 0 | 0 |
| -6.50 | 0.0000993 | 0 |
| -6.25 | 0.000189 | 0 |
| -6.00 | 0.00036 | 0.000102 |
| -5.75 | 0.000482 | 0.00013 |
| -5.50 | 0.000516 | 0.000211 |
| -5.25 | 0.000477 | 0.000323 |
| -5.00 | 0.000453 | 0.000431 |
| -4.75 | 0.000482 | 0.000515 |
| -4.50 | 0.000549 | 0.000617 |
| -4.25 | 0.00065 | 0.000779 |
| -4.00 | 0.000782 | 0.00106 |
| -3.75 | 0.000957 | 0.00151 |
| -3.50 | 0.00124 | 0.00209 |
| -3.25 | 0.00176 | 0.00274 |
| -3.00 | 0.00266 | 0.00344 |
| -2.75 | 0.0039 | 0.00437 |
| -2.50 | 0.00527 | 0.00587 |
| -2.25 | 0.0069 | 0.00791 |
| -2.00 | 0.00874 | 0.00973 |
| -1.75 | 0.0103 | 0.0107 |
| -1.50 | 0.012 | 0.0113 |
| -1.25 | 0.0157 | 0.0128 |
| -1.00 | 0.0237 | 0.0155 |
| -0.75 | 0.0381 | 0.019 |
| -0.50 | 0.0565 | 0.0239 |
| -0.25 | 0.0696 | 0.0337 |
| +0.00 | 0.0691 | 0.0527 |
| +0.25 | 0.0582 | 0.0791 |
| +0.50 | 0.0461 | 0.0971 |
| +0.75 | 0.0381 | 0.09 |
| +1.00 | 0.0357 | 0.0631 |
| +1.25 | 0.0369 | 0.0367 |
| +1.50 | 0.0375 | 0.0224 |
| +1.75 | 0.035 | 0.0175 |
| +2.00 | 0.0299 | 0.0158 |
| +2.25 | 0.025 | 0.0145 |
| +2.50 | 0.0217 | 0.0139 |
| +2.75 | 0.0201 | 0.0141 |
| +3.00 | 0.0203 | 0.0148 |
| +3.25 | 0.0221 | 0.016 |
| +3.50 | 0.0242 | 0.0177 |
| +3.75 | 0.0249 | 0.0195 |
| +4.00 | 0.0239 | 0.0203 |
| +4.25 | 0.0221 | 0.0195 |
| +4.50 | 0.0203 | 0.0176 |
| +4.75 | 0.0187 | 0.0155 |
| +5.00 | 0.0175 | 0.0141 |
| +5.25 | 0.0166 | 0.0135 |
| +5.50 | 0.0158 | 0.0129 |
| +5.75 | 0.0149 | 0.0118 |
| +6.00 | 0.0136 | 0.0104 |
| +6.25 | 0.0121 | 0.00956 |
| +6.50 | 0.0107 | 0.00962 |
| +6.75 | 0.0099 | 0.0105 |
| +7.00 | 0.0096 | 0.0117 |
| +7.25 | 0.00933 | 0.0125 |
| +7.50 | 0.00873 | 0.0126 |
| +7.75 | 0.00793 | 0.012 |
| +8.00 | 0.00726 | 0.0112 |
| +8.25 | 0.00684 | 0.0106 |
| +8.50 | 0.00661 | 0.00998 |
| +8.75 | 0.00656 | 0.00927 |
| +9.00 | 0.00664 | 0.00863 |
| +9.25 | 0.00666 | 0.00842 |
| +9.50 | 0.00652 | 0.00859 |
| +9.75 | 0.00634 | 0.00863 |
| +10.00 | 0.0063 | 0.00844 |
| +10.25 | 0.00638 | 0.0084 |
| +10.50 | 0.0065 | 0.00863 |
| +10.75 | 0.00657 | 0.00894 |
| +11.00 | 0.00655 | 0.00924 |
| +11.25 | 0.00644 | 0.00954 |
| +11.50 | 0.00634 | 0.0102 |
| +11.75 | 0.0063 | 0.0121 |
| +12.00 | 0.00632 | 0.0149 |
| +12.25 | 0.00638 | 0.0168 |
| +12.50 | 0.00648 | 0.0166 |
| +12.75 | 0.00662 | 0.0152 |
| +13.00 | 0.0068 | 0.0135 |

| Element | Phase | Reference | Up to five most prominent maxima, in eV (height in Mb) | Misfit to the reference (%) | Shift that aligns them (eV) |
| --- | --- | --- | --- | --- | --- |
| F | SmMgScInF11 (F2) | ScF3 | +0.9 (0.324), +4.8 (0.502) | 32.8 | shapes differ |
| F | ScF3 | ScF3 | +0.4 (0.522), +2.4 (0.565), +8.0 (0.477), +10.4 (0.518), +13.1 (0.341) | the reference |  |
| F | SmF3 | ScF3 | +2.9 (1.07), +9.9 (0.525), +13.6 (0.609) | 47.2 | shapes differ |
| F | InF3 | ScF3 | +0.3 (0.549), +5.0 (0.897), +7.8 (0.54) | 45.4 | shapes differ |
| F | MgF2 | ScF3 | +5.5 (0.887), +6.7 (0.943), +9.5 (0.774), +13.5 (0.254), +16.8 (0.227) | 57.0 | shapes differ |
| Mg | SmMgScInF11 (F2) | MgF2 | +1.1 (0.41), +4.4 (0.604), +8.9 (0.187), +12.7 (0.163) | 33.0 | shapes differ |
| Mg | MgF2 | MgF2 | +1.4 (0.483), +5.8 (0.551), +12.6 (0.165), +15.3 (0.143) | the reference |  |
| Sc | SmMgScInF11 (F2) | ScF3 | -0.2 (0.153) | 15.9 | shapes differ |
| Sc | ScF3 | ScF3 | +2.0 (0.125) | the reference |  |
| In | SmMgScInF11 (F2) | InF3 | -0.1 (0.0712), +3.7 (0.0249) | 32.7 | shapes differ |
| In | InF3 | InF3 | +0.6 (0.0979), +4.0 (0.0203), +7.4 (0.0127), +12.3 (0.017) | the reference |  |

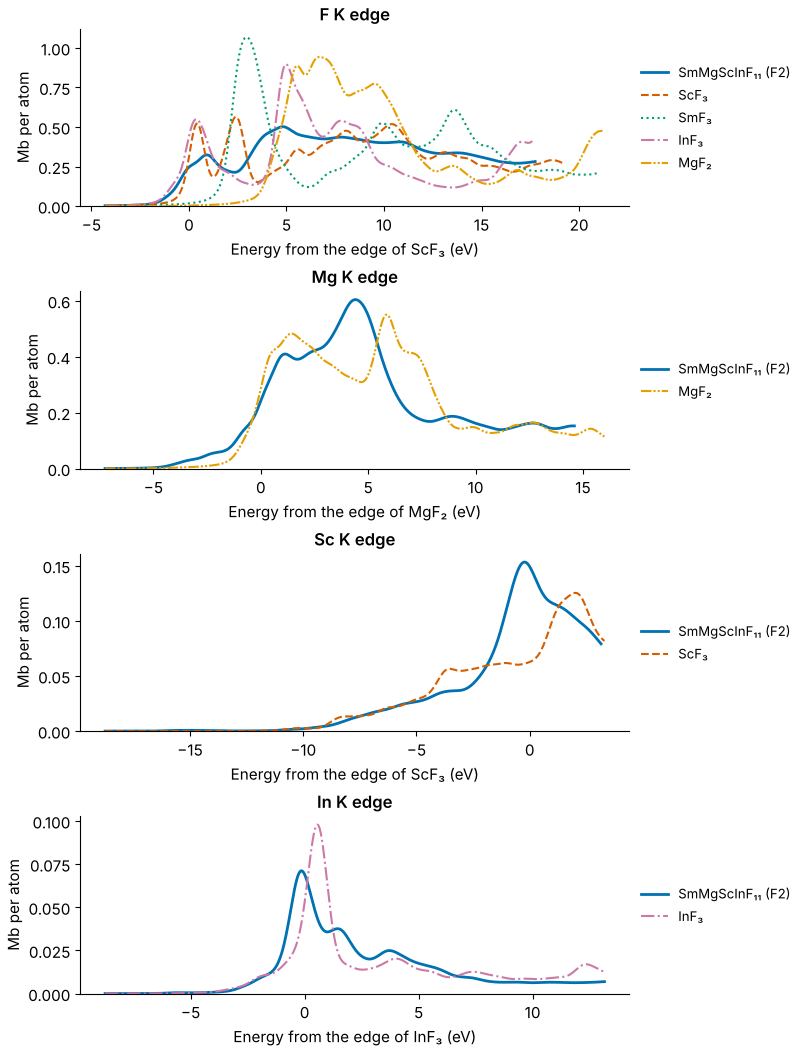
The K edges of a powder of SmMgScInF11 (F2) and of its competing phases, with a whole core hole, in r²SCAN. Lines are broadened by a Gaussian of 0.7 eV and a Lorentzian of 0.4 eV. The hole's lifetime isn't included, and would blur a heavy element's edge much more.

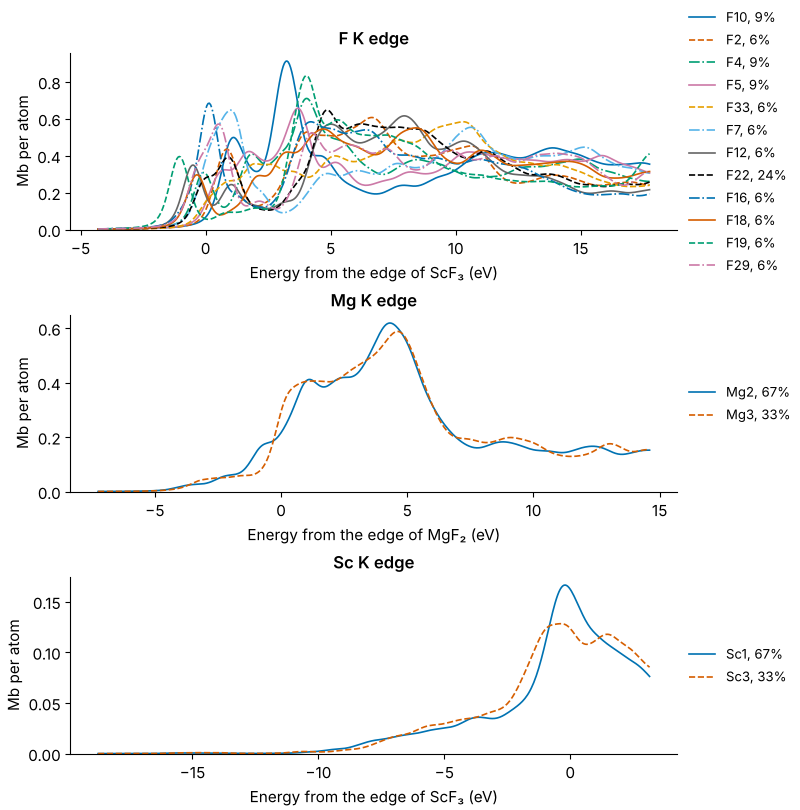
The K edges of single sites of SmMgScInF11 (F2-67), each with the share of the element's atoms that it stands for.

### Wall times

Each is the whole time from the start to the converged result. Like runs can differ several times over from one machine to another.

```
VASP, r²SCAN, ground state, a hole in F2's 1s and its K edge, SmMgScInF11 (F2-67), 90 atoms, 450 eV, 2×2×1 k-points, then 992 bands on 3×3×2: 33.2 min on 16 virtual CPU cores (AMD EPYC)
VASP, r²SCAN, ground state, a hole in F4's 1s and its K edge, SmMgScInF11 (F2-67), 90 atoms, 450 eV, 2×2×1 k-points, then 992 bands on 3×3×2: 27.9 min on 16 virtual CPU cores (Intel(R) Xeon(R) Processor)
VASP, r²SCAN, ground state, a hole in F5's 1s and its K edge, SmMgScInF11 (F2-67), 90 atoms, 450 eV, 2×2×1 k-points, then 992 bands on 3×3×2: 32.3 min on 16 virtual CPU cores (AMD EPYC)
VASP, r²SCAN, ground state, a hole in F7's 1s and its K edge, SmMgScInF11 (F2-67), 90 atoms, 450 eV, 2×2×1 k-points, then 992 bands on 3×3×2: 22.8 min on 16 virtual CPU cores (Intel(R) Xeon(R) Processor)
VASP, r²SCAN, ground state, a hole in F10's 1s and its K edge, SmMgScInF11 (F2-67), 90 atoms, 450 eV, 2×2×1 k-points, then 992 bands on 3×3×2: 23.3 min on 16 virtual CPU cores (AMD EPYC)
VASP, r²SCAN, ground state, a hole in F12's 1s and its K edge, SmMgScInF11 (F2-67), 90 atoms, 450 eV, 2×2×1 k-points, then 992 bands on 3×3×2: 35.0 min on 16 virtual CPU cores (AMD EPYC)
VASP, r²SCAN, ground state, a hole in F16's 1s and its K edge, SmMgScInF11 (F2-67), 90 atoms, 450 eV, 2×2×1 k-points, then 992 bands on 3×3×2: 31.3 min on 16 virtual CPU cores (AMD EPYC)
VASP, r²SCAN, ground state, a hole in F18's 1s and its K edge, SmMgScInF11 (F2-67), 90 atoms, 450 eV, 2×2×1 k-points, then 992 bands on 3×3×2: 24.6 min on 16 virtual CPU cores (Intel(R) Xeon(R) Processor)
VASP, r²SCAN, ground state, a hole in F19's 1s and its K edge, SmMgScInF11 (F2-67), 90 atoms, 450 eV, 2×2×1 k-points, then 992 bands on 3×3×2: 39.6 min on 16 virtual CPU cores (AMD EPYC)
VASP, r²SCAN, ground state, a hole in F22's 1s and its K edge, SmMgScInF11 (F2-67), 90 atoms, 450 eV, 2×2×1 k-points, then 992 bands on 3×3×2: 32.6 min on 16 virtual CPU cores (AMD EPYC)
VASP, r²SCAN, ground state, a hole in F29's 1s and its K edge, SmMgScInF11 (F2-67), 90 atoms, 450 eV, 2×2×1 k-points, then 992 bands on 3×3×2: 29.5 min on 16 virtual CPU cores (AMD EPYC)
VASP, r²SCAN, ground state, a hole in F33's 1s and its K edge, SmMgScInF11 (F2-67), 90 atoms, 450 eV, 2×2×1 k-points, then 992 bands on 3×3×2: 33.1 min on 16 virtual CPU cores (Intel(R) Xeon(R) Processor @ 2.80GHz)
VASP, r²SCAN, ground state, a hole in Mg2's 1s and its K edge, SmMgScInF11 (F2-67), 90 atoms, 450 eV, 2×2×1 k-points, then 1008 bands on 3×3×2: 26.0 min on 16 virtual CPU cores (AMD EPYC)
VASP, r²SCAN, ground state, a hole in Mg3's 1s and its K edge, SmMgScInF11 (F2-67), 90 atoms, 450 eV, 2×2×1 k-points, then 1008 bands on 3×3×2: 20.8 min on 16 virtual CPU cores (AMD EPYC)
VASP, r²SCAN, ground state, a hole in Sc1's 1s and its K edge, SmMgScInF11 (F2-67), 90 atoms, 450 eV, 2×2×1 k-points, then 992 bands on 3×3×2: 50.6 min on 16 virtual CPU cores (AMD EPYC)
VASP, r²SCAN, ground state, a hole in Sc3's 1s and its K edge, SmMgScInF11 (F2-67), 90 atoms, 450 eV, 2×2×1 k-points, then 992 bands on 3×3×2: 20.8 min on 16 virtual CPU cores (Intel(R) Xeon(R) Processor)
VASP, r²SCAN, ground state, a hole in In1's 1s and its K edge, SmMgScInF11 (F2-67), 90 atoms, 450 eV, 2×2×1 k-points, then 1008 bands on 3×3×2: 32.8 min on 16 virtual CPU cores (AMD EPYC)
VASP, r²SCAN, ground state, a hole in F1's 1s and its K edge, ScF3, 48 atoms, 450 eV, 2×2×2 k-points, then 576 bands on 3×3×3: 7.8 min on 16 virtual CPU cores (AMD EPYC)
VASP, r²SCAN, ground state, a hole in Sc1's 1s and its K edge, ScF3, 48 atoms, 450 eV, 2×2×2 k-points, then 576 bands on 3×3×3: 9.0 min on 16 virtual CPU cores (AMD EPYC)
VASP, r²SCAN, ground state, a hole in F2's 1s and its K edge, SmF3, 64 atoms, 450 eV, 2×2×2 k-points, then 720 bands on 3×3×3: 13.4 min on 16 virtual CPU cores (AMD EPYC)
VASP, r²SCAN, ground state, a hole in F1's 1s and its K edge, InF3, 48 atoms, 450 eV, 2×2×2 k-points, then 528 bands on 3×3×3: 6.5 min on 16 virtual CPU cores (AMD EPYC)
VASP, r²SCAN, ground state, a hole in In1's 1s and its K edge, InF3, 48 atoms, 450 eV, 2×2×2 k-points, then 528 bands on 3×3×3: 14.3 min on 16 virtual CPU cores (AMD EPYC)
VASP, r²SCAN, ground state, a hole in F1's 1s and its K edge, MgF2, 48 atoms, 450 eV, 3×3×3 k-points, then 432 bands on 4×4×4: 5.5 min on 16 virtual CPU cores (Intel(R) Xeon(R) Processor)
VASP, r²SCAN, ground state, a hole in Mg1's 1s and its K edge, MgF2, 48 atoms, 450 eV, 3×3×3 k-points, then 432 bands on 4×4×4: 8.7 min on 16 virtual CPU cores (Intel(R) Xeon(R) Processor @ 2.80GHz)
```

## Band edges against the vacuum of SmMgScInF₁₁, polymorph F2

### Set-up

The slabs are cut from F2-67, the ordering of polymorph F2 that stands for the most weight at 300 K, 94%. The slabs are those of the surface energies, with the same indices.

A crystal's levels have no zero of their own, so a slab ties them to the vacuum. A thin slab's own levels are moved by its faces and by confinement, so the crystal's edges are carried into it instead, by the potential at the cores of the atoms in its middle. The ionisation energy runs from the valence top to the vacuum, and the electron affinity from the conduction bottom. Both depend on the face, through its dipole.

### The crystal

In r²SCAN+rVV10 on a 4×4×2 mesh, VASP printed the potential at each atom's core, and the levels at the k-points of the two edges:

```
 average (electrostatic) potential at core
       1-119.7087       2-119.3387       3-120.5548       4-120.5908       5-120.3446
       6-120.2496       7-120.2538       8-120.0165       9-120.1499      10-119.9523
      11-120.0767      12-119.9336      13-119.5377      14-120.5312      15-120.5301
      16-120.2946      17-120.2903      18-120.3333      19-119.8205      20-120.2789
      21-120.4722      22-120.4628      23-119.8669      24-120.4215      25-120.4758
      26-120.5795      27-120.5482      28-120.5463      29-120.0349      30-120.3391
      31-119.9121      32-120.4775      33-120.0317      34 -40.7273      35 -40.6512
      36 -40.9635      37-105.9833      38-106.0456      39-106.1230      40 -81.5742
      41 -81.6235      42 -81.5607      43 -39.4589      44 -39.5812      45 -39.5392

 k-point    13 :       0.5000    0.0000    0.5000
  band No.  band energies     occupation 
    169      -1.6388      2.00000
    170      -1.5712      2.00000
    171      -1.4616      2.00000
    172       5.6144      0.00000
    173       5.7006      0.00000
    174       5.7896      0.00000

 k-point     1 :       0.0000    0.0000    0.0000
  band No.  band energies     occupation 
    169      -1.5606      2.00000
    170      -1.5416      2.00000
    171      -1.4778      2.00000
    172       4.5844      0.00000
    173       5.4489      0.00000
    174       5.5497      0.00000
```

The highest filled level is −1.462 eV and the lowest empty one 4.584, on the crystal's own zero. The band structure of this state, which has more k-points and is given with its DFT results, found its top 0.000 eV above the mesh's, so at −1.462 eV, and a gap of 6.047.

### The (010) face

The slab has 90 atoms in 2 repeats of the crystal, and as cut is 12.7 Å thick. No thicker one was run in DFT.

This is VASP's electrostatic energy of an electron, averaged over planes, on the slab's own zero. Each pair is a height above the slab's middle in Å and the energy in eV.

```
−13.60 5.241; −13.10 5.241; −12.60 5.241; −12.10 5.241; −11.60 5.241; −11.10 5.241; −10.60 5.241; −10.10 5.242; −9.60 5.242; −9.10 5.242; −8.60 5.241; −8.10 5.234; −7.60 5.188; −7.10 4.871; −6.60 2.249; −6.10 −1.951; −5.60 −3.048; −5.10 −9.155; −4.60 −3.723; −4.10 −0.202; −3.60 −0.656; −3.10 0.270; −2.60 −1.314; −2.10 −6.205; −1.60 −12.758; −1.10 −4.396; −0.60 −2.010; −0.10 0.696; 0.40 −2.442; 0.90 −2.840; 1.40 −8.859; 1.90 −9.876; 2.40 −3.077; 2.90 −3.507; 3.40 −1.631; 3.90 −3.314; 4.40 −4.091; 4.90 −10.961; 5.40 −12.373; 5.90 −4.615; 6.40 −2.558; 6.90 1.678; 7.40 2.413; 7.90 2.517; 8.40 2.533; 8.90 2.536; 9.40 2.537; 9.90 2.537; 10.40 2.538; 10.90 2.538; 11.40 2.538; 11.90 2.538; 12.40 2.539; 12.90 2.539; 13.40 2.539
```

The vacuum level, read 1.5 Å from the cell's edge, is 5.241 eV below the slab and 2.539 above it. It changes by 0.000 eV over the next 0.7 Å inward.

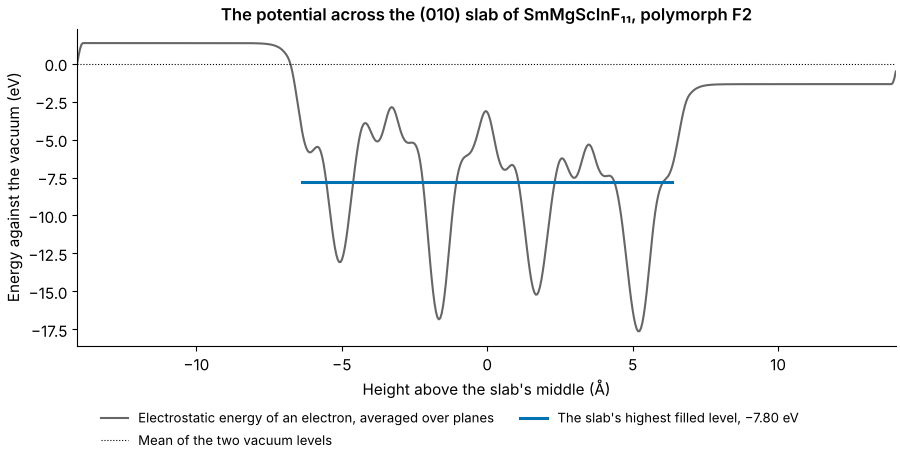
The potential across the (010) slab in r²SCAN+rVV10, with the slab's own highest filled level. The step at the cell's edge is the dipole correction.

VASP printed the potential at each atom's core, and the levels at the k-points of the slab's highest filled one and its lowest empty one:

```
 average (electrostatic) potential at core
       1-121.8132       2-122.4217       3-122.0353       4-122.5550       5-122.1838
       6-122.6086       7-122.1657       8-122.9302       9-123.4828      10-123.0340
      11-122.8291      12-122.4507      13-122.8883      14-123.5906      15-123.3953
      16-122.8612      17-122.9615      18-124.1406      19-124.1285      20-123.7799
      21-123.4677      22-123.5623      23-123.7278      24-123.6429      25-123.6685
      26-123.8306      27-123.5221      28-123.8826      29-123.6633      30-124.5679
      31-124.5850      32-124.6366      33-124.6882      34-124.4742      35-124.9380
      36-124.7650      37-124.9117      38-124.7401      39-124.6589      40-124.3280
      41-124.7702      42-125.2764      43-124.7490      44-124.7886      45-124.5591
      46-125.3790      47-125.8931      48-125.9164      49-125.9145      50-125.7666
      51-125.5642      52-125.7280      53-125.9668      54-126.0315      55-125.2566
      56-125.7222      57-125.8591      58-125.5689      59-125.8523      60-125.0894
      61-125.9795      62-125.9337      63-125.3388      64-125.2744      65-124.7986
      66-124.8729      67 -43.5244      68 -43.8184      69 -44.6327      70 -45.6730
      71 -45.6478      72 -46.2952      73-109.0833      74-109.2968      75-109.6056
      76-110.8957      77-111.6694      78-111.3387      79 -84.6481      80 -85.2598
      81 -85.0453      82 -86.4218      83 -86.9740      84 -87.2652      85 -42.5033
      86 -42.2882      87 -43.0297      88 -44.6833      89 -44.6212      90 -45.4689

 k-point     1 :       0.0000    0.0000    0.0000
  band No.  band energies     occupation 
    340      -4.2117      2.00000
    341      -4.1868      2.00000
    342      -3.9072      2.00000
    343      -1.1227      0.00000
    344       0.0490      0.00000
    345       0.1185      0.00000
```

The potential at each atom's core, in eV, is compared with that at the same site of the crystal. The atoms marked as inner give the shift between the two zeros, and the others show how far the face's influence reaches.

| Atom | Height (Å) | In the slab | In the crystal | Shift | Inner |
| --- | --- | --- | --- | --- | --- |
| F 5 | −6.27 | −122.184 | −120.077 | −2.107 |  |
| F 1 | −6.24 | −121.813 | −120.032 | −1.781 |  |
| F 3 | −6.22 | −122.035 | −120.290 | −1.745 |  |
| F 2 | −6.21 | −122.422 | −120.478 | −1.944 |  |
| F 4 | −6.15 | −122.555 | −120.463 | −2.092 |  |
| F 10 | −5.38 | −123.034 | −120.035 | −2.999 |  |
| F 7 | −5.21 | −122.166 | −119.339 | −2.827 |  |
| F 8 | −5.20 | −122.930 | −119.934 | −2.997 |  |
| Mg 67 | −5.19 | −43.524 | −40.651 | −2.873 |  |
| Mg 68 | −5.18 | −43.818 | −40.727 | −3.091 |  |
| Sm 85 | −5.13 | −42.503 | −39.581 | −2.922 |  |
| Sm 86 | −5.13 | −42.288 | −39.459 | −2.829 |  |
| F 6 | −5.00 | −122.609 | −119.709 | −2.900 |  |
| In 79 | −4.99 | −84.648 | −81.561 | −3.087 |  |
| F 11 | −4.98 | −122.829 | −119.867 | −2.962 |  |
| Sc 73 | −4.98 | −109.083 | −106.046 | −3.038 |  |
| F 12 | −4.96 | −122.451 | −119.538 | −2.913 |  |
| F 9 | −4.91 | −123.483 | −120.421 | −3.061 |  |
| F 13 | −3.81 | −122.888 | −119.952 | −2.936 |  |
| F 14 | −3.73 | −123.591 | −120.472 | −3.118 |  |
| F 17 | −3.71 | −122.962 | −120.333 | −2.628 |  |
| F 16 | −3.69 | −122.861 | −120.250 | −2.612 |  |
| F 15 | −3.69 | −123.395 | −120.476 | −2.919 |  |
| F 18 | −2.93 | −124.141 | −120.531 | −3.609 |  |
| F 19 | −2.88 | −124.129 | −120.548 | −3.580 |  |
| F 21 | −2.86 | −123.468 | −120.345 | −3.123 |  |
| F 20 | −2.84 | −123.780 | −120.555 | −3.225 |  |
| F 22 | −1.75 | −123.562 | −119.912 | −3.650 | yes |
| F 23 | −1.75 | −123.728 | −120.295 | −3.433 | yes |
| F 24 | −1.74 | −123.643 | −120.150 | −3.493 | yes |
| Sc 74 | −1.70 | −109.297 | −105.983 | −3.314 | yes |
| Sm 87 | −1.68 | −43.030 | −39.539 | −3.490 | yes |
| Sc 75 | −1.68 | −109.606 | −106.123 | −3.483 | yes |
| F 25 | −1.68 | −123.668 | −120.254 | −3.415 | yes |
| Mg 69 | −1.67 | −44.633 | −40.964 | −3.669 | yes |
| F 26 | −1.67 | −123.831 | −120.339 | −3.492 | yes |
| In 80 | −1.66 | −85.260 | −81.624 | −3.636 | yes |
| In 81 | −1.66 | −85.045 | −81.574 | −3.471 | yes |
| F 27 | −1.60 | −123.522 | −119.820 | −3.702 | yes |
| F 28 | −1.59 | −123.883 | −120.279 | −3.604 | yes |
| F 29 | −1.30 | −123.663 | −120.016 | −3.647 | yes |
| F 30 | −0.63 | −124.568 | −120.591 | −3.977 | yes |
| F 31 | −0.59 | −124.585 | −120.579 | −4.005 | yes |
| F 32 | −0.44 | −124.637 | −120.546 | −4.090 | yes |
| F 33 | −0.39 | −124.688 | −120.530 | −4.158 | yes |
| F 34 | 0.39 | −124.474 | −120.032 | −4.442 | yes |
| F 35 | 0.42 | −124.938 | −120.478 | −4.460 | yes |
| F 36 | 0.48 | −124.765 | −120.290 | −4.475 | yes |
| F 37 | 0.48 | −124.912 | −120.463 | −4.449 | yes |
| F 38 | 0.63 | −124.740 | −120.077 | −4.663 | yes |
| F 39 | 1.39 | −124.659 | −119.709 | −4.950 | yes |
| F 40 | 1.49 | −124.328 | −119.339 | −4.989 | yes |
| F 41 | 1.63 | −124.770 | −119.934 | −4.837 | yes |
| Mg 70 | 1.68 | −45.673 | −40.651 | −5.022 | yes |
| Sm 88 | 1.69 | −44.683 | −39.581 | −5.102 | yes |
| F 42 | 1.70 | −125.276 | −120.421 | −4.855 | yes |
| Sc 76 | 1.71 | −110.896 | −106.046 | −4.850 | yes |
| Sm 89 | 1.71 | −44.621 | −39.459 | −5.162 | yes |
| In 82 | 1.71 | −86.422 | −81.561 | −4.861 | yes |
| F 43 | 1.72 | −124.749 | −120.035 | −4.714 | yes |
| Mg 71 | 1.75 | −45.648 | −40.727 | −4.920 | yes |
| F 44 | 1.81 | −124.789 | −119.867 | −4.922 | yes |
| F 45 | 1.95 | −124.559 | −119.538 | −5.021 | yes |
| F 47 | 3.00 | −125.893 | −120.472 | −5.421 |  |
| F 48 | 3.02 | −125.916 | −120.476 | −5.441 |  |
| F 46 | 3.03 | −125.379 | −119.952 | −5.427 |  |
| F 49 | 3.09 | −125.915 | −120.250 | −5.665 |  |
| F 50 | 3.09 | −125.767 | −120.333 | −5.433 |  |
| F 51 | 3.79 | −125.564 | −120.531 | −5.033 |  |
| F 52 | 3.83 | −125.728 | −120.548 | −5.180 |  |
| F 53 | 3.94 | −125.967 | −120.555 | −5.412 |  |
| F 54 | 3.96 | −126.031 | −120.345 | −5.687 |  |
| Sc 78 | 5.02 | −111.339 | −106.123 | −5.216 |  |
| In 83 | 5.04 | −86.974 | −81.624 | −5.350 |  |
| Sc 77 | 5.06 | −111.669 | −105.983 | −5.686 |  |
| F 61 | 5.11 | −125.980 | −120.279 | −5.701 |  |
| In 84 | 5.12 | −87.265 | −81.574 | −5.691 |  |
| F 55 | 5.14 | −125.257 | −119.912 | −5.345 |  |
| F 60 | 5.15 | −125.089 | −119.820 | −5.269 |  |
| Sm 90 | 5.17 | −45.469 | −39.539 | −5.930 |  |
| Mg 72 | 5.21 | −46.295 | −40.964 | −5.332 |  |
| F 59 | 5.23 | −125.852 | −120.339 | −5.513 |  |
| F 57 | 5.26 | −125.859 | −120.150 | −5.709 |  |
| F 58 | 5.47 | −125.569 | −120.254 | −5.315 |  |
| F 62 | 5.52 | −125.934 | −120.016 | −5.917 |  |
| F 56 | 5.61 | −125.722 | −120.295 | −5.428 |  |
| F 65 | 6.26 | −124.799 | −120.546 | −4.252 |  |
| F 66 | 6.29 | −124.873 | −120.530 | −4.343 |  |
| F 64 | 6.30 | −125.274 | −120.579 | −4.695 |  |
| F 63 | 6.35 | −125.339 | −120.591 | −4.748 |  |

The 36 inner atoms' mean shift is −4.234 eV, with a scatter of 0.105 about a slope that, if it went on, would drop 2.68 eV from the middle to a side.

No band edges are taken from this face, since its two sides differ, and its middle holds a field of about 0.4 V/Å, in a slab 13 Å thick. Its own highest filled level lies 9.15 and 6.45 eV under the vacuum below and above.

### The (001) face

The slab has 45 atoms in 1 repeat of the crystal, and as cut is 15.4 Å thick. No thicker one was run in DFT.

This is VASP's electrostatic energy of an electron, averaged over planes, on the slab's own zero. Each pair is a height above the slab's middle in Å and the energy in eV.

```
−14.95 4.915; −14.45 4.915; −13.95 4.915; −13.45 4.915; −12.95 4.915; −12.45 4.915; −11.95 4.915; −11.45 4.915; −10.95 4.915; −10.45 4.915; −9.95 4.914; −9.45 4.908; −8.95 4.873; −8.45 4.624; −7.95 2.511; −7.45 −1.758; −6.95 −4.005; −6.45 −7.889; −5.95 −4.386; −5.45 −6.064; −4.95 −8.439; −4.45 −2.280; −3.95 −1.708; −3.45 −1.043; −2.95 −4.072; −2.45 −7.662; −1.95 −3.220; −1.45 −3.586; −0.95 −3.716; −0.45 −4.293; 0.05 −2.669; 0.55 −5.436; 1.05 −2.489; 1.55 −1.737; 2.05 −4.834; 2.55 −4.513; 3.05 −2.354; 3.55 −7.841; 4.05 −4.580; 4.55 −1.308; 5.05 −2.751; 5.55 −2.235; 6.05 −6.582; 6.55 −6.588; 7.05 −4.838; 7.55 −5.350; 8.05 −2.174; 8.55 3.261; 9.05 4.038; 9.55 4.149; 10.05 4.167; 10.55 4.171; 11.05 4.172; 11.55 4.173; 12.05 4.173; 12.55 4.173; 13.05 4.173; 13.55 4.173; 14.05 4.173; 14.55 4.173; 15.05 4.173
```

The vacuum level, read 1.5 Å from the cell's edge, is 4.915 eV below the slab and 4.173 above it. It changes by 0.000 eV over the next 0.7 Å inward.

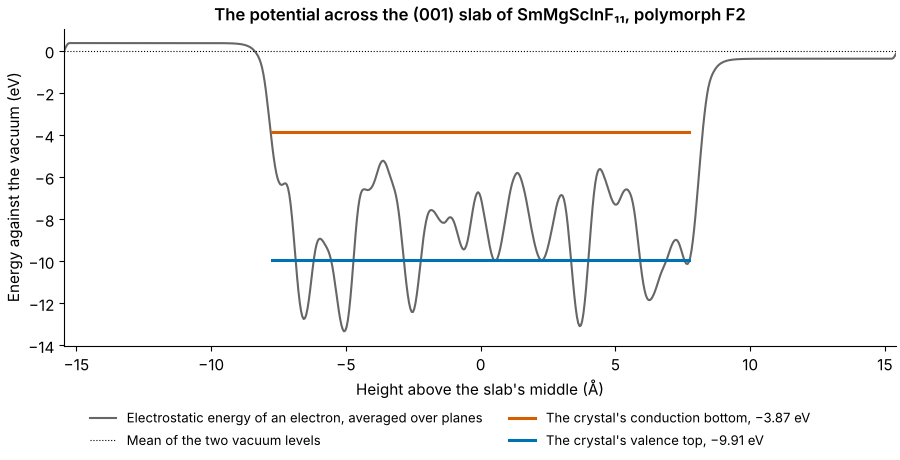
The potential across the (001) slab in r²SCAN+rVV10, with the crystal's band edges placed on it. The step at the cell's edge is the dipole correction.

VASP printed the potential at each atom's core, and the levels at the k-points of the slab's highest filled one and its lowest empty one:

```
 average (electrostatic) potential at core
       1-123.4231       2-122.4920       3-124.4397       4-124.5333       5-123.9034
       6-124.1178       7-123.3003       8-124.2464       9-124.4404      10-124.4530
      11-124.1700      12-123.5677      13-124.1006      14-124.5115      15-123.8813
      16-124.4691      17-123.8674      18-123.6675      19-123.9728      20-124.0048
      21-124.4365      22-124.2202      23-124.4649      24-123.5369      25-124.2655
      26-123.8322      27-124.0630      28-124.4397      29-124.7045      30-124.7576
      31-124.2587      32-122.8235      33-124.1928      34 -45.3900      35 -44.7995
      36 -44.6756      37-109.3769      38-110.0046      39-109.7492      40 -85.7380
      41 -85.5576      42 -86.3131      43 -43.5035      44 -43.4296      45 -43.4510

 k-point     1 :       0.0000    0.0000    0.0000
  band No.  band energies     occupation 
    169      -5.0399      2.00000
    170      -4.9335      2.00000
    171      -4.7341      2.00000
    172      -0.0231      0.00000
    173       0.4791      0.00000
    174       1.7495      0.00000
```

The potential at each atom's core, in eV, is compared with that at the same site of the crystal. The atoms marked as inner give the shift between the two zeros, and the others show how far the face's influence reaches.

| Atom | Height (Å) | In the slab | In the crystal | Shift | Inner |
| --- | --- | --- | --- | --- | --- |
| F 2 | −7.60 | −122.492 | −120.421 | −2.071 |  |
| F 1 | −7.47 | −123.423 | −120.035 | −3.388 |  |
| F 5 | −6.67 | −123.903 | −119.820 | −4.083 |  |
| F 3 | −6.59 | −124.440 | −120.530 | −3.910 |  |
| Sc 37 | −6.49 | −109.377 | −106.046 | −3.331 |  |
| Mg 34 | −6.42 | −45.390 | −40.964 | −4.426 |  |
| F 4 | −5.63 | −124.533 | −120.531 | −4.002 |  |
| In 40 | −5.12 | −85.738 | −81.624 | −4.114 |  |
| F 7 | −5.06 | −123.300 | −119.934 | −3.367 |  |
| F 6 | −5.04 | −124.118 | −120.472 | −3.646 |  |
| F 8 | −4.93 | −124.246 | −120.463 | −3.784 |  |
| F 9 | −4.08 | −124.440 | −120.279 | −4.162 |  |
| Mg 35 | −3.84 | −44.800 | −40.727 | −4.072 |  |
| F 10 | −3.21 | −124.453 | −120.295 | −4.158 |  |
| F 11 | −2.69 | −124.170 | −120.333 | −3.837 | yes |
| F 12 | −2.55 | −123.568 | −119.538 | −4.030 | yes |
| F 13 | −2.53 | −124.101 | −120.290 | −3.810 | yes |
| In 41 | −2.25 | −85.558 | −81.574 | −3.983 | yes |
| F 14 | −1.34 | −124.511 | −120.591 | −3.921 | yes |
| Sm 43 | −1.08 | −43.504 | −39.581 | −3.922 | yes |
| F 15 | −0.61 | −123.881 | −120.016 | −3.865 | yes |
| F 16 | −0.60 | −124.469 | −120.555 | −3.914 | yes |
| F 17 | 0.25 | −123.867 | −119.952 | −3.915 | yes |
| F 18 | 0.53 | −123.668 | −119.709 | −3.959 | yes |
| Sm 44 | 0.66 | −43.430 | −39.539 | −3.890 | yes |
| F 19 | 0.78 | −123.973 | −120.077 | −3.896 | yes |
| F 20 | 1.96 | −124.005 | −120.150 | −3.855 | yes |
| Sm 45 | 2.24 | −43.451 | −39.459 | −3.992 | yes |
| F 21 | 2.27 | −124.436 | −120.579 | −3.857 | yes |
| F 22 | 2.59 | −124.220 | −120.345 | −3.876 | yes |
| Sc 38 | 3.61 | −110.005 | −105.983 | −4.021 |  |
| F 24 | 3.61 | −123.537 | −119.339 | −4.198 |  |
| F 23 | 3.68 | −124.465 | −120.250 | −4.215 |  |
| F 25 | 3.87 | −124.266 | −120.032 | −4.234 |  |
| F 26 | 4.83 | −123.832 | −120.254 | −3.578 |  |
| Mg 36 | 4.83 | −44.676 | −40.651 | −4.024 |  |
| F 27 | 5.24 | −124.063 | −120.339 | −3.724 |  |
| F 29 | 5.81 | −124.704 | −120.476 | −4.229 |  |
| F 30 | 6.09 | −124.758 | −120.478 | −4.280 |  |
| F 28 | 6.22 | −124.440 | −119.867 | −4.573 |  |
| Sc 39 | 6.58 | −109.749 | −106.123 | −3.626 |  |
| In 42 | 7.08 | −86.313 | −81.561 | −4.752 |  |
| F 32 | 7.61 | −122.823 | −119.912 | −2.911 |  |
| F 31 | 7.82 | −124.259 | −120.546 | −3.712 |  |
| F 33 | 7.93 | −124.193 | −120.548 | −3.645 |  |

The 16 inner atoms' mean shift is −3.908 eV, with a scatter of 0.058 about a slope that, if it went on, would drop 0.02 eV from the middle to a side.

So the crystal's valence top lies at −1.462 + (−3.908) = −5.370 eV on the slab's zero. The ionisation energy is 4.544 − (−5.370) = 9.914 eV, as the mean of 10.29 below and 9.54 above. The electron affinity is that less the gap, 9.914 − 6.047 = 3.867 eV.

To test the mesh, the slab's starting geometry is run on 3×2×1 and on 4×3×1. The cores' potentials and the planar averages, on each in turn:

```
 average (electrostatic) potential at core
       1-123.2389       2-122.2304       3-124.3559       4-124.4550       5-123.8042
       6-124.1031       7-123.1990       8-124.1819       9-124.2994      10-124.3548
      11-124.1820      12-123.5994      13-124.0811      14-124.5518      15-123.9791
      16-124.5191      17-123.9315      18-123.7513      19-124.0111      20-124.0514
      21-124.5181      22-124.2679      23-124.5349      24-123.5861      25-124.3702
      26-123.9813      27-124.1709      28-124.6518      29-124.8673      30-124.9193
      31-124.3224      32-122.9748      33-124.3485      34 -45.4344      35 -45.0444
      36 -45.0877      37-109.3702      38-110.3073      39-110.1235      40 -85.7917
      41 -85.5960      42 -86.6076      43 -43.5386      44 -43.4856      45 -43.6293

−13.95 5.259; −12.45 5.254; −10.95 5.245; −9.45 5.217; −7.95 0.618; −6.45 −6.527; −4.95 −7.245; −3.45 −1.412; −1.95 −3.263; −0.45 −4.358; 1.05 −2.555; 2.55 −4.532; 4.05 −5.417; 5.55 −2.271; 7.05 −5.471; 8.55 2.128; 10.05 4.060; 11.55 4.048; 13.05 4.040; 14.55 4.039

 average (electrostatic) potential at core
       1-123.2523       2-122.2423       3-124.3690       4-124.4675       5-123.8179
       6-124.1156       7-123.2106       8-124.1936       9-124.3111      10-124.3666
      11-124.1938      12-123.6112      13-124.0928      14-124.5626      15-123.9897
      16-124.5296      17-123.9409      18-123.7597      19-124.0197      20-124.0552
      21-124.5227      22-124.2723      23-124.5356      24-123.5886      25-124.3705
      26-123.9751      27-124.1645      28-124.6431      29-124.8583      30-124.9100
      31-124.3076      32-122.9582      33-124.3335      34 -45.4473      35 -45.0553
      36 -45.0831      37-109.3836      38-110.3069      39-110.1120      40 -85.8034
      41 -85.6066      42 -86.5931      43 -43.5487      44 -43.4943      45 -43.6352

−13.95 5.251; −12.45 5.247; −10.95 5.238; −9.45 5.211; −7.95 0.613; −6.45 −6.531; −4.95 −7.248; −3.45 −1.415; −1.95 −3.266; −0.45 −4.360; 1.05 −2.557; 2.55 −4.534; 4.05 −5.417; 5.55 −2.269; 7.05 −5.467; 8.55 2.134; 10.05 4.070; 11.55 4.059; 13.05 4.051; 14.55 4.050
```

The vacuum level less the inner cores' mean is 4.649 − (−106.606) = 111.255 eV on the first, and 4.651 − (−106.615) = 111.266 on the second.

At each point of the relaxation the driver returned the mean vacuum level and the held cores' mean potential, in eV.

| Point | Vacuum | Cores | Difference |
| --- | --- | --- | --- |
| 1 | 4.649 | −106.606 | 111.255 |
| 2 | 4.548 | −106.543 | 111.091 |
| 3 | 4.544 | −106.551 | 111.095 |

For both energies the error in eV is 0.058 for the inner cores' scatter, 0.025 for the field inside, 0.004 for the last step of the relaxation and 0.011 for the mesh, which combine as √(0.058² + 0.025² + 0.004² + 0.011²) = 0.064. The slab's highest filled level lies 0.64 eV above the crystal's valence top. Within the atoms' spheres it is 98% F p, with 96% on the 36% of the atoms that lie within 2.5 Å of the outermost. The slab's lowest empty level lies 0.70 eV below the crystal's conduction bottom. Within the atoms' spheres it is 60% In s, 25% F p and 6% F s, with 98% on the 36% of the atoms that lie within 2.5 Å of the outermost.

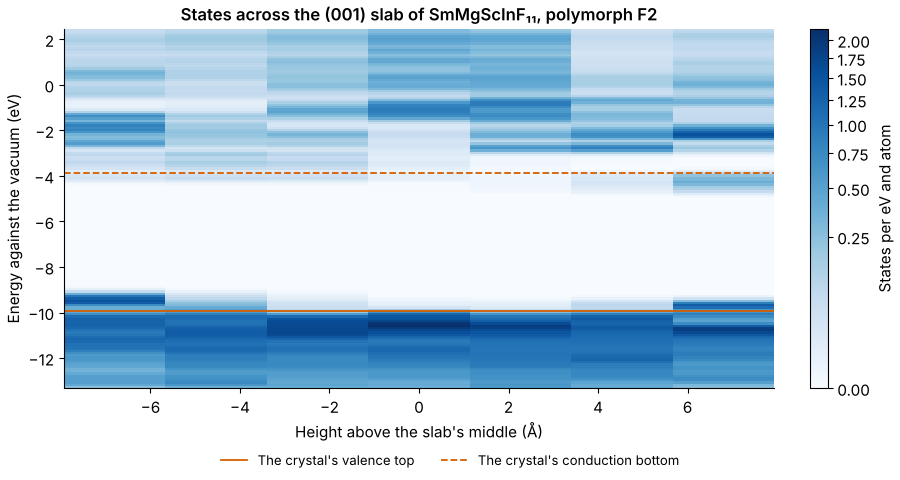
The density of states in slices across the (001) slab in r²SCAN+rVV10, counting only what lies within the atoms' spheres, with each atom shared between its two nearest slices. It comes from a 3×2×1 mesh with each level broadened by a Gaussian of 0.1 eV, so edges are blurred and a wide band can show false dips. The colour scale is stretched at its low end, so that faint states show.

These are the states per eV and atom near the edges, by slices of height in Å. Energies are in eV from the crystal's valence top.

| Energy | −7.9 to −5.7 | −5.7 to −3.4 | −3.4 to −1.1 | −1.1 to 1.1 | 1.1 to 3.4 | 3.4 to 5.7 | 5.7 to 7.9 |
| --- | --- | --- | --- | --- | --- | --- | --- |
| −2.36 | 0.485 | 0.782 | 0.748 | 0.823 | 0.944 | 0.904 | 0.580 |
| −2.16 | 0.617 | 0.878 | 0.756 | 0.931 | 0.975 | 1.221 | 0.764 |
| −1.96 | 0.577 | 0.903 | 0.836 | 1.051 | 1.019 | 1.116 | 0.907 |
| −1.76 | 0.883 | 1.152 | 1.024 | 1.171 | 1.003 | 1.016 | 0.860 |
| −1.56 | 1.052 | 1.089 | 1.003 | 1.058 | 1.004 | 1.009 | 0.876 |
| −1.36 | 1.166 | 1.091 | 1.028 | 0.944 | 1.067 | 1.072 | 0.989 |
| −1.16 | 1.117 | 1.297 | 1.442 | 1.222 | 1.284 | 1.117 | 1.196 |
| −0.96 | 0.949 | 1.367 | 1.721 | 1.564 | 1.467 | 1.193 | 1.693 |
| −0.76 | 1.181 | 1.278 | 1.718 | 1.982 | 1.824 | 1.397 | 1.863 |
| −0.56 | 1.258 | 1.056 | 1.644 | 2.044 | 1.634 | 1.222 | 0.723 |
| −0.36 | 1.271 | 1.106 | 1.507 | 1.542 | 1.145 | 1.395 | 0.530 |
| −0.16 | 0.704 | 0.888 | 0.570 | 1.226 | 0.646 | 0.878 | 0.883 |
| 0.04 | 0.395 | 0.510 | 0.090 | 0.177 | 0.068 | 0.144 | 0.631 |
| 0.24 | 0.741 | 0.292 | 0.040 | 0.008 | 0.009 | 0.094 | 1.328 |
| 0.44 | 1.517 | 0.161 | 0.020 | 0.002 | 0.002 | 0.024 | 0.275 |
| 0.64 | 0.971 | 0.050 | 0.004 | 0.000 | 0.000 | 0.000 | 0.002 |
| 0.84 | 0.071 | 0.003 | 0.000 | 0.000 | 0.000 | 0.000 | 0.000 |
| 4.64 | 0.000 | 0.000 | 0.000 | 0.000 | 0.000 | 0.000 | 0.000 |
| 4.84 | 0.000 | 0.000 | 0.000 | 0.000 | 0.000 | 0.000 | 0.000 |
| 5.04 | 0.000 | 0.000 | 0.000 | 0.000 | 0.000 | 0.000 | 0.001 |
| 5.24 | 0.000 | 0.000 | 0.000 | 0.000 | 0.000 | 0.005 | 0.067 |
| 5.44 | 0.000 | 0.000 | 0.000 | 0.000 | 0.001 | 0.013 | 0.166 |
| 5.64 | 0.003 | 0.007 | 0.006 | 0.001 | 0.001 | 0.029 | 0.396 |
| 5.84 | 0.033 | 0.067 | 0.059 | 0.008 | 0.001 | 0.021 | 0.302 |
| 6.04 | 0.007 | 0.014 | 0.012 | 0.001 | 0.000 | 0.005 | 0.074 |
| 6.24 | 0.029 | 0.064 | 0.053 | 0.006 | 0.000 | 0.000 | 0.000 |
| 6.44 | 0.070 | 0.136 | 0.102 | 0.013 | 0.001 | 0.000 | 0.000 |
| 6.64 | 0.052 | 0.099 | 0.070 | 0.009 | 0.001 | 0.000 | 0.000 |
| 6.84 | 0.087 | 0.175 | 0.106 | 0.013 | 0.011 | 0.014 | 0.003 |
| 7.04 | 0.029 | 0.045 | 0.031 | 0.016 | 0.376 | 0.534 | 0.118 |
| 7.24 | 0.320 | 0.090 | 0.121 | 0.033 | 0.493 | 0.696 | 0.148 |
| 7.44 | 0.440 | 0.133 | 0.135 | 0.024 | 0.089 | 0.134 | 0.144 |
| 7.64 | 0.280 | 0.202 | 0.260 | 0.059 | 0.362 | 0.654 | 1.346 |
| 7.84 | 0.629 | 0.230 | 0.247 | 0.055 | 0.289 | 0.563 | 1.245 |
| 8.04 | 0.745 | 0.169 | 0.044 | 0.019 | 0.143 | 0.285 | 0.668 |
| 8.24 | 0.640 | 0.134 | 0.031 | 0.057 | 0.187 | 0.134 | 0.134 |
| 8.44 | 0.513 | 0.129 | 0.149 | 0.441 | 0.627 | 0.280 | 0.077 |

### The hybrid's correction

A semilocal functional usually puts a crystal's filled levels too high and its gap too narrow. The effect of the hybrid HSE06 is found on a thin slab of 45 atoms cut on (010) and relaxed in PET-OMat, and on the crystal. Each is run in both functionals at one geometry, cutoff (500 eV) and mesh, so that those errors cancel. The slab gives the move of the valence top against the vacuum, and the crystal the change of the gap.

The thin slab in r²SCAN+rVV10, with its cycles, its levels at the two edges and its planar average:

```
       N       E                     dE             d eps       ncg     rms          rms(c)
DAV:   1    -0.467510540049E+03   -0.46751E+03   -0.70542E+00  1575   0.186E+01    0.285E+00
DAV:   2    -0.467462347255E+03    0.48193E-01   -0.10057E+00  1680   0.606E+00    0.242E+00
DAV:   3    -0.467368166643E+03    0.94181E-01   -0.22789E-01  1800   0.380E+00    0.155E+00
DAV:   4    -0.467367390816E+03    0.77583E-03   -0.42557E-02  1665   0.114E+00    0.147E+00
DAV:   5    -0.467363582351E+03    0.38085E-02   -0.78181E-03  1785   0.878E-01    0.935E-01
DAV:   6    -0.467360739265E+03    0.28431E-02   -0.84777E-03  1755   0.764E-01    0.292E-01
DAV:   7    -0.467360675903E+03    0.63362E-04   -0.34071E-03  1470   0.447E-01    0.163E-01
DAV:   8    -0.467360606146E+03    0.69756E-04   -0.72603E-04  1770   0.207E-01    0.123E-01
DAV:   9    -0.467360585426E+03    0.20720E-04   -0.87287E-05  1230   0.638E-02    0.104E-01
DAV:  10    -0.467360435039E+03    0.15039E-03   -0.13414E-04  1215   0.245E-01    0.249E-02
DAV:  11    -0.467360435635E+03   -0.59552E-06   -0.37560E-04  1605   0.112E-01    0.445E-02
DAV:  12    -0.467360428958E+03    0.66765E-05   -0.36951E-05   930   0.478E-02
   1 F= -.46736043E+03 E0= -.46736043E+03  d E =-.624960E-15

 k-point     1 :       0.0000    0.0000    0.0000
  band No.  band energies     occupation 
    169      -6.8087      2.00000
    170      -6.7590      2.00000
    171      -6.5051      2.00000
    172      -1.4943      0.00000
    173      -0.4148      0.00000
    174      -0.0193      0.00000

−10.22 2.684; −9.72 2.684; −9.22 2.684; −8.72 2.684; −8.22 2.684; −7.72 2.684; −7.22 2.685; −6.72 2.685; −6.22 2.686; −5.72 2.687; −5.22 2.687; −4.72 2.678; −4.22 2.604; −3.72 2.081; −3.22 −1.695; −2.72 −4.363; −2.22 −7.568; −1.72 −10.832; −1.22 −4.948; −0.72 −2.555; −0.22 −2.954; 0.28 −2.954; 0.78 −3.236; 1.28 −7.591; 1.78 −13.304; 2.28 −7.806; 2.78 −3.942; 3.28 0.288; 3.78 2.221; 4.28 2.452; 4.78 2.481; 5.28 2.483; 5.78 2.481; 6.28 2.479; 6.78 2.477; 7.28 2.476; 7.78 2.475; 8.28 2.475; 8.78 2.475; 9.28 2.475; 9.78 2.475; 10.28 2.475
```

The crystal in r²SCAN+rVV10:

```
       N       E                     dE             d eps       ncg     rms          rms(c)
DAV:   1    -0.473496114513E+03   -0.47350E+03   -0.67700E+00  2760   0.177E+01    0.271E+00
DAV:   2    -0.473394409556E+03    0.10170E+00   -0.69687E-01  3345   0.606E+00    0.157E+00
DAV:   3    -0.473388641450E+03    0.57681E-02   -0.10839E-01  3570   0.236E+00    0.122E+00
DAV:   4    -0.473389177439E+03   -0.53599E-03   -0.19134E-02  3360   0.117E+00    0.679E-01
DAV:   5    -0.473389266777E+03   -0.89338E-04   -0.53162E-03  3555   0.715E-01    0.152E-01
DAV:   6    -0.473389030205E+03    0.23657E-03   -0.17982E-03  3465   0.410E-01    0.122E-01
DAV:   7    -0.473388886104E+03    0.14410E-03   -0.26251E-04  3555   0.107E-01    0.741E-02
DAV:   8    -0.473388868803E+03    0.17301E-04   -0.16246E-05  1605   0.664E-02    0.378E-02
DAV:   9    -0.473388893175E+03   -0.24372E-04   -0.88901E-06  1530   0.697E-02    0.130E-02
DAV:  10    -0.473388886315E+03    0.68605E-05   -0.11219E-05  1440   0.438E-02
   1 F= -.47338889E+03 E0= -.47338889E+03  d E =-.277737E-20

 k-point     2 :       0.3333    0.0000    0.0000
  band No.  band energies     occupation 
    169      -1.6348      2.00000
    170      -1.5743      2.00000
    171      -1.4665      2.00000
    172       5.2890      0.00000
    173       5.6112      0.00000
    174       5.6442      0.00000

 k-point     1 :       0.0000    0.0000    0.0000
  band No.  band energies     occupation 
    169      -1.5632      2.00000
    170      -1.5407      2.00000
    171      -1.4806      2.00000
    172       4.5899      0.00000
    173       5.4502      0.00000
    174       5.5506      0.00000
```

The thin slab in HSE06, with its cycles, its levels at the two edges and its planar average:

```
       N       E                     dE             d eps       ncg     rms          rms(c)
DAV:   1    -0.328686709753E+03   -0.32869E+03   -0.47504E-03  1690   0.474E-01    0.147E-01
DAV:   2    -0.328686411870E+03    0.29788E-03   -0.62009E-04  1630   0.258E-01    0.983E-02
DAV:   3    -0.328686275100E+03    0.13677E-03   -0.19968E-03  1610   0.299E-01    0.552E-02
DAV:   4    -0.328686258232E+03    0.16868E-04   -0.27846E-04  1650   0.180E-01    0.748E-03
DAV:   5    -0.328686269470E+03   -0.11238E-04   -0.67008E-05  1450   0.455E-02    0.143E-02
DAV:   6    -0.328686266677E+03    0.27931E-05   -0.20407E-06   740   0.270E-02
   1 F= -.32868627E+03 E0= -.32868627E+03  d E =-.409817E-14

 k-point     1 :       0.0000    0.0000    0.0000
  band No.  band energies     occupation 
    169      -7.9485      2.00000
    170      -7.8690      2.00000
    171      -7.6405      2.00000
    172      -1.1733      0.00000
    173      -0.0803      0.00000
    174       0.6493      0.00000

−10.22 2.705; −9.72 2.705; −9.22 2.705; −8.72 2.705; −8.22 2.705; −7.72 2.704; −7.22 2.704; −6.72 2.704; −6.22 2.704; −5.72 2.704; −5.22 2.702; −4.72 2.690; −4.22 2.614; −3.72 2.084; −3.22 −1.688; −2.72 −4.351; −2.22 −7.560; −1.72 −10.834; −1.22 −4.987; −0.72 −2.606; −0.22 −3.003; 0.28 −3.012; 0.78 −3.320; 1.28 −7.664; 1.78 −13.325; 2.28 −7.832; 2.78 −3.953; 3.28 0.282; 3.78 2.215; 4.28 2.452; 4.78 2.486; 5.28 2.491; 5.78 2.491; 6.28 2.492; 6.78 2.492; 7.28 2.492; 7.78 2.492; 8.28 2.492; 8.78 2.492; 9.28 2.492; 9.78 2.492; 10.28 2.492
```

The crystal in HSE06:

```
       N       E                     dE             d eps       ncg     rms          rms(c)
DAV:   1    -0.332379209703E+03   -0.33238E+03   -0.69305E+00  3192   0.228E+01    0.312E+00
DAV:   2    -0.332381153115E+03   -0.19434E-02   -0.89970E-01  3264   0.610E+00    0.245E+00
DAV:   3    -0.332246375072E+03    0.13478E+00   -0.11302E+00  3192   0.828E+00    0.207E+00
DAV:   4    -0.332224338605E+03    0.22036E-01   -0.18467E-01  3348   0.363E+00    0.185E+00
DAV:   5    -0.332244099430E+03   -0.19761E-01   -0.23024E-02  3420   0.126E+00    0.230E+00
DAV:   6    -0.332190309895E+03    0.53790E-01   -0.21756E-01  3228   0.387E+00    0.644E-01
DAV:   7    -0.332198080602E+03   -0.77707E-02   -0.28750E-02  3228   0.115E+00    0.422E-01
DAV:   8    -0.332197920912E+03    0.15969E-03   -0.21073E-03  3444   0.424E-01    0.410E-01
DAV:   9    -0.332197654349E+03    0.26656E-03   -0.38964E-04  3264   0.191E-01    0.384E-01
DAV:  10    -0.332197519971E+03    0.13438E-03   -0.48966E-03  3084   0.556E-01    0.226E-01
DAV:  11    -0.332197828884E+03   -0.30891E-03   -0.11623E-03  3348   0.220E-01    0.263E-01
DAV:  12    -0.332197728362E+03    0.10052E-03   -0.11397E-04  3288   0.934E-02    0.261E-01
DAV:  13    -0.332197548552E+03    0.17981E-03   -0.40168E-05  2568   0.657E-02    0.240E-01
DAV:  14    -0.332196995332E+03    0.55322E-03   -0.15340E-03  3120   0.359E-01    0.844E-02
DAV:  15    -0.332197130278E+03   -0.13495E-03   -0.12550E-03  3348   0.252E-01    0.649E-02
DAV:  16    -0.332197119086E+03    0.11192E-04   -0.22797E-04  2964   0.137E-01    0.492E-02
DAV:  17    -0.332197088799E+03    0.30287E-04   -0.62203E-05  2784   0.637E-02    0.312E-02
DAV:  18    -0.332197091356E+03   -0.25577E-05   -0.25333E-05  2100   0.752E-02
   1 F= -.33219709E+03 E0= -.33219709E+03  d E =-.779802E-27

 k-point     2 :       0.3333    0.0000    0.0000
  band No.  band energies     occupation 
    169      -2.7047      2.00000
    170      -2.6466      2.00000
    171      -2.5428      2.00000
    172       5.7236      0.00000
    173       6.1317      0.00000
    174       6.3915      0.00000

 k-point     1 :       0.0000    0.0000    0.0000
  band No.  band energies     occupation 
    169      -2.6302      2.00000
    170      -2.6062      2.00000
    171      -2.5529      2.00000
    172       5.0054      0.00000
    173       5.9036      0.00000
    174       6.3129      0.00000
```

| eV | r²SCAN+rVV10 | HSE06 |
| --- | --- | --- |
| Slab (3×1×1): vacuum level | 2.580 | 2.599 |
| Slab: highest filled level | −6.505 | −7.641 |
| Slab: their difference | 9.085 | 10.240 |
| Crystal (3×2×1): highest filled level | −1.466 | −2.543 |
| Crystal: lowest empty level | 4.590 | 5.005 |
| Crystal: gap on that mesh | 6.056 | 7.548 |

HSE06 changes the ionisation energy by 10.240 − 9.085 = +1.155 eV, and the gap by +1.492 eV, to 7.54. The electron affinity therefore changes by −0.337 eV. These changes are applied to every face, which assumes that the thin slab's levels respond as the crystal's do. As a test, the thin slab's own gap goes from 5.011 to 6.468 eV, a change that differs from the crystal's by 0.035 eV. That is taken as the error of the shift, though it tests the gap and not the valence top alone.

### The alignment

| Face | Ionisation energy, r²SCAN+rVV10 (eV) | Electron affinity (eV) | Ionisation energy, shifted by HSE06 (eV) | Electron affinity (eV) |
| --- | --- | --- | --- | --- |
| (001) | 9.91 | 3.87 | 11.07 | 3.53 |

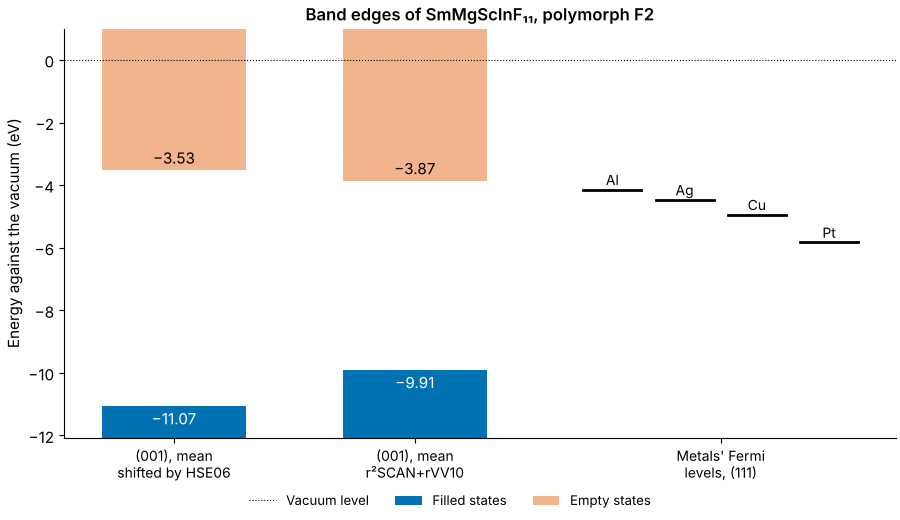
The band edges against the vacuum, face by face, beside the Fermi levels of metals as calculated in r²SCAN+rVV10. A mean is that of a slab's two unlike sides.

In r²SCAN+rVV10 the (001) slab has a filled level 0.64 eV above the valence top, with 96% of it on the outer 33% of the atoms and an empty level 0.70 eV below the conduction bottom, with 98% of it on the outer 33% of the atoms.

By the Schottky–Mott rule a metal of work function Φ has a barrier of Φ less the affinity for electrons, and of the ionisation energy less Φ for holes. A negative barrier means that carriers spill in. Real interfaces have states of their own, which draw the barriers toward a common value. The metals' work functions come from (111) slabs, calculated in r²SCAN+rVV10 by the same method. For each, the Fermi level and the planar average were:

```
Al, 9 layers, 20×20×1 mesh

 E-fermi :   4.0038     XC(G=0):  -7.6679     alpha+bet : -9.9940

−14.64 8.146; −13.14 8.146; −11.64 8.032; −10.14 3.371; −8.64 −3.695; −7.14 −11.490; −5.64 3.044; −4.14 −6.661; −2.64 −9.401; −1.14 3.188; 0.36 −9.142; 1.86 −6.858; 3.36 3.047; 4.86 −11.383; 6.36 −4.547; 7.86 2.814; 9.36 −13.411; 10.86 7.278; 12.36 8.130; 13.86 8.147; 15.36 8.145
```

So Al has 8.146 − (4.004) = 4.14 eV.

```
Ag, 9 layers, 20×20×1 mesh

 E-fermi :   3.0705     XC(G=0):  -8.9833     alpha+bet : -6.3007

−15.12 7.538; −13.62 7.537; −12.12 7.489; −10.62 5.384; −9.12 −10.134; −7.62 −4.396; −6.12 2.654; −4.62 −13.264; −3.12 0.235; −1.62 −0.237; −0.12 −13.071; 1.38 2.918; 2.88 −5.026; 4.38 −9.917; 5.88 3.656; 7.38 −9.875; 8.88 −4.741; 10.38 3.585; 11.88 7.450; 13.38 7.536; 14.88 7.538
```

So Ag has 7.538 − (3.070) = 4.47 eV.

```
Cu, 10 layers, 22×22×1 mesh

 E-fermi :   1.7365     XC(G=0):  -9.4817     alpha+bet : -7.3724

−14.81 6.679; −13.31 6.674; −11.81 6.627; −10.31 4.255; −8.81 −5.879; −7.31 −8.695; −5.81 −1.137; −4.31 0.255; −2.81 −7.567; −1.31 −7.301; 0.19 0.661; 1.69 −1.623; 3.19 −9.003; 4.69 −5.147; 6.19 1.355; 7.69 −3.765; 9.19 −9.046; 10.69 5.743; 12.19 6.656; 13.69 6.675; 15.19 6.680
```

So Cu has 6.679 − (1.736) = 4.94 eV.

```
Pt, 9 layers, 20×20×1 mesh

 E-fermi :   4.3449     XC(G=0): -10.1580     alpha+bet : -9.2344

−14.69 10.172; −13.19 10.170; −11.69 10.127; −10.19 6.765; −8.69 −10.223; −7.19 −10.721; −5.69 3.965; −4.19 −12.144; −2.69 −10.215; −1.19 3.995; 0.31 −12.902; 1.81 −9.117; 3.31 3.831; 4.81 −13.684; 6.31 −8.427; 7.81 4.113; 9.31 −14.334; 10.81 9.616; 12.31 10.164; 13.81 10.171; 15.31 10.172
```

So Pt has 10.172 − (4.345) = 5.83 eV.

The barriers are those on (001), as the mean of its two sides, in the HSE06-shifted levels, whose ionisation energy is 11.07 eV and affinity 3.53 eV.

| Metal | Φ on (111) (eV) | Barrier for electrons (eV) | Barrier for holes (eV) |
| --- | --- | --- | --- |
| Al | 4.14 | 0.61 | 6.93 |
| Ag | 4.47 | 0.94 | 6.60 |
| Cu | 4.94 | 1.41 | 6.13 |
| Pt | 5.83 | 2.30 | 5.24 |

### Wall times

VASP, r²SCAN+rVV10: the crystal of 45 atoms on a 4×4×2 mesh took 21 minutes on a machine with 16 CPU cores. VASP, HSE06 and r²SCAN+rVV10 together: the crystal of 45 atoms on a 3×2×1 mesh took 35 minutes on a machine with 60 CPU cores. VASP, HSE06 and r²SCAN+rVV10 together: the thin slab of 45 atoms on a 3×1×1 mesh took 62 minutes on half of a machine with 60 CPU cores.

### Result

On (001), the lowest of the faces that give band edges in DFT, the ionisation energy is 11.07 ± 0.07 eV and the electron affinity 3.53 ± 0.07 eV in the HSE06-shifted levels, with a gap of 7.54 eV. These are the means of its two unlike sides. The error in eV is 0.058 for the inner cores' scatter, 0.025 for the field inside, 0.004 for the last step of the relaxation, 0.011 for the mesh and 0.035 for the hybrid's shift, which combine as √(0.058² + 0.025² + 0.004² + 0.011² + 0.035²) = 0.073, and leaves out the functional's own. In r²SCAN+rVV10 they are 9.91 and 3.87 eV, which shows how much the functional matters.

By the Schottky–Mott rule, which ignores the interface's own states, the barrier for electrons from Al is 0.61 eV, and that for holes from Pt is 5.24 eV. Water's redox levels weren't simulated, so nothing is claimed about splitting it.

### Limits

The faces are clean and in vacuum. Water, adsorbates or another termination add dipoles, which would move these levels. Spin–orbit coupling is left out, and would move an edge that lies on a heavy element. The 4f shell of Sm is frozen in the core, so its levels are missing, though they could lie in the gap and set an edge. (010) gives no band edges, since its two sides differ, and its middle holds a field of about 0.4 V/Å, in a slab 13 Å thick.
